# Simulated properties of Ba2Ge3Br16, polymorph S1 (part 2 of 2)

The nominal charges in Ba2Ge3Br16 are Ba +2, Ge +4 and Br -1. A structure search gave the polymorphs and their orderings their names. “The learned potential” is the interatomic potential of that search. PET-MAD and PET-OMat are open learned potentials, and are named wherever they're used. Our DFT code, like VASP, is a plane-wave DFT code. These logs supplement a report on the compound, whose other calculations supply the inputs that aren't derived here.

S1, an ordered state, as relaxed in r²SCAN+rVV10 with no U, in fractional coordinates:
P1; a 8.233, b 8.304, c 22.267, α 95.3, β 99.0, γ 90.0
Ba 0.009 0.341 0.541
Ba 0.909 0.818 0.448
Ba 0.509 0.732 0.541
Ba 0.409 0.209 0.448
Ge 0.976 0.338 0.759
Ge 0.941 0.704 0.231
Ge 0.082 0.897 0.993
Ge 0.475 0.841 0.758
Ge 0.442 0.207 0.231
Ge 0.582 0.396 0.993
Br 0.909 0.692 0.587
Br 0.192 0.553 0.448
Br 0.692 0.473 0.448
Br 0.409 0.403 0.587
Br 0.228 0.813 0.696
Br 0.680 0.829 0.698
Br 0.012 0.576 0.820
Br 0.998 0.127 0.818
Br 0.689 0.215 0.294
Br 0.237 0.219 0.291
Br 0.927 0.461 0.173
Br 0.901 0.915 0.172
Br 0.330 0.379 0.933
Br 0.781 0.387 0.932
Br 0.100 0.139 0.051
Br 0.116 0.685 0.052
Br 0.008 0.147 0.402
Br 0.509 0.858 0.402
Br 0.225 0.996 0.541
Br 0.725 0.076 0.541
Br 0.729 0.336 0.696
Br 0.180 0.320 0.698
Br 0.498 0.082 0.818
Br 0.511 0.634 0.820
Br 0.188 0.736 0.294
Br 0.737 0.710 0.292
Br 0.415 0.967 0.171
Br 0.414 0.422 0.174
Br 0.829 0.875 0.933
Br 0.281 0.887 0.932
Br 0.604 0.637 0.052
Br 0.614 0.182 0.051
Ba has 8 Br at 3.16–3.58 Å; Ge has 4 Br at 2.28–2.31 Å.
By those neighbours, the Ba polyhedra share corners, edges and faces with one another and form sheets; no two Ge share an anion. All the bonds between cations and anions together form isolated groups and sheets.

A calculation below may use another cell or other axes, or relax the structure again.

## NMR shieldings of Ba2Ge3Br16, polymorph S1

A magnetic field drives currents in the electrons, whose own field at a nucleus is −σB. The shielding tensor σ has principal values σ₁₁ ≤ σ₂₂ ≤ σ₃₃. Their mean is the isotropic shielding, which places a line under fast spinning. The span σ₃₃ − σ₁₁ and the skew, 3(mean − σ₂₂)/span, give the shape of a powder's line at rest. A spectrum shows shifts and not shieldings, δ = σ(reference) − σ, so each reference here is calculated too.

VASP finds the currents by linear response with gauge-including projectors (GIPAW), at a cutoff of 600 eV and with scalar relativity. It has that response neither for hybrids nor with the kinetic-energy density, so the functional is r²SCAN-L, the form of r²SCAN that takes the density's Laplacian in its place, on the structures as r²SCAN+rVV10 relaxed them. Its gaps are too narrow, which tends to stretch the differences between sites. The k-meshes are moved off Γ, which makes them converge faster, and each crystal is run on two. Their difference is the error bar, which leaves out the functional's error, vibrations and spin–orbit coupling. That last omission matters at and beside Br.

VASP lists each atom's tensor without and with the field of the sample's own magnetisation. The first is used here, and that field is added for a sphere from the valence electrons' susceptibility, since spherical cores add nothing to another nucleus's isotropic shielding. VASP has two approximations to that susceptibility, and this is the one called vGv, whereas its own second column takes pGv. The tensors are then averaged over the crystal's symmetry, of which VASP may use only a part.

Polymorph S1 has the space group P1 and 42 atoms in its cell.

For reference, GeBr4 and BaBr2 are relaxed in the same way and put through the same calculation. They made up the lowest mixture of competing phases at 0 K in the learned potential of the structure search. DFT may favour another mixture, so a sample that split could hold other phases, with other spectra.

### Ba2Ge3Br16, polymorph S1

Within 0.02 Å its space group is P1, and its cell of 42 atoms has these vectors in Å, which fix x, y and z: a₁ = (-8.2328, 0.0000, 0.0000); a₂ = (0.0006, -8.3041, 0.0000); a₃ = (-3.4706, -2.0423, 21.9003). Each atom's number in VASP's tables for this cell (a supercell has its own), its site and its fractional coordinates are:

```
  1 Ge1   0.02435 0.66174 0.75853
  2 Ge2   0.05857 0.29638 0.23140
  3 Ge3   0.91844 0.10323 0.99271
  4 Ge4   0.52486 0.15917 0.75821
  5 Ge5   0.55785 0.79290 0.23136
  6 Ge6   0.41785 0.60372 0.99303
  7 Br1   0.09127 0.30752 0.58732
  8 Br2   0.80784 0.44672 0.44806
  9 Br3   0.30792 0.52652 0.44820
 10 Br4   0.59113 0.59692 0.58740
 11 Br5   0.77165 0.18713 0.69561
 12 Br6   0.32044 0.17108 0.69788
 13 Br7   0.98808 0.42424 0.81993
 14 Br8   0.00229 0.87331 0.81798
 15 Br9   0.31147 0.78483 0.29439
 16 Br10  0.76322 0.78101 0.29125
 17 Br11  0.07307 0.53884 0.17290
 18 Br12  0.09946 0.08493 0.17192
 19 Br13  0.67026 0.62123 0.93322
 20 Br14  0.21914 0.61308 0.93184
 21 Br15  0.90029 0.86056 0.05095
 22 Br16  0.88399 0.31546 0.05173
 23 Br17  0.99166 0.85298 0.40223
 24 Br18  0.49114 0.14243 0.40185
 25 Br19  0.77464 0.00367 0.54134
 26 Br20  0.27468 0.92365 0.54130
 27 Br21  0.27096 0.66417 0.69583
 28 Br22  0.82015 0.67980 0.69811
 29 Br23  0.50222 0.91829 0.81767
 30 Br24  0.48917 0.36631 0.81972
 31 Br25  0.81224 0.26350 0.29416
 32 Br26  0.26297 0.28968 0.29165
 33 Br27  0.58477 0.03311 0.17130
 34 Br28  0.58581 0.57755 0.17360
 35 Br29  0.17056 0.12483 0.93279
 36 Br30  0.71898 0.11279 0.93183
 37 Br31  0.39639 0.36286 0.05244
 38 Br32  0.38568 0.81794 0.05108
 39 Ba1   0.99100 0.65935 0.54128
 40 Ba2   0.09137 0.18245 0.44830
 41 Ba3   0.49127 0.26793 0.54095
 42 Ba4   0.59149 0.79082 0.44833
```

| Site | Atoms in the cell | Neighbours (within 1.2 times either atom's nearest, as they are or scaled by covalent radii, with no atom but hydrogen between; a cation among anions lists only those) |
| --- | --- | --- |
| Ge1 | 1 | 4 Br at 2.28–2.31 Å |
| Ge2 | 1 | 4 Br at 2.28–2.31 Å |
| Ge3 | 1 | 4 Br at 2.28 Å |
| Ge4 | 1 | 4 Br at 2.28–2.31 Å |
| Ge5 | 1 | 4 Br at 2.28–2.31 Å |
| Ge6 | 1 | 4 Br at 2.28 Å |
| Br1 | 1 | 3 Ba at 3.16–3.35 Å; 4 Br at 3.36–3.69 Å |
| Br2 | 1 | 4 Ba at 3.20–3.37 Å; 2 Br at 3.65–3.69 Å |
| Br3 | 1 | 4 Ba at 3.20–3.37 Å; 2 Br at 3.65–3.69 Å |
| Br4 | 1 | 3 Ba at 3.16–3.36 Å; 4 Br at 3.37–3.69 Å |
| Br5 | 1 | 1 Ge at 2.28 Å; 1 Br at 3.36 Å |
| Br6 | 1 | 1 Ge at 2.31 Å; 1 Br at 3.44 Å; 1 Ba at 3.58 Å |
| Br7 | 1 | 1 Ge at 2.29 Å |
| Br8 | 1 | 1 Ge at 2.29 Å |
| Br9 | 1 | 1 Ge at 2.28 Å; 1 Br at 3.36 Å |
| Br10 | 1 | 1 Ge at 2.31 Å; 1 Br at 3.42 Å; 1 Ba at 3.57 Å |
| Br11 | 1 | 1 Ge at 2.29 Å |
| Br12 | 1 | 1 Ge at 2.29 Å |
| Br13 | 1 | 1 Ge at 2.28 Å |
| Br14 | 1 | 1 Ge at 2.28 Å |
| Br15 | 1 | 1 Ge at 2.29 Å |
| Br16 | 1 | 1 Ge at 2.29 Å |
| Br17 | 1 | 3 Ba at 3.16–3.35 Å; 4 Br at 3.36–3.69 Å |
| Br18 | 1 | 3 Ba at 3.16–3.36 Å; 4 Br at 3.37–3.69 Å |
| Br19 | 1 | 4 Ba at 3.20–3.37 Å; 2 Br at 3.65–3.69 Å |
| Br20 | 1 | 4 Ba at 3.20–3.37 Å; 2 Br at 3.66–3.69 Å |
| Br21 | 1 | 1 Ge at 2.28 Å; 1 Br at 3.37 Å |
| Br22 | 1 | 1 Ge at 2.31 Å; 1 Br at 3.44 Å; 1 Ba at 3.57 Å |
| Br23 | 1 | 1 Ge at 2.29 Å |
| Br24 | 1 | 1 Ge at 2.29 Å |
| Br25 | 1 | 1 Ge at 2.28 Å; 1 Br at 3.37 Å |
| Br26 | 1 | 1 Ge at 2.31 Å; 1 Br at 3.45 Å; 1 Ba at 3.58 Å |
| Br27 | 1 | 1 Ge at 2.29 Å |
| Br28 | 1 | 1 Ge at 2.29 Å |
| Br29 | 1 | 1 Ge at 2.28 Å |
| Br30 | 1 | 1 Ge at 2.28 Å |
| Br31 | 1 | 1 Ge at 2.29 Å |
| Br32 | 1 | 1 Ge at 2.28 Å |
| Ba1 | 1 | 8 Br at 3.16–3.57 Å |
| Ba2 | 1 | 8 Br at 3.16–3.58 Å |
| Ba3 | 1 | 8 Br at 3.16–3.58 Å |
| Ba4 | 1 | 8 Br at 3.16–3.57 Å |

The main mesh makes the crystal repeat after at least 16.5 Å, with 4 k-points. On it r²SCAN-L's least direct gap is 2.56 eV. VASP's susceptibility, in 10⁻⁶ cm³ per mole of cells, and its tensors, in ppm, are:

```
Approximate magnetic susceptibility, vGv (10^-6 cm^3/mole)
     1       -750.927898         -1.279549          0.803733
     2         -0.719220       -754.709485         -0.645143
     3          0.335651         -1.353434       -747.151998

CSA tensor (J. Mason, Solid State Nucl. Magn. Reson. 2, 285 (1993))
  for chemical shielding  (including the isotropic core contribution)
  BDIR labels direction of applied magnetic field (i.e. B0)
  For BDIR==1, B0 along x-axis, etc.
  Induced field listed along cartesian directions for each BDIR
 ------------------------------------------------------------------------------------------
                 EXCLUDING G=0 CONTRIBUTION              INCLUDING G=0 CONTRIBUTION
 ------------------------------------------------------------------------------------------
  ion  BDIR            X           Y           Z                X           Y           Z
          (   iso_shield        span        skew ) (   iso_shield        span        skew )
 ------------------------------------------------------------------------------------------
    1     1    1096.2980      1.9575     29.9963        1105.9828      1.9776     29.9986
          2       1.9169   1119.1120     -2.0382           1.9230   1128.8431     -2.0310
          3      26.6612     -1.7441   1095.9656          26.6665     -1.7288   1105.6315
          (    1103.7919     56.8012     -0.8166 ) (    1113.4858     56.8092     -0.8185 )
    2     1    1085.5734     -0.0674     29.5168        1095.2582     -0.0473     29.5192
          2       0.5518   1123.8690      3.6164           0.5579   1133.6002      3.6237
          3      26.0612      2.8142   1101.9041          26.0665      2.8295   1111.5700
          (    1103.7822     61.3726     -0.8185 ) (    1113.4761     61.4239     -0.8172 )
    3     1    1088.6701      4.1082      1.3786        1098.3548      4.1283      1.3810
          2       4.7769   1107.2266     -0.3659           4.7830   1116.9577     -0.3587
          3       1.4556     -0.2184   1102.0569           1.4609     -0.2030   1111.7228
          (    1099.3179     20.7180     -0.4174 ) (    1109.0118     20.7717     -0.4123 )
    4     1    1097.0040     -2.6699     29.8940        1106.6887     -2.6498     29.8964
          2      -2.6849   1118.1872      1.7617          -2.6788   1127.9184      1.7689
          3      26.5141      1.2573   1096.3607          26.5193      1.2726   1106.0267
          (    1103.8507     56.6937     -0.7623 ) (    1113.5446     56.6978     -0.7643 )
    5     1    1085.3404      5.3738     30.4166        1095.0252      5.3940     30.4189
          2       6.2424   1124.9146      0.2550           6.2485   1134.6458      0.2623
          3      26.3452      0.1182   1103.7333          26.3504      0.1335   1113.3992
          (    1104.6628     64.0468     -0.7761 ) (    1114.3567     64.0971     -0.7750 )
    6     1    1088.8454      3.4431      1.7524        1098.5301      3.4633      1.7547
          2       4.6129   1107.6892     -0.5558           4.6190   1117.4204     -0.5486
          3       1.5148     -0.6325   1101.5235           1.5200     -0.6172   1111.1894
          (    1099.3527     20.7187     -0.3442 ) (    1109.0467     20.7713     -0.3395 )
    7     1    2087.8853    -67.5690    -27.5820        2097.5700    -67.5488    -27.5797
          2     -81.5987   2175.0318     15.5816         -81.5926   2184.7630     15.5889
          3     -31.1135     32.9756   2113.1953         -31.1082     32.9909   2122.8612
          (    2125.3708    186.6497      0.3288 ) (    2135.0647    186.6505      0.3292 )
    8     1    2240.2868   -154.2306    -52.1711        2249.9716   -154.2105    -52.1688
          2    -163.0781   2325.6977    -28.0050        -163.0720   2335.4288    -27.9978
          3     -28.2944    -37.8881   2177.1999         -28.2892    -37.8728   2186.8658
          (    2247.7281    359.0030      0.3355 ) (    2257.4221    358.9934      0.3357 )
    9     1    2237.1119    151.4190    -53.8401        2246.7966    151.4391    -53.8377
          2     160.7861   2322.8940     25.8750         160.7923   2332.6251     25.8822
          3     -30.1522     37.9054   2177.8685         -30.1470     37.9207   2187.5344
          (    2245.9581    354.5064      0.3161 ) (    2255.6521    354.5532      0.3163 )
   10     1    2092.7588     66.8562    -27.7266        2102.4435     66.8764    -27.7242
          2      81.0597   2177.7133    -15.2596          81.0658   2187.4445    -15.2524
          3     -30.1352    -31.9142   2115.0924         -30.1299    -31.8989   2124.7583
          (    2128.5215    184.0338      0.3448 ) (    2138.2154    184.0698      0.3450 )
   11     1    2039.0960     66.3941    664.3055        2048.7807     66.4142    664.3079
          2      82.3786   1138.0548     43.6073          82.3847   1147.7860     43.6145
          3     697.5539     32.1687   1727.8731         697.5592     32.1840   1737.5390
          (    1635.0080   1458.0961      0.9157 ) (    1644.7019   1458.0545      0.9158 )
   12     1    2141.7419     -0.6350   -616.5628        2151.4267     -0.6149   -616.5604
          2     -23.5272   1234.9370      4.8632         -23.5211   1244.6682      4.8705
          3    -657.4546     -8.8085   1720.4614        -657.4493     -8.7932   1730.1273
          (    1699.0468   1369.8951      0.9552 ) (    1708.7407   1369.8337      0.9553 )
   13     1    1173.3008     37.4189     25.6235        1182.9856     37.4391     25.6259
          2      41.8281   2129.8200    642.8896          41.8342   2139.5512    642.8968
          3      24.0013    656.0298   1681.9887          24.0066    656.0451   1691.6546
          (    1661.7032   1422.8101      0.9332 ) (    1671.3971   1422.8473      0.9333 )
   14     1    1173.6762      8.0899    -19.6661        1183.3609      8.1100    -19.6637
          2      14.1842   2166.6549   -620.8526          14.1904   2176.3860   -620.8453
          3     -29.2740   -639.9030   1667.0283         -29.2687   -639.8877   1676.6942
          (    1669.1198   1424.8409      0.9001 ) (    1678.8137   1424.8523      0.9001 )
   15     1    1991.2174    -47.5251    696.3367        2000.9021    -47.5049    696.3391
          2     -66.4783   1139.4347    -24.2333         -66.4721   1149.1659    -24.2261
          3     719.7478    -10.6954   1720.7097         719.7531    -10.6801   1730.3757
          (    1617.1206   1465.5719      0.9376 ) (    1626.8145   1465.5519      0.9375 )
   16     1    2105.7535     21.1659   -644.7365        2115.4382     21.1861   -644.7342
          2      40.9659   1237.7223    -21.2009          40.9720   1247.4535    -21.1937
          3    -676.5657     -8.2889   1697.6466        -676.5604     -8.2736   1707.3125
          (    1680.3741   1385.2675      0.9571 ) (    1690.0681   1385.2705      0.9570 )
   17     1    1240.9741    -41.3543    -29.2050        1250.6588    -41.3342    -29.2027
          2     -46.2910   2160.5174    604.9683         -46.2849   2170.2486    604.9756
          3     -34.1812    610.1780   1640.7964         -34.1760    610.1934   1650.4623
          (    1680.7626   1326.7454      0.9928 ) (    1690.4566   1326.7892      0.9928 )
   18     1    1230.2813    -58.3056     22.4414        1239.9661    -58.2854     22.4437
          2     -67.8042   2127.1371   -622.5316         -67.7981   2136.8682   -622.5244
          3      17.2579   -621.6753   1630.8589          17.2632   -621.6600   1640.5248
          (    1662.7591   1354.5172      0.9381 ) (    1672.4530   1354.5119      0.9382 )
   19     1    2090.5647      9.3999    685.2086        2100.2494      9.4200    685.2110
          2       1.8193   1157.5605     10.4051           1.8255   1167.2916     10.4123
          3     685.4230     12.0039   1638.0725         685.4283     12.0192   1647.7384
          (    1628.7326   1445.4710      0.9739 ) (    1638.4265   1445.4787      0.9739 )
   20     1    2068.0570     24.9773   -690.0526        2077.7417     24.9975   -690.0503
          2      20.0255   1155.1271    -24.7224          20.0317   1164.8582    -24.7152
          3    -690.0188    -22.0506   1655.0988        -690.0135    -22.0353   1664.7647
          (    1626.0943   1443.1373      0.9766 ) (    1635.7882   1443.1191      0.9766 )
   21     1    1220.0918    -25.7017     -0.9736        1229.7765    -25.6816     -0.9713
          2     -31.5054   2137.5740    630.7620         -31.4993   2147.3051    630.7692
          3       2.6960    624.7741   1607.3055           2.7013    624.7895   1616.9714
          (    1654.9904   1370.8655      0.9361 ) (    1664.6843   1370.9062      0.9361 )
   22     1    1214.7928    -40.4759     10.6567        1224.4775    -40.4558     10.6591
          2     -47.0227   2119.0236   -635.7425         -47.0166   2128.7548   -635.7352
          3       9.2291   -631.7815   1618.2764           9.2344   -631.7662   1627.9423
          (    1650.6976   1372.0155      0.9388 ) (    1660.3915   1372.0111      0.9388 )
   23     1    2089.4020     64.1475    -28.2064        2099.0867     64.1677    -28.2041
          2      81.7755   2172.2762    -16.2051          81.7816   2182.0074    -16.1978
          3     -29.6623    -32.8244   2115.5891         -29.6570    -32.8090   2125.2550
          (    2125.7558    181.9626      0.3177 ) (    2135.4497    181.9972      0.3178 )
   24     1    2096.6067    -70.0486    -26.0844        2106.2915    -70.0284    -26.0821
          2     -79.1308   2172.6628     16.9771         -79.1246   2182.3940     16.9843
          3     -28.9239     34.8122   2116.1568         -28.9186     34.8276   2125.8227
          (    2128.4754    180.8348      0.3711 ) (    2138.1694    180.8323      0.3716 )
   25     1    2238.1291   -156.0900    -54.9325        2247.8139   -156.0699    -54.9301
          2    -164.9053   2326.8937    -25.9261        -164.8992   2336.6249    -25.9189
          3     -31.1957    -37.6738   2177.8996         -31.1904    -37.6585   2187.5655
          (    2247.6408    363.9236      0.3204 ) (    2257.3348    363.9143      0.3206 )
   26     1    2240.4749    153.6542    -52.5058        2250.1596    153.6744    -52.5035
          2     162.7639   2328.5920     27.4848         162.7700   2338.3231     27.4920
          3     -28.7353     38.0923   2177.4635         -28.7300     38.1076   2187.1295
          (    2248.8435    359.3837      0.3379 ) (    2258.5374    359.4309      0.3380 )
   27     1    2036.9703    -68.3854    665.5618        2046.6550    -68.3652    665.5641
          2     -83.1998   1135.7725    -45.3512         -83.1937   1145.5037    -45.3440
          3     698.5126    -33.8707   1728.7538         698.5179    -33.8554   1738.4197
          (    1633.8322   1460.6910      0.9151 ) (    1643.5261   1460.6421      0.9151 )
   28     1    2139.3684      0.0342   -615.8571        2149.0531      0.0544   -615.8547
          2      23.7616   1233.3150     -3.1699          23.7677   1243.0462     -3.1627
          3    -657.1165     10.5753   1722.1200        -657.1113     10.5907   1731.7859
          (    1698.2678   1370.5402      0.9502 ) (    1707.9618   1370.4988      0.9503 )
   29     1    1174.0725    -12.8926    -23.9798        1183.7572    -12.8725    -23.9774
          2     -13.6706   2164.7040    622.3085         -13.6645   2174.4352    622.3157
          3     -30.1828    641.7465   1666.4465         -30.1775    641.7618   1676.1124
          (    1668.4077   1425.1942      0.9027 ) (    1678.1016   1425.2319      0.9027 )
   30     1    1175.1553    -44.1234     27.2048        1184.8401    -44.1033     27.2071
          2     -42.5676   2126.4285   -642.1115         -42.5615   2136.1596   -642.1042
          3      22.2835   -655.7961   1686.3000          22.2888   -655.7808   1695.9659
          (    1662.6279   1420.4834      0.9313 ) (    1672.3219   1420.4932      0.9313 )
   31     1    1987.6563     85.9564    696.5550        1997.3410     85.9766    696.5573
          2      99.5016   1129.7520     65.2274          99.5077   1139.4831     65.2346
          3     722.4417     53.8006   1705.1220         722.4469     53.8159   1714.7879
          (    1607.5101   1468.6577      0.9651 ) (    1617.2040   1468.6398      0.9652 )
   32     1    2101.8837     13.5681   -646.8929        2111.5684     13.5883   -646.8905
          2     -14.5046   1226.0065    -13.5615         -14.4985   1235.7376    -13.5543
          3    -677.8867    -28.2323   1698.7284        -677.8814    -28.2170   1708.3943
          (    1675.5395   1395.1738      0.9447 ) (    1685.2335   1395.1426      0.9447 )
   33     1    1235.1882      5.8962     21.6707        1244.8729      5.9164     21.6730
          2       4.9953   2128.1173    622.2874           5.0014   2137.8484    622.2946
          3      19.3931    625.1706   1648.5464          19.3984    625.1860   1658.2123
          (    1670.6173   1344.9311      0.9533 ) (    1680.3112   1344.9702      0.9533 )
   34     1    1234.8755    -11.3126    -20.8636        1244.5602    -11.2924    -20.8612
          2     -20.5227   2166.4566   -598.2636         -20.5166   2176.1878   -598.2564
          3     -27.5983   -606.0571   1626.6609         -27.5930   -606.0417   1636.3268
          (    1675.9977   1349.6669      0.9140 ) (    1685.6916   1349.6682      0.9141 )
   35     1    2084.8393     31.5632    687.8695        2094.5240     31.5834    687.8719
          2      32.9637   1158.3688     32.1416          32.9698   1168.1000     32.1488
          3     687.4627     28.2498   1636.8222         687.4680     28.2651   1646.4881
          (    1626.6768   1449.2502      0.9692 ) (    1636.3707   1449.2612      0.9691 )
   36     1    2071.3495     21.1594   -692.0520        2081.0342     21.1796   -692.0497
          2      19.0848   1153.3041    -21.3044          19.0909   1163.0353    -21.2972
          3    -691.2551    -20.5635   1648.1827        -691.2498    -20.5481   1657.8486
          (    1624.2788   1448.5003      0.9738 ) (    1633.9727   1448.4863      0.9738 )
   37     1    1217.2875     -2.7977     12.2759        1226.9722     -2.7776     12.2782
          2     -11.6020   2119.4832    636.9724         -11.5959   2129.2143    636.9797
          3      11.8289    635.0131   1629.6681          11.8342    635.0284   1639.3340
          (    1655.4796   1369.4439      0.9459 ) (    1665.1735   1369.4838      0.9459 )
   38     1    1217.0713    -28.9733     10.6395        1226.7560    -28.9531     10.6418
          2     -38.9241   2137.4392   -626.7257         -38.9180   2147.1703   -626.7185
          3       7.7520   -624.6303   1607.6970           7.7573   -624.6150   1617.3629
          (    1654.0691   1364.1573      0.9531 ) (    1663.7631   1364.1552      0.9531 )
   39     1    5113.4899     -8.3444    -30.7565        5123.1746     -8.3242    -30.7542
          2      -8.7691   5178.9881     81.8932          -8.7630   5188.7193     81.9005
          3     -26.8542     79.9548   4948.6177         -26.8489     79.9702   4958.2836
          (    5080.3652    287.8388     -0.3466 ) (    5090.0592    287.8984     -0.3465 )
   40     1    5114.2198      8.4150    -30.2652        5123.9045      8.4351    -30.2629
          2       8.4564   5179.6075    -80.5890           8.4625   5189.3386    -80.5818
          3     -27.0771    -79.7267   4948.3706         -27.0718    -79.7114   4958.0365
          (    5080.7326    287.5920     -0.3511 ) (    5090.4266    287.6332     -0.3510 )
   41     1    5111.7231      7.3403    -31.5354        5121.4079      7.3604    -31.5331
          2       7.9331   5177.0502    -80.9211           7.9393   5186.7814    -80.9138
          3     -27.7818    -79.1074   4947.7280         -27.7765    -79.0921   4957.3939
          (    5078.8338    286.0429     -0.3517 ) (    5088.5277    286.0837     -0.3516 )
   42     1    5112.1657     -7.9322    -30.7834        5121.8504     -7.9120    -30.7811
          2      -9.2106   5179.0281     82.2693          -9.2045   5188.7593     82.2765
          3     -27.2821     79.6939   4949.4735         -27.2768     79.7092   4959.1394
          (    5080.2224    287.3149     -0.3359 ) (    5089.9164    287.3745     -0.3358 )
```

The susceptibility's mean is -750.9. For a cell of 1497.2 Å³ that is -0.833×10⁻⁶ by volume, so the sample's own field adds −(8π/3) × (-0.833) = 6.98 ppm. Atom 1's tensor without that term has the diagonal 1096.30, 1119.11, 1095.97, whose mean is 1103.79. With the term, and averaged over like atoms, Ge1 has 1110.77 ppm. Like atoms differ by at most 0.00 ppm before they are averaged.

| Site | σ₁₁ | σ₂₂ | σ₃₃ | Isotropic |
| --- | --- | --- | --- | --- |
| Ge1 | 1074.6 | 1126.3 | 1131.4 | 1110.8 |
| Ge2 | 1071.7 | 1127.5 | 1133.1 | 1110.8 |
| Ge3 | 1094.5 | 1109.1 | 1115.3 | 1106.3 |
| Ge4 | 1075.3 | 1125.3 | 1131.9 | 1110.8 |
| Ge5 | 1071.3 | 1128.2 | 1135.4 | 1111.6 |
| Ge6 | 1094.8 | 1108.7 | 1115.5 | 1106.3 |
| Br1 | 2049.3 | 2111.9 | 2235.9 | 2132.3 |
| Br2 | 2095.3 | 2214.5 | 2454.3 | 2254.7 |
| Br3 | 2094.3 | 2215.6 | 2448.9 | 2252.9 |
| Br4 | 2054.1 | 2114.3 | 2238.1 | 2135.5 |
| Br5 | 1135.5 | 1196.9 | 2593.5 | 1642.0 |
| Br6 | 1239.2 | 1269.8 | 2609.1 | 1706.0 |
| Br7 | 1178.6 | 1226.1 | 2601.4 | 1668.7 |
| Br8 | 1177.4 | 1248.6 | 2602.3 | 1676.1 |
| Br9 | 1120.3 | 1166.1 | 2585.9 | 1624.1 |
| Br10 | 1215.7 | 1245.4 | 2601.0 | 1687.4 |
| Br11 | 1243.9 | 1248.7 | 2570.7 | 1687.7 |
| Br12 | 1204.3 | 1246.2 | 2558.8 | 1669.7 |
| Br13 | 1147.6 | 1166.5 | 2593.1 | 1635.7 |
| Br14 | 1146.4 | 1163.3 | 2589.5 | 1633.1 |
| Br15 | 1190.4 | 1234.2 | 2561.3 | 1662.0 |
| Br16 | 1186.3 | 1228.3 | 2558.4 | 1657.7 |
| Br17 | 2051.4 | 2113.4 | 2233.4 | 2132.7 |
| Br18 | 2056.2 | 2113.1 | 2237.1 | 2135.5 |
| Br19 | 2092.1 | 2215.7 | 2456.0 | 2254.6 |
| Br20 | 2096.4 | 2215.3 | 2455.8 | 2255.8 |
| Br21 | 1133.3 | 1195.3 | 2593.9 | 1640.8 |
| Br22 | 1237.0 | 1271.1 | 2607.6 | 1705.2 |
| Br23 | 1177.2 | 1246.5 | 2602.4 | 1675.4 |
| Br24 | 1179.8 | 1228.6 | 2600.3 | 1669.6 |
| Br25 | 1116.4 | 1142.0 | 2585.0 | 1614.5 |
| Br26 | 1204.6 | 1243.2 | 2599.8 | 1682.5 |
| Br27 | 1218.8 | 1250.2 | 2563.8 | 1677.6 |
| Br28 | 1213.7 | 1271.8 | 2563.4 | 1683.0 |
| Br29 | 1143.1 | 1165.5 | 2592.4 | 1633.7 |
| Br30 | 1142.1 | 1161.1 | 2590.6 | 1631.3 |
| Br31 | 1193.6 | 1230.7 | 2563.1 | 1662.5 |
| Br32 | 1195.7 | 1227.7 | 2559.8 | 1661.0 |
| Ba1 | 4926.8 | 5120.6 | 5214.7 | 5087.3 |
| Ba2 | 4927.1 | 5121.4 | 5214.7 | 5087.7 |
| Ba3 | 4926.0 | 5119.3 | 5212.1 | 5085.8 |
| Ba4 | 4927.4 | 5119.4 | 5214.8 | 5087.2 |

The coarser mesh makes the crystal repeat after at least 8.2 Å, with 1 k-points. On it r²SCAN-L's least direct gap is 2.56 eV. VASP's susceptibility, in 10⁻⁶ cm³ per mole of cells, and its tensors, in ppm, are:

```
Approximate magnetic susceptibility, vGv (10^-6 cm^3/mole)
     1       -686.261291         -1.387986          5.877761
     2         -1.448069       -695.250190         -1.132574
     3          5.655313         -0.996649       -652.212907

CSA tensor (J. Mason, Solid State Nucl. Magn. Reson. 2, 285 (1993))
  for chemical shielding  (including the isotropic core contribution)
  BDIR labels direction of applied magnetic field (i.e. B0)
  For BDIR==1, B0 along x-axis, etc.
  Induced field listed along cartesian directions for each BDIR
 ------------------------------------------------------------------------------------------
                 EXCLUDING G=0 CONTRIBUTION              INCLUDING G=0 CONTRIBUTION
 ------------------------------------------------------------------------------------------
  ion  BDIR            X           Y           Z                X           Y           Z
          (   iso_shield        span        skew ) (   iso_shield        span        skew )
 ------------------------------------------------------------------------------------------
    1     1    1159.5374      1.1438     27.5643        1168.5939      1.1563     27.4971
          2       0.1596   1132.9998     -3.3971           0.1719   1141.9573     -3.3851
          3      25.4785     -4.0173   1120.0839          25.3855     -4.0055   1128.8456
          (    1137.5404     66.6229      0.1839 ) (    1146.4656     66.6679      0.1823 )
    2     1    1169.1327      0.6903     25.1748        1178.1892      0.7028     25.1076
          2       6.5821   1132.5320      4.7458           6.5944   1141.4894      4.7578
          3      23.1673      4.5603   1129.5346          23.0743      4.5721   1138.2963
          (    1143.7331     63.5485      0.5330 ) (    1152.6583     63.6187      0.5308 )
    3     1    1180.0359      6.1700      1.0455        1189.0924      6.1825      0.9783
          2       6.7356   1175.8674     -0.9824           6.7479   1184.8249     -0.9704
          3       0.1140      1.5578   1161.6056           0.0209      1.5696   1170.3673
          (    1172.5030     23.1635      0.1724 ) (    1181.4282     23.4286      0.1636 )
    4     1    1161.3629     -1.8972     27.1269        1170.4194     -1.8847     27.0597
          2      -2.3037   1131.6707      3.0027          -2.2914   1140.6281      3.0147
          3      25.4929      3.5480   1120.7569          25.3999      3.5598   1129.5186
          (    1137.9302     67.0815      0.2528 ) (    1146.8554     67.1349      0.2512 )
    5     1    1171.6582      2.8454     26.9083        1180.7148      2.8579     26.8411
          2      11.0033   1132.5042     -1.8153          11.0156   1141.4617     -1.8033
          3      23.8615     -2.7609   1132.4407          23.7684     -2.7491   1141.2024
          (    1145.5344     66.5412      0.5270 ) (    1154.4596     66.5812      0.5264 )
    6     1    1176.9689      4.4014      0.9665        1186.0254      4.4138      0.8993
          2       7.9311   1176.7120     -0.0090           7.9434   1185.6695      0.0031
          3       1.2799     -2.3400   1160.7225           1.1869     -2.3281   1169.4841
          (    1171.4678     22.5442      0.0714 ) (    1180.3930     22.7786      0.0649 )
    7     1    1850.7498   -114.0477    154.7099        1859.8063   -114.0353    154.6427
          2      24.4020   4389.6420   -832.3364          24.4144   4398.5994   -832.3244
          3      57.9916   -581.8484   2122.1727          57.8986   -581.8366   2130.9344
          (    2787.5215   2806.3054      0.8623 ) (    2796.4467   2806.2020      0.8625 )
    8     1    2142.7173   -101.5668    -37.2513        2151.7739   -101.5543    -37.3185
          2    -109.0569   2230.1315   -134.5830        -109.0445   2239.0890   -134.5710
          3     419.2403   -267.1300   2670.1400         419.1473   -267.1182   2678.9017
          (    2347.6630    752.7536      0.7443 ) (    2356.5882    752.4497      0.7445 )
    9     1    2135.3476     98.6012    -40.4408        2144.4042     98.6136    -40.5080
          2     113.0427   2230.3364    140.5210         113.0551   2239.2938    140.5330
          3     419.0307    264.0973   2668.9074         418.9376    264.1092   2677.6691
          (    2344.8638    757.0616      0.7333 ) (    2353.7890    756.7919      0.7335 )
   10     1    1852.9375    116.4072    155.7332        1861.9940    116.4197    155.6660
          2     -32.4833   4367.1184    825.5291         -32.4709   4376.0759    825.5411
          3      53.8024    574.6504   2122.1751          53.7094    574.6622   2130.9368
          (    2780.7437   2778.7242      0.8620 ) (    2789.6689   2778.6325      0.8622 )
   11     1    2132.8564     78.1826    723.5780        2141.9129     78.1950    723.5108
          2      54.3818   1331.6983    -11.0124          54.3942   1340.6557    -11.0004
          3     695.1122     -2.3583   1887.9316         695.0192     -2.3465   1896.6933
          (    1784.1621   1473.1388      0.8596 ) (    1793.0873   1473.0291      0.8596 )
   12     1    2235.8015    -15.2417   -668.6880        2244.8580    -15.2292   -668.7552
          2     -40.9042   1336.0830     21.7813         -40.8919   1345.0404     21.7933
          3    -640.0083     17.6122   1850.6404        -640.1014     17.6240   1859.4021
          (    1807.5083   1390.9693      0.9627 ) (    1816.4335   1391.0378      0.9629 )
   13     1    1413.3357     36.6705      0.4361        1422.3922     36.6829      0.3689
          2      49.3191   2529.0244    910.2176          49.3315   2537.9819    910.2296
          3       4.4579    913.6139   1939.6990           4.3649    913.6257   1948.4607
          (    1960.6864   1921.2883      0.8498 ) (    1969.6116   1921.3861      0.8495 )
   14     1    1413.7867    -21.3322    -26.9034        1422.8432    -21.3198    -26.9705
          2       8.9997   2511.2151   -850.1706           9.0121   2520.1726   -850.1586
          3     -32.5438   -874.5813   1896.0611         -32.6369   -874.5695   1904.8228
          (    1940.3543   1837.1501      0.8504 ) (    1949.2795   1837.2087      0.8501 )
   15     1    2106.1323    -41.9741    745.6437        2115.1889    -41.9617    745.5765
          2     -51.5103   1400.5710     40.7950         -51.4979   1409.5285     40.8070
          3     686.0184     37.9493   1909.2682         685.9254     37.9611   1918.0299
          (    1805.3239   1471.0302      0.7729 ) (    1814.2491   1470.9130      0.7729 )
   16     1    2210.4081     49.8448   -690.1455        2219.4646     49.8572   -690.2127
          2      45.1098   1389.3339    -51.4598          45.1221   1398.2914    -51.4478
          3    -635.1236    -52.5198   1860.2386        -635.2166    -52.5080   1869.0003
          (    1819.9935   1378.1198      0.9371 ) (    1828.9187   1378.3298      0.9370 )
   17     1    1559.1498     25.1459     49.4333        1568.2064     25.1584     49.3661
          2     -32.2990   2210.4135    684.7631         -32.2866   2219.3709    684.7751
          3      30.6427    672.7572   1849.6541          30.5497    672.7691   1858.4158
          (    1873.0725   1409.9106      0.6584 ) (    1881.9977   1409.9581      0.6582 )
   18     1    1536.2319    -19.5755    -88.6942        1545.2884    -19.5631    -88.7614
          2     -63.1723   2178.7676   -691.5206         -63.1600   2187.7250   -691.5086
          3     -76.2344   -661.7654   1851.5122         -76.3275   -661.7536   1860.2739
          (    1855.5039   1425.3036      0.6038 ) (    1864.4291   1425.3404      0.6034 )
   19     1    2537.6465     35.0399    881.0947        2546.7030     35.0524    881.0275
          2      -5.8809   1443.7470     32.5030          -5.8685   1452.7045     32.5150
          3     857.3628     43.8569   1921.8643         857.2698     43.8687   1930.6260
          (    1967.7526   1848.6911      0.8454 ) (    1976.6778   1848.6404      0.8454 )
   20     1    2498.4734     53.6688   -890.7788        2507.5299     53.6813   -890.8460
          2       6.3852   1443.0735    -35.7965           6.3976   1452.0309    -35.7845
          3    -869.9377    -51.0927   1928.8500        -870.0307    -51.0809   1937.6117
          (    1956.7989   1853.9935      0.8305 ) (    1965.7242   1854.2316      0.8303 )
   21     1    1492.6395     11.1161     73.4425        1501.6960     11.1285     73.3753
          2     -26.1732   2247.9815    658.4690         -26.1609   2256.9389    658.4810
          3      66.6844    632.2459   1827.0463          66.5914    632.2578   1835.8080
          (    1855.8891   1382.4453      0.7388 ) (    1864.8143   1382.4476      0.7386 )
   22     1    1480.0107      2.4396    -74.5244        1489.0672      2.4521    -74.5916
          2     -38.1956   2239.0588   -655.5710         -38.1832   2248.0163   -655.5590
          3     -65.6933   -631.3449   1833.5122         -65.7863   -631.3331   1842.2739
          (    1850.8606   1380.2814      0.7413 ) (    1859.7858   1380.3282      0.7410 )
   23     1    1844.9140    100.0649    154.3202        1853.9705    100.0774    154.2530
          2      75.5520   4478.8831    833.7048          75.5643   4487.8405    833.7168
          3      92.0431    577.8204   2106.1856          91.9501    577.8322   2114.9473
          (    2809.9942   2903.7071      0.8595 ) (    2818.9195   2903.6184      0.8597 )
   24     1    1852.7185   -119.5908    156.4056        1861.7750   -119.5783    156.3384
          2     101.5716   4326.7402   -863.1543         101.5839   4335.6977   -863.1423
          3      31.3067   -603.6149   2146.7833          31.2136   -603.6031   2155.5450
          (    2775.4140   2757.3969      0.8636 ) (    2784.3393   2757.2907      0.8637 )
   25     1    2143.9299   -101.3500    -39.3610        2152.9864   -101.3375    -39.4282
          2    -105.6019   2225.8711   -138.1056        -105.5895   2234.8285   -138.0936
          3     417.4538   -267.2884   2668.7168         417.3608   -267.2766   2677.4785
          (    2346.1726    748.5428      0.7626 ) (    2355.0978    748.2399      0.7628 )
   26     1    2140.2712    102.2703    -38.6579        2149.3277    102.2827    -38.7251
          2     113.7097   2232.9159    134.1903         113.7221   2241.8734    134.2023
          3     421.3116    262.7558   2673.2814         421.2186    262.7676   2682.0431
          (    2348.8228    758.3847      0.7218 ) (    2357.7480    758.1156      0.7220 )
   27     1    2131.1872    -84.2722    722.6874        2140.2437    -84.2598    722.6202
          2     -56.2431   1332.0928      4.5612         -56.2307   1341.0502      4.5732
          3     695.2919     -2.9604   1889.8437         695.1989     -2.9486   1898.6054
          (    1784.3746   1470.8426      0.8645 ) (    1793.2998   1470.7306      0.8645 )
   28     1    2232.1625      9.4978   -668.9428        2241.2190      9.5103   -669.0100
          2      41.2121   1332.3464    -16.5295          41.2244   1341.3039    -16.5175
          3    -640.9224    -13.4829   1851.0970        -641.0154    -13.4711   1859.8587
          (    1805.2020   1392.9676      0.9590 ) (    1814.1272   1393.0430      0.9592 )
   29     1    1414.0197     15.4409    -30.6028        1423.0762     15.4534    -30.6700
          2     -18.4505   2507.8654    847.0382         -18.4382   2516.8229    847.0502
          3     -42.6969    873.1403   1896.1970         -42.7900    873.1521   1904.9587
          (    1939.3607   1832.4391      0.8500 ) (    1948.2859   1832.5480      0.8497 )
   30     1    1414.9668    -40.7355      4.7008        1424.0233    -40.7231      4.6336
          2     -54.9576   2530.3479   -911.8927         -54.9452   2539.3054   -911.8807
          3      13.1272   -913.3807   1942.5527          13.0341   -913.3688   1951.3144
          (    1962.6225   1921.8194      0.8517 ) (    1971.5477   1921.8655      0.8514 )
   31     1    2095.7339    123.4150    747.3056        2104.7904    123.4274    747.2384
          2      60.8631   1397.9603     32.1998          60.8755   1406.9178     32.2118
          3     695.2571     41.5792   1908.5071         695.1641     41.5911   1917.2688
          (    1800.7338   1469.9124      0.8176 ) (    1809.6590   1469.7905      0.8177 )
   32     1    2204.4163     16.7810   -697.7988        2213.4728     16.7934   -697.8660
          2     -40.2822   1390.5758    -20.6413         -40.2698   1399.5332    -20.6293
          3    -642.7184    -21.9662   1863.5553        -642.8115    -21.9544   1872.3170
          (    1819.5158   1393.1242      0.9023 ) (    1828.4410   1393.3167      0.9022 )
   33     1    1554.4883     51.3369     92.5776        1563.5448     51.3493     92.5104
          2      10.3997   2174.0443    689.8190          10.4120   2183.0017    689.8310
          3      64.9243    670.4466   1857.3432          64.8313    670.4584   1866.1049
          (    1861.9586   1408.7423      0.6486 ) (    1870.8838   1408.7756      0.6484 )
   34     1    1529.2851     -5.9099   -103.1939        1538.3416     -5.8975   -103.2611
          2     -21.4732   2227.7425   -667.9756         -21.4609   2236.6999   -667.9636
          3     -87.3558   -656.8090   1830.5486         -87.4488   -656.7972   1839.3103
          (    1862.5254   1417.0113      0.6411 ) (    1871.4506   1417.0624      0.6408 )
   35     1    2549.3694     58.3885    883.6648        2558.4259     58.4010    883.5976
          2      14.2762   1447.9158     46.3798          14.2885   1456.8732     46.3918
          3     855.6987     47.5547   1931.3118         855.6056     47.5665   1940.0735
          (    1976.1990   1850.0998      0.8559 ) (    1985.1242   1850.0503      0.8559 )
   36     1    2508.0309     43.3600   -888.7142        2517.0875     43.3725   -888.7814
          2       7.4551   1451.2166    -39.4341           7.4675   1460.1740    -39.4221
          3    -873.2758    -39.5045   1927.7559        -873.3689    -39.4926   1936.5176
          (    1962.3345   1858.0149      0.8242 ) (    1971.2597   1858.2546      0.8240 )
   37     1    1491.4369     47.8834     98.3134        1500.4934     47.8958     98.2462
          2     -12.8474   2235.9073    658.2370         -12.8350   2244.8647    658.2490
          3      77.7725    644.2976   1846.4435          77.6795    644.3095   1855.2052
          (    1857.9292   1387.1141      0.7486 ) (    1866.8545   1387.1098      0.7484 )
   38     1    1472.0070      5.2875    -70.3214        1481.0636      5.3000    -70.3886
          2     -35.7909   2247.7621   -655.6322         -35.7786   2256.7195   -655.6202
          3     -54.4341   -633.5866   1816.5525         -54.5271   -633.5748   1825.3142
          (    1845.4405   1384.5383      0.7568 ) (    1854.3657   1384.5905      0.7564 )
   39     1    5082.8737    -68.0942     58.2620        5091.9302    -68.0818     58.1948
          2     -49.7451   5170.4175    244.6560         -49.7328   5179.3749    244.6680
          3     -31.5864    104.4138   5117.0966         -31.6794    104.4256   5125.8583
          (    5123.4626    376.6687      0.2231 ) (    5132.3878    376.6647      0.2228 )
   40     1    5082.4214     72.0844     58.8686        5091.4779     72.0968     58.8014
          2      48.4790   5169.5301   -245.4014          48.4913   5178.4875   -245.3894
          3     -33.1538   -104.0027   5116.4745         -33.2468   -103.9909   5125.2362
          (    5122.8087    377.6976      0.2215 ) (    5131.7339    377.6669      0.2212 )
   41     1    5083.5042     68.9898     59.0918        5092.5607     69.0023     59.0246
          2      49.9252   5169.6320   -243.8161          49.9376   5178.5895   -243.8041
          3     -30.6871   -103.5627   5118.4691         -30.7801   -103.5508   5127.2308
          (    5123.8684    375.4314      0.2152 ) (    5132.7936    375.3981      0.2149 )
   42     1    5081.0877    -66.9937     59.2324        5090.1442    -66.9813     59.1652
          2     -51.2269   5167.6487    243.4974         -51.2145   5176.6061    243.5094
          3     -31.3481    104.1916   5118.9092         -31.4412    104.2034   5127.6709
          (    5122.5485    375.2825      0.2231 ) (    5131.4737    375.2742      0.2229 )
```

The susceptibility's mean is -677.9. For a cell of 1497.2 Å³ that is -0.752×10⁻⁶ by volume, so the sample's own field adds −(8π/3) × (-0.752) = 6.30 ppm. Atom 1's tensor without that term has the diagonal 1159.54, 1133.00, 1120.08, whose mean is 1137.54. With the term, and averaged over like atoms, Ge1 has 1143.84 ppm. Like atoms differ by at most 0.00 ppm before they are averaged.

| Site | σ₁₁ | σ₂₂ | σ₃₃ | Isotropic |
| --- | --- | --- | --- | --- |
| Ge1 | 1112.4 | 1139.9 | 1179.2 | 1143.8 |
| Ge2 | 1123.8 | 1138.9 | 1187.4 | 1150.0 |
| Ge3 | 1167.6 | 1177.6 | 1191.2 | 1178.8 |
| Ge4 | 1113.4 | 1138.7 | 1180.6 | 1144.2 |
| Ge5 | 1124.3 | 1140.3 | 1190.9 | 1151.8 |
| Ge6 | 1166.5 | 1177.3 | 1189.4 | 1177.8 |
| Br1 | 1794.0 | 1987.0 | 4600.4 | 2793.8 |
| Br2 | 2071.1 | 2167.3 | 2823.5 | 2354.0 |
| Br3 | 2065.2 | 2166.2 | 2822.0 | 2351.2 |
| Br4 | 1796.9 | 1988.5 | 4575.7 | 2787.0 |
| Br5 | 1264.9 | 1368.5 | 2738.0 | 1790.5 |
| Br6 | 1341.7 | 1367.3 | 2732.5 | 1813.8 |
| Br7 | 1278.3 | 1422.9 | 3199.8 | 1967.0 |
| Br8 | 1288.4 | 1426.0 | 3125.6 | 1946.7 |
| Br9 | 1265.6 | 1432.8 | 2736.5 | 1811.6 |
| Br10 | 1352.3 | 1395.9 | 2730.6 | 1826.3 |
| Br11 | 1329.1 | 1570.0 | 2739.1 | 1879.4 |
| Br12 | 1292.5 | 1575.0 | 2717.9 | 1861.8 |
| Br13 | 1310.1 | 1453.2 | 3158.8 | 1974.1 |
| Br14 | 1292.5 | 1450.0 | 3146.7 | 1963.1 |
| Br15 | 1341.1 | 1521.8 | 2723.7 | 1862.2 |
| Br16 | 1337.5 | 1516.2 | 2717.8 | 1857.2 |
| Br17 | 1780.4 | 1984.2 | 4684.2 | 2816.3 |
| Br18 | 1799.9 | 1987.8 | 4557.4 | 2781.7 |
| Br19 | 2073.5 | 2162.3 | 2821.7 | 2352.5 |
| Br20 | 2067.3 | 2172.7 | 2825.4 | 2355.1 |
| Br21 | 1267.2 | 1366.9 | 2737.9 | 1790.7 |
| Br22 | 1337.8 | 1366.0 | 2730.6 | 1811.5 |
| Br23 | 1288.9 | 1426.6 | 3121.5 | 1945.7 |
| Br24 | 1280.7 | 1423.4 | 3202.6 | 1968.9 |
| Br25 | 1272.4 | 1406.6 | 2742.2 | 1807.0 |
| Br26 | 1338.6 | 1406.9 | 2731.9 | 1825.8 |
| Br27 | 1316.1 | 1563.7 | 2724.9 | 1868.3 |
| Br28 | 1311.6 | 1566.1 | 2728.8 | 1868.8 |
| Br29 | 1321.3 | 1454.8 | 3171.4 | 1982.5 |
| Br30 | 1294.7 | 1458.3 | 3152.9 | 1968.6 |
| Br31 | 1343.7 | 1518.1 | 2730.9 | 1864.2 |
| Br32 | 1334.0 | 1502.6 | 2718.7 | 1851.7 |
| Ba1 | 4955.4 | 5101.7 | 5332.1 | 5129.8 |
| Ba2 | 4954.2 | 5101.2 | 5331.9 | 5129.1 |
| Ba3 | 4955.9 | 5103.2 | 5331.4 | 5130.2 |
| Ba4 | 4955.1 | 5100.9 | 5330.5 | 5128.8 |

| Site | Atoms | Isotropic shielding (ppm) | Span (ppm) | Skew |
| --- | --- | --- | --- | --- |
| Ge1 | 1 | 1110.8 ± 33.1 | 56.8 ± 9.9 | -0.82 |
| Ge2 | 1 | 1110.8 ± 39.3 | 61.4 ± 2.3 | -0.82 |
| Ge3 | 1 | 1106.3 ± 72.5 | 20.8 ± 2.8 | -0.41 |
| Ge4 | 1 | 1110.8 ± 33.4 | 56.7 ± 10.5 | -0.76 |
| Ge5 | 1 | 1111.6 ± 40.2 | 64.1 ± 2.5 | -0.78 |
| Ge6 | 1 | 1106.3 ± 71.4 | 20.8 ± 2.1 | -0.34 |
| Br1 | 1 | 2132.3 ± 661.5 | 186.7 ± 2619.7 | +0.33 |
| Br2 | 1 | 2254.7 ± 99.3 | 359.0 ± 393.4 | +0.34 |
| Br3 | 1 | 2252.9 ± 98.2 | 354.6 ± 402.2 | +0.32 |
| Br4 | 1 | 2135.5 ± 651.5 | 184.1 ± 2594.8 | +0.35 |
| Br5 | 1 | 1642.0 ± 148.5 | 1458.0 ± 15.0 | +0.92 |
| Br6 | 1 | 1706.0 ± 107.8 | 1369.9 ± 21.0 | +0.96 |
| Br7 | 1 | 1668.7 ± 298.3 | 1422.8 ± 498.6 | +0.93 |
| Br8 | 1 | 1676.1 ± 270.6 | 1424.8 ± 412.4 | +0.90 |
| Br9 | 1 | 1624.1 ± 187.5 | 1465.5 ± 5.4 | +0.94 |
| Br10 | 1 | 1687.4 ± 138.9 | 1385.3 ± 7.0 | +0.96 |
| Br11 | 1 | 1687.7 ± 191.6 | 1326.8 ± 83.2 | +0.99 |
| Br12 | 1 | 1669.7 ± 192.1 | 1354.5 ± 70.9 | +0.94 |
| Br13 | 1 | 1635.7 ± 338.3 | 1445.5 ± 403.2 | +0.97 |
| Br14 | 1 | 1633.1 ± 330.0 | 1443.1 ± 411.0 | +0.98 |
| Br15 | 1 | 1662.0 ± 200.2 | 1370.9 ± 11.6 | +0.94 |
| Br16 | 1 | 1657.7 ± 199.5 | 1372.0 ± 8.4 | +0.94 |
| Br17 | 1 | 2132.7 ± 683.6 | 182.0 ± 2721.8 | +0.32 |
| Br18 | 1 | 2135.5 ± 646.3 | 180.8 ± 2576.6 | +0.37 |
| Br19 | 1 | 2254.6 ± 97.9 | 363.9 ± 384.3 | +0.32 |
| Br20 | 1 | 2255.8 ± 99.3 | 359.4 ± 398.7 | +0.34 |
| Br21 | 1 | 1640.8 ± 149.9 | 1460.6 ± 10.1 | +0.92 |
| Br22 | 1 | 1705.2 ± 106.3 | 1370.5 ± 22.3 | +0.95 |
| Br23 | 1 | 1675.4 ± 270.3 | 1425.2 ± 407.4 | +0.90 |
| Br24 | 1 | 1669.6 ± 299.3 | 1420.5 ± 501.4 | +0.93 |
| Br25 | 1 | 1614.5 ± 192.5 | 1468.6 ± 1.2 | +0.97 |
| Br26 | 1 | 1682.5 ± 143.3 | 1395.2 ± 1.9 | +0.94 |
| Br27 | 1 | 1677.6 ± 190.7 | 1345.0 ± 63.9 | +0.95 |
| Br28 | 1 | 1683.0 ± 185.8 | 1349.7 ± 67.4 | +0.91 |
| Br29 | 1 | 1633.7 ± 348.8 | 1449.2 ± 400.9 | +0.97 |
| Br30 | 1 | 1631.3 ± 337.4 | 1448.5 ± 409.7 | +0.97 |
| Br31 | 1 | 1662.5 ± 201.8 | 1369.5 ± 17.7 | +0.95 |
| Br32 | 1 | 1661.0 ± 190.7 | 1364.2 ± 20.5 | +0.95 |
| Ba1 | 1 | 5087.3 ± 42.4 | 287.9 ± 88.8 | -0.35 |
| Ba2 | 1 | 5087.7 ± 41.4 | 287.6 ± 90.1 | -0.35 |
| Ba3 | 1 | 5085.8 ± 44.4 | 286.1 ± 89.4 | -0.35 |
| Ba4 | 1 | 5087.2 ± 41.6 | 287.4 ± 87.9 | -0.34 |

### GeBr4, a competing phase

Within 0.02 Å its space group is Pa-3, and its cell of 40 atoms has these vectors in Å, which fix x, y and z: a₁ = (11.1052, 0.0000, 0.0000); a₂ = (0.0000, 11.1052, 0.0000); a₃ = (0.0000, 0.0000, 11.1052). Each atom's number in VASP's tables for this cell (a supercell has its own), its site and its fractional coordinates are:

```
  1 Ge1   0.37064 0.12936 0.87064
  2 Ge1   0.62936 0.87064 0.12936
  3 Ge1   0.87064 0.37064 0.12936
  4 Ge1   0.12936 0.87064 0.37064
  5 Ge1   0.12936 0.62936 0.87064
  6 Ge1   0.87064 0.12936 0.62936
  7 Ge1   0.62936 0.62936 0.62936
  8 Ge1   0.37064 0.37064 0.37064
  9 Br1   0.99531 0.25104 0.01758
 10 Br1   0.74896 0.51758 0.50469
 11 Br1   0.25104 0.01758 0.99531
 12 Br1   0.74896 0.98242 0.00469
 13 Br1   0.98242 0.49531 0.24896
 14 Br1   0.50469 0.74896 0.51758
 15 Br1   0.00469 0.74896 0.98242
 16 Br1   0.24896 0.98242 0.49531
 17 Br2   0.75212 0.25212 0.24788
 18 Br1   0.51758 0.99531 0.24896
 19 Br1   0.01758 0.99531 0.25104
 20 Br1   0.48242 0.49531 0.25104
 21 Br2   0.25212 0.25212 0.25212
 22 Br1   0.48242 0.00469 0.75104
 23 Br2   0.74788 0.74788 0.74788
 24 Br1   0.01758 0.50469 0.75104
 25 Br1   0.49531 0.24896 0.98242
 26 Br1   0.51758 0.50469 0.74896
 27 Br2   0.24788 0.75212 0.25212
 28 Br1   0.00469 0.75104 0.48242
 29 Br2   0.25212 0.24788 0.75212
 30 Br1   0.75104 0.48242 0.00469
 31 Br1   0.24896 0.51758 0.99531
 32 Br2   0.24788 0.74788 0.75212
 33 Br1   0.49531 0.25104 0.48242
 34 Br1   0.75104 0.01758 0.50469
 35 Br1   0.25104 0.48242 0.49531
 36 Br1   0.98242 0.00469 0.74896
 37 Br2   0.74788 0.75212 0.24788
 38 Br2   0.75212 0.24788 0.74788
 39 Br1   0.99531 0.24896 0.51758
 40 Br1   0.50469 0.75104 0.01758
```

| Site | Atoms in the cell | Neighbours (within 1.2 times either atom's nearest, as they are or scaled by covalent radii, with no atom but hydrogen between; a cation among anions lists only those) |
| --- | --- | --- |
| Ge1 | 8 | 4 Br at 2.28–2.29 Å |
| Br1 | 24 | 1 Ge at 2.29 Å |
| Br2 | 8 | 1 Ge at 2.28 Å |

The main mesh makes the crystal repeat after at least 22.2 Å, with 8 k-points. On it r²SCAN-L's least direct gap is 3.34 eV. VASP's susceptibility, in 10⁻⁶ cm³ per mole of cells, and its tensors, in ppm, are:

```
Approximate magnetic susceptibility, vGv (10^-6 cm^3/mole)
     1       -691.551245         -0.000000         -0.000000
     2         -0.000000       -691.551245         -0.000000
     3         -0.000000          0.000000       -691.551245

CSA tensor (J. Mason, Solid State Nucl. Magn. Reson. 2, 285 (1993))
  for chemical shielding  (including the isotropic core contribution)
  BDIR labels direction of applied magnetic field (i.e. B0)
  For BDIR==1, B0 along x-axis, etc.
  Induced field listed along cartesian directions for each BDIR
 ------------------------------------------------------------------------------------------
                 EXCLUDING G=0 CONTRIBUTION              INCLUDING G=0 CONTRIBUTION
 ------------------------------------------------------------------------------------------
  ion  BDIR            X           Y           Z                X           Y           Z
          (   iso_shield        span        skew ) (   iso_shield        span        skew )
 ------------------------------------------------------------------------------------------
    1     1    1094.7775      0.4552      0.9068        1104.3166      0.4552      0.9068
          2      -0.9068   1094.7775      0.4552          -0.9068   1104.3166      0.4552
          3      -0.4552     -0.9068   1094.7775          -0.4552     -0.9068   1104.3166
          (    1094.7775      0.6773      1.0000 ) (    1104.3166      0.6773      1.0000 )
    2     1    1094.7775      0.4552      0.9068        1104.3166      0.4552      0.9068
          2      -0.9068   1094.7775      0.4552          -0.9068   1104.3166      0.4552
          3      -0.4552     -0.9068   1094.7775          -0.4552     -0.9068   1104.3166
          (    1094.7775      0.6773      1.0000 ) (    1104.3166      0.6773      1.0000 )
    3     1    1094.7775     -0.4552     -0.9068        1104.3166     -0.4552     -0.9068
          2       0.9068   1094.7775      0.4552           0.9068   1104.3166      0.4552
          3       0.4552     -0.9068   1094.7775           0.4552     -0.9068   1104.3166
          (    1094.7775      0.6773      1.0000 ) (    1104.3166      0.6773      1.0000 )
    4     1    1094.7775      0.4552     -0.9068        1104.3166      0.4552     -0.9068
          2      -0.9068   1094.7775     -0.4552          -0.9068   1104.3166     -0.4552
          3       0.4552      0.9068   1094.7775           0.4552      0.9068   1104.3166
          (    1094.7775      0.6773      1.0000 ) (    1104.3166      0.6773      1.0000 )
    5     1    1094.7775     -0.4552     -0.9068        1104.3166     -0.4552     -0.9068
          2       0.9068   1094.7775      0.4552           0.9068   1104.3166      0.4552
          3       0.4552     -0.9068   1094.7775           0.4552     -0.9068   1104.3166
          (    1094.7775      0.6773      1.0000 ) (    1104.3166      0.6773      1.0000 )
    6     1    1094.7775      0.4552     -0.9068        1104.3166      0.4552     -0.9068
          2      -0.9068   1094.7775     -0.4552          -0.9068   1104.3166     -0.4552
          3       0.4552      0.9068   1094.7775           0.4552      0.9068   1104.3166
          (    1094.7775      0.6773      1.0000 ) (    1104.3166      0.6773      1.0000 )
    7     1    1094.7775     -0.4552      0.9068        1104.3166     -0.4552      0.9068
          2       0.9068   1094.7775     -0.4552           0.9068   1104.3166     -0.4552
          3      -0.4552      0.9068   1094.7775          -0.4552      0.9068   1104.3166
          (    1094.7775      0.6773      1.0000 ) (    1104.3166      0.6773      1.0000 )
    8     1    1094.7775     -0.4552      0.9068        1104.3166     -0.4552      0.9068
          2       0.9068   1094.7775     -0.4552           0.9068   1104.3166     -0.4552
          3      -0.4552      0.9068   1094.7775          -0.4552      0.9068   1104.3166
          (    1094.7775      0.6773      1.0000 ) (    1104.3166      0.6773      1.0000 )
    9     1    1665.9463   -484.7164   -443.9763        1675.4855   -484.7164   -443.9763
          2    -491.3501   1651.2546    417.4249        -491.3501   1660.7938    417.4249
          3    -448.8536    410.5042   1556.5870        -448.8536    410.5042   1566.1262
          (    1624.5960   1370.8622      0.9540 ) (    1634.1351   1370.8622      0.9540 )
   10     1    1651.2546   -417.4249   -491.3501        1660.7938   -417.4249   -491.3501
          2    -410.5042   1556.5870    448.8536        -410.5042   1566.1262    448.8536
          3    -484.7164    443.9763   1665.9463        -484.7164    443.9763   1675.4855
          (    1624.5960   1370.8622      0.9540 ) (    1634.1351   1370.8622      0.9540 )
   11     1    1651.2546    417.4249   -491.3501        1660.7938    417.4249   -491.3501
          2     410.5042   1556.5870   -448.8536         410.5042   1566.1262   -448.8536
          3    -484.7164   -443.9763   1665.9463        -484.7164   -443.9763   1675.4855
          (    1624.5960   1370.8622      0.9540 ) (    1634.1351   1370.8622      0.9540 )
   12     1    1651.2546    417.4249   -491.3501        1660.7938    417.4249   -491.3501
          2     410.5042   1556.5870   -448.8536         410.5042   1566.1262   -448.8536
          3    -484.7164   -443.9763   1665.9463        -484.7164   -443.9763   1675.4855
          (    1624.5960   1370.8622      0.9540 ) (    1634.1351   1370.8622      0.9540 )
   13     1    1556.5870    448.8536    410.5042        1566.1262    448.8536    410.5042
          2     443.9763   1665.9463    484.7164         443.9763   1675.4855    484.7164
          3     417.4249    491.3501   1651.2546         417.4249    491.3501   1660.7938
          (    1624.5960   1370.8622      0.9540 ) (    1634.1351   1370.8622      0.9540 )
   14     1    1665.9463   -484.7164    443.9763        1675.4855   -484.7164    443.9763
          2    -491.3501   1651.2546   -417.4249        -491.3501   1660.7938   -417.4249
          3     448.8536   -410.5042   1556.5870         448.8536   -410.5042   1566.1262
          (    1624.5960   1370.8622      0.9540 ) (    1634.1351   1370.8622      0.9540 )
   15     1    1665.9463   -484.7164   -443.9763        1675.4855   -484.7164   -443.9763
          2    -491.3501   1651.2546    417.4249        -491.3501   1660.7938    417.4249
          3    -448.8536    410.5042   1556.5870        -448.8536    410.5042   1566.1262
          (    1624.5960   1370.8622      0.9540 ) (    1634.1351   1370.8622      0.9540 )
   16     1    1651.2546    417.4249    491.3501        1660.7938    417.4249    491.3501
          2     410.5042   1556.5870    448.8536         410.5042   1566.1262    448.8536
          3     484.7164    443.9763   1665.9463         484.7164    443.9763   1675.4855
          (    1624.5960   1370.8622      0.9540 ) (    1634.1351   1370.8622      0.9540 )
   17     1    1605.1006    461.1640   -467.3345        1614.6397    461.1640   -467.3345
          2     467.3345   1605.1006   -461.1640         467.3345   1614.6397   -461.1640
          3    -461.1640   -467.3345   1605.1006        -461.1640   -467.3345   1614.6397
          (    1605.1006   1392.7478      1.0000 ) (    1614.6397   1392.7478      1.0000 )
   18     1    1556.5870   -448.8536   -410.5042        1566.1262   -448.8536   -410.5042
          2    -443.9763   1665.9463    484.7164        -443.9763   1675.4855    484.7164
          3    -417.4249    491.3501   1651.2546        -417.4249    491.3501   1660.7938
          (    1624.5960   1370.8622      0.9540 ) (    1634.1351   1370.8622      0.9540 )
   19     1    1556.5870   -448.8536    410.5042        1566.1262   -448.8536    410.5042
          2    -443.9763   1665.9463   -484.7164        -443.9763   1675.4855   -484.7164
          3     417.4249   -491.3501   1651.2546         417.4249   -491.3501   1660.7938
          (    1624.5960   1370.8622      0.9540 ) (    1634.1351   1370.8622      0.9540 )
   20     1    1556.5870    448.8536   -410.5042        1566.1262    448.8536   -410.5042
          2     443.9763   1665.9463   -484.7164         443.9763   1675.4855   -484.7164
          3    -417.4249   -491.3501   1651.2546        -417.4249   -491.3501   1660.7938
          (    1624.5960   1370.8622      0.9540 ) (    1634.1351   1370.8622      0.9540 )
   21     1    1605.1006    461.1640    467.3345        1614.6397    461.1640    467.3345
          2     467.3345   1605.1006    461.1640         467.3345   1614.6397    461.1640
          3     461.1640    467.3345   1605.1006         461.1640    467.3345   1614.6397
          (    1605.1006   1392.7478      1.0000 ) (    1614.6397   1392.7478      1.0000 )
   22     1    1556.5870   -448.8536   -410.5042        1566.1262   -448.8536   -410.5042
          2    -443.9763   1665.9463    484.7164        -443.9763   1675.4855    484.7164
          3    -417.4249    491.3501   1651.2546        -417.4249    491.3501   1660.7938
          (    1624.5960   1370.8622      0.9540 ) (    1634.1351   1370.8622      0.9540 )
   23     1    1605.1006    461.1640    467.3345        1614.6397    461.1640    467.3345
          2     467.3345   1605.1006    461.1640         467.3345   1614.6397    461.1640
          3     461.1640    467.3345   1605.1006         461.1640    467.3345   1614.6397
          (    1605.1006   1392.7478      1.0000 ) (    1614.6397   1392.7478      1.0000 )
   24     1    1556.5870    448.8536    410.5042        1566.1262    448.8536    410.5042
          2     443.9763   1665.9463    484.7164         443.9763   1675.4855    484.7164
          3     417.4249    491.3501   1651.2546         417.4249    491.3501   1660.7938
          (    1624.5960   1370.8622      0.9540 ) (    1634.1351   1370.8622      0.9540 )
   25     1    1665.9463    484.7164    443.9763        1675.4855    484.7164    443.9763
          2     491.3501   1651.2546    417.4249         491.3501   1660.7938    417.4249
          3     448.8536    410.5042   1556.5870         448.8536    410.5042   1566.1262
          (    1624.5960   1370.8622      0.9540 ) (    1634.1351   1370.8622      0.9540 )
   26     1    1556.5870    448.8536   -410.5042        1566.1262    448.8536   -410.5042
          2     443.9763   1665.9463   -484.7164         443.9763   1675.4855   -484.7164
          3    -417.4249   -491.3501   1651.2546        -417.4249   -491.3501   1660.7938
          (    1624.5960   1370.8622      0.9540 ) (    1634.1351   1370.8622      0.9540 )
   27     1    1605.1006   -461.1640   -467.3345        1614.6397   -461.1640   -467.3345
          2    -467.3345   1605.1006    461.1640        -467.3345   1614.6397    461.1640
          3    -461.1640    467.3345   1605.1006        -461.1640    467.3345   1614.6397
          (    1605.1006   1392.7478      1.0000 ) (    1614.6397   1392.7478      1.0000 )
   28     1    1665.9463    484.7164   -443.9763        1675.4855    484.7164   -443.9763
          2     491.3501   1651.2546   -417.4249         491.3501   1660.7938   -417.4249
          3    -448.8536   -410.5042   1556.5870        -448.8536   -410.5042   1566.1262
          (    1624.5960   1370.8622      0.9540 ) (    1634.1351   1370.8622      0.9540 )
   29     1    1605.1006   -461.1640    467.3345        1614.6397   -461.1640    467.3345
          2    -467.3345   1605.1006   -461.1640        -467.3345   1614.6397   -461.1640
          3     461.1640   -467.3345   1605.1006         461.1640   -467.3345   1614.6397
          (    1605.1006   1392.7478      1.0000 ) (    1614.6397   1392.7478      1.0000 )
   30     1    1651.2546   -417.4249    491.3501        1660.7938   -417.4249    491.3501
          2    -410.5042   1556.5870   -448.8536        -410.5042   1566.1262   -448.8536
          3     484.7164   -443.9763   1665.9463         484.7164   -443.9763   1675.4855
          (    1624.5960   1370.8622      0.9540 ) (    1634.1351   1370.8622      0.9540 )
   31     1    1651.2546   -417.4249    491.3501        1660.7938   -417.4249    491.3501
          2    -410.5042   1556.5870   -448.8536        -410.5042   1566.1262   -448.8536
          3     484.7164   -443.9763   1665.9463         484.7164   -443.9763   1675.4855
          (    1624.5960   1370.8622      0.9540 ) (    1634.1351   1370.8622      0.9540 )
   32     1    1605.1006    461.1640   -467.3345        1614.6397    461.1640   -467.3345
          2     467.3345   1605.1006   -461.1640         467.3345   1614.6397   -461.1640
          3    -461.1640   -467.3345   1605.1006        -461.1640   -467.3345   1614.6397
          (    1605.1006   1392.7478      1.0000 ) (    1614.6397   1392.7478      1.0000 )
   33     1    1665.9463   -484.7164    443.9763        1675.4855   -484.7164    443.9763
          2    -491.3501   1651.2546   -417.4249        -491.3501   1660.7938   -417.4249
          3     448.8536   -410.5042   1556.5870         448.8536   -410.5042   1566.1262
          (    1624.5960   1370.8622      0.9540 ) (    1634.1351   1370.8622      0.9540 )
   34     1    1651.2546    417.4249    491.3501        1660.7938    417.4249    491.3501
          2     410.5042   1556.5870    448.8536         410.5042   1566.1262    448.8536
          3     484.7164    443.9763   1665.9463         484.7164    443.9763   1675.4855
          (    1624.5960   1370.8622      0.9540 ) (    1634.1351   1370.8622      0.9540 )
   35     1    1651.2546   -417.4249   -491.3501        1660.7938   -417.4249   -491.3501
          2    -410.5042   1556.5870    448.8536        -410.5042   1566.1262    448.8536
          3    -484.7164    443.9763   1665.9463        -484.7164    443.9763   1675.4855
          (    1624.5960   1370.8622      0.9540 ) (    1634.1351   1370.8622      0.9540 )
   36     1    1556.5870   -448.8536    410.5042        1566.1262   -448.8536    410.5042
          2    -443.9763   1665.9463   -484.7164        -443.9763   1675.4855   -484.7164
          3     417.4249   -491.3501   1651.2546         417.4249   -491.3501   1660.7938
          (    1624.5960   1370.8622      0.9540 ) (    1634.1351   1370.8622      0.9540 )
   37     1    1605.1006   -461.1640    467.3345        1614.6397   -461.1640    467.3345
          2    -467.3345   1605.1006   -461.1640        -467.3345   1614.6397   -461.1640
          3     461.1640   -467.3345   1605.1006         461.1640   -467.3345   1614.6397
          (    1605.1006   1392.7478      1.0000 ) (    1614.6397   1392.7478      1.0000 )
   38     1    1605.1006   -461.1640   -467.3345        1614.6397   -461.1640   -467.3345
          2    -467.3345   1605.1006    461.1640        -467.3345   1614.6397    461.1640
          3    -461.1640    467.3345   1605.1006        -461.1640    467.3345   1614.6397
          (    1605.1006   1392.7478      1.0000 ) (    1614.6397   1392.7478      1.0000 )
   39     1    1665.9463    484.7164   -443.9763        1675.4855    484.7164   -443.9763
          2     491.3501   1651.2546   -417.4249         491.3501   1660.7938   -417.4249
          3    -448.8536   -410.5042   1556.5870        -448.8536   -410.5042   1566.1262
          (    1624.5960   1370.8622      0.9540 ) (    1634.1351   1370.8622      0.9540 )
   40     1    1665.9463    484.7164    443.9763        1675.4855    484.7164    443.9763
          2     491.3501   1651.2546    417.4249         491.3501   1660.7938    417.4249
          3     448.8536    410.5042   1556.5870         448.8536    410.5042   1566.1262
          (    1624.5960   1370.8622      0.9540 ) (    1634.1351   1370.8622      0.9540 )
```

The susceptibility's mean is -691.6. For a cell of 1369.5 Å³ that is -0.838×10⁻⁶ by volume, so the sample's own field adds −(8π/3) × (-0.838) = 7.02 ppm. Atom 1's tensor without that term has the diagonal 1094.78, 1094.78, 1094.78, whose mean is 1094.78. With the term, and averaged over like atoms, Ge1 has 1101.80 ppm. Like atoms differ by at most 0.00 ppm before they are averaged.

| Site | σ₁₁ | σ₂₂ | σ₃₃ | Isotropic |
| --- | --- | --- | --- | --- |
| Ge1 | 1101.6 | 1101.6 | 1102.3 | 1101.8 |
| Br1 | 1164.2 | 1195.7 | 2535.0 | 1631.6 |
| Br2 | 1147.9 | 1147.9 | 2540.6 | 1612.1 |

The coarser mesh makes the crystal repeat after at least 11.1 Å, with 1 k-points. On it r²SCAN-L's least direct gap is 3.38 eV. VASP's susceptibility, in 10⁻⁶ cm³ per mole of cells, and its tensors, in ppm, are:

```
Approximate magnetic susceptibility, vGv (10^-6 cm^3/mole)
     1       -970.442031         -0.000000          0.000000
     2          0.000000       -970.442031          0.000000
     3          0.000000          0.000000       -970.442031

CSA tensor (J. Mason, Solid State Nucl. Magn. Reson. 2, 285 (1993))
  for chemical shielding  (including the isotropic core contribution)
  BDIR labels direction of applied magnetic field (i.e. B0)
  For BDIR==1, B0 along x-axis, etc.
  Induced field listed along cartesian directions for each BDIR
 ------------------------------------------------------------------------------------------
                 EXCLUDING G=0 CONTRIBUTION              INCLUDING G=0 CONTRIBUTION
 ------------------------------------------------------------------------------------------
  ion  BDIR            X           Y           Z                X           Y           Z
          (   iso_shield        span        skew ) (   iso_shield        span        skew )
 ------------------------------------------------------------------------------------------
    1     1    1068.1428     -1.4299     -0.8161        1080.8882     -1.4299     -0.8161
          2       0.8161   1068.1428     -1.4299           0.8161   1080.8882     -1.4299
          3       1.4299      0.8161   1068.1428           1.4299      0.8161   1080.8882
          (    1068.1428      0.9207      1.0000 ) (    1080.8882      0.9207      1.0000 )
    2     1    1068.1428     -1.4299     -0.8161        1080.8882     -1.4299     -0.8161
          2       0.8161   1068.1428     -1.4299           0.8161   1080.8882     -1.4299
          3       1.4299      0.8161   1068.1428           1.4299      0.8161   1080.8882
          (    1068.1428      0.9207      1.0000 ) (    1080.8882      0.9207      1.0000 )
    3     1    1068.1428      1.4299      0.8161        1080.8882      1.4299      0.8161
          2      -0.8161   1068.1428     -1.4299          -0.8161   1080.8882     -1.4299
          3      -1.4299      0.8161   1068.1428          -1.4299      0.8161   1080.8882
          (    1068.1428      0.9207      1.0000 ) (    1080.8882      0.9207      1.0000 )
    4     1    1068.1428     -1.4299      0.8161        1080.8882     -1.4299      0.8161
          2       0.8161   1068.1428      1.4299           0.8161   1080.8882      1.4299
          3      -1.4299     -0.8161   1068.1428          -1.4299     -0.8161   1080.8882
          (    1068.1428      0.9207      1.0000 ) (    1080.8882      0.9207      1.0000 )
    5     1    1068.1428      1.4299      0.8161        1080.8882      1.4299      0.8161
          2      -0.8161   1068.1428     -1.4299          -0.8161   1080.8882     -1.4299
          3      -1.4299      0.8161   1068.1428          -1.4299      0.8161   1080.8882
          (    1068.1428      0.9207      1.0000 ) (    1080.8882      0.9207      1.0000 )
    6     1    1068.1428     -1.4299      0.8161        1080.8882     -1.4299      0.8161
          2       0.8161   1068.1428      1.4299           0.8161   1080.8882      1.4299
          3      -1.4299     -0.8161   1068.1428          -1.4299     -0.8161   1080.8882
          (    1068.1428      0.9207      1.0000 ) (    1080.8882      0.9207      1.0000 )
    7     1    1068.1428      1.4299     -0.8161        1080.8882      1.4299     -0.8161
          2      -0.8161   1068.1428      1.4299          -0.8161   1080.8882      1.4299
          3       1.4299     -0.8161   1068.1428           1.4299     -0.8161   1080.8882
          (    1068.1428      0.9207      1.0000 ) (    1080.8882      0.9207      1.0000 )
    8     1    1068.1428      1.4299     -0.8161        1080.8882      1.4299     -0.8161
          2      -0.8161   1068.1428      1.4299          -0.8161   1080.8882      1.4299
          3       1.4299     -0.8161   1068.1428           1.4299     -0.8161   1080.8882
          (    1068.1428      0.9207      1.0000 ) (    1080.8882      0.9207      1.0000 )
    9     1    1664.8078   -527.2971   -450.4179        1677.5533   -527.2971   -450.4179
          2    -495.6648   1663.2700    404.1252        -495.6648   1676.0154    404.1252
          3    -453.2700    405.6875   1561.5660        -453.2700    405.6875   1574.3115
          (    1629.8813   1410.5417      0.9051 ) (    1642.6267   1410.5417      0.9051 )
   10     1    1663.2700   -404.1252   -495.6648        1676.0154   -404.1252   -495.6648
          2    -405.6875   1561.5660    453.2700        -405.6875   1574.3115    453.2700
          3    -527.2971    450.4179   1664.8078        -527.2971    450.4179   1677.5533
          (    1629.8813   1410.5417      0.9051 ) (    1642.6267   1410.5417      0.9051 )
   11     1    1663.2700    404.1252   -495.6648        1676.0154    404.1252   -495.6648
          2     405.6875   1561.5660   -453.2700         405.6875   1574.3115   -453.2700
          3    -527.2971   -450.4179   1664.8078        -527.2971   -450.4179   1677.5533
          (    1629.8813   1410.5417      0.9051 ) (    1642.6267   1410.5417      0.9051 )
   12     1    1663.2700    404.1252   -495.6648        1676.0154    404.1252   -495.6648
          2     405.6875   1561.5660   -453.2700         405.6875   1574.3115   -453.2700
          3    -527.2971   -450.4179   1664.8078        -527.2971   -450.4179   1677.5533
          (    1629.8813   1410.5417      0.9051 ) (    1642.6267   1410.5417      0.9051 )
   13     1    1561.5660    453.2700    405.6875        1574.3115    453.2700    405.6875
          2     450.4179   1664.8078    527.2971         450.4179   1677.5533    527.2971
          3     404.1252    495.6648   1663.2700         404.1252    495.6648   1676.0154
          (    1629.8813   1410.5417      0.9051 ) (    1642.6267   1410.5417      0.9051 )
   14     1    1664.8078   -527.2971    450.4179        1677.5533   -527.2971    450.4179
          2    -495.6648   1663.2700   -404.1252        -495.6648   1676.0154   -404.1252
          3     453.2700   -405.6875   1561.5660         453.2700   -405.6875   1574.3115
          (    1629.8813   1410.5417      0.9051 ) (    1642.6267   1410.5417      0.9051 )
   15     1    1664.8078   -527.2971   -450.4179        1677.5533   -527.2971   -450.4179
          2    -495.6648   1663.2700    404.1252        -495.6648   1676.0154    404.1252
          3    -453.2700    405.6875   1561.5660        -453.2700    405.6875   1574.3115
          (    1629.8813   1410.5417      0.9051 ) (    1642.6267   1410.5417      0.9051 )
   16     1    1663.2700    404.1252    495.6648        1676.0154    404.1252    495.6648
          2     405.6875   1561.5660    453.2700         405.6875   1574.3115    453.2700
          3     527.2971    450.4179   1664.8078         527.2971    450.4179   1677.5533
          (    1629.8813   1410.5417      0.9051 ) (    1642.6267   1410.5417      0.9051 )
   17     1    1581.1034    474.9490   -485.1391        1593.8489    474.9490   -485.1391
          2     485.1391   1581.1034   -474.9490         485.1391   1593.8489   -474.9490
          3    -474.9490   -485.1391   1581.1034        -474.9490   -485.1391   1593.8489
          (    1581.1034   1440.1321      1.0000 ) (    1593.8489   1440.1321      1.0000 )
   18     1    1561.5660   -453.2700   -405.6875        1574.3115   -453.2700   -405.6875
          2    -450.4179   1664.8078    527.2971        -450.4179   1677.5533    527.2971
          3    -404.1252    495.6648   1663.2700        -404.1252    495.6648   1676.0154
          (    1629.8813   1410.5417      0.9051 ) (    1642.6267   1410.5417      0.9051 )
   19     1    1561.5660   -453.2700    405.6875        1574.3115   -453.2700    405.6875
          2    -450.4179   1664.8078   -527.2971        -450.4179   1677.5533   -527.2971
          3     404.1252   -495.6648   1663.2700         404.1252   -495.6648   1676.0154
          (    1629.8813   1410.5417      0.9051 ) (    1642.6267   1410.5417      0.9051 )
   20     1    1561.5660    453.2700   -405.6875        1574.3115    453.2700   -405.6875
          2     450.4179   1664.8078   -527.2971         450.4179   1677.5533   -527.2971
          3    -404.1252   -495.6648   1663.2700        -404.1252   -495.6648   1676.0154
          (    1629.8813   1410.5417      0.9051 ) (    1642.6267   1410.5417      0.9051 )
   21     1    1581.1034    474.9490    485.1391        1593.8489    474.9490    485.1391
          2     485.1391   1581.1034    474.9490         485.1391   1593.8489    474.9490
          3     474.9490    485.1391   1581.1034         474.9490    485.1391   1593.8489
          (    1581.1034   1440.1321      1.0000 ) (    1593.8489   1440.1321      1.0000 )
   22     1    1561.5660   -453.2700   -405.6875        1574.3115   -453.2700   -405.6875
          2    -450.4179   1664.8078    527.2971        -450.4179   1677.5533    527.2971
          3    -404.1252    495.6648   1663.2700        -404.1252    495.6648   1676.0154
          (    1629.8813   1410.5417      0.9051 ) (    1642.6267   1410.5417      0.9051 )
   23     1    1581.1034    474.9490    485.1391        1593.8489    474.9490    485.1391
          2     485.1391   1581.1034    474.9490         485.1391   1593.8489    474.9490
          3     474.9490    485.1391   1581.1034         474.9490    485.1391   1593.8489
          (    1581.1034   1440.1321      1.0000 ) (    1593.8489   1440.1321      1.0000 )
   24     1    1561.5660    453.2700    405.6875        1574.3115    453.2700    405.6875
          2     450.4179   1664.8078    527.2971         450.4179   1677.5533    527.2971
          3     404.1252    495.6648   1663.2700         404.1252    495.6648   1676.0154
          (    1629.8813   1410.5417      0.9051 ) (    1642.6267   1410.5417      0.9051 )
   25     1    1664.8078    527.2971    450.4179        1677.5533    527.2971    450.4179
          2     495.6648   1663.2700    404.1252         495.6648   1676.0154    404.1252
          3     453.2700    405.6875   1561.5660         453.2700    405.6875   1574.3115
          (    1629.8813   1410.5417      0.9051 ) (    1642.6267   1410.5417      0.9051 )
   26     1    1561.5660    453.2700   -405.6875        1574.3115    453.2700   -405.6875
          2     450.4179   1664.8078   -527.2971         450.4179   1677.5533   -527.2971
          3    -404.1252   -495.6648   1663.2700        -404.1252   -495.6648   1676.0154
          (    1629.8813   1410.5417      0.9051 ) (    1642.6267   1410.5417      0.9051 )
   27     1    1581.1034   -474.9490   -485.1391        1593.8489   -474.9490   -485.1391
          2    -485.1391   1581.1034    474.9490        -485.1391   1593.8489    474.9490
          3    -474.9490    485.1391   1581.1034        -474.9490    485.1391   1593.8489
          (    1581.1034   1440.1321      1.0000 ) (    1593.8489   1440.1321      1.0000 )
   28     1    1664.8078    527.2971   -450.4179        1677.5533    527.2971   -450.4179
          2     495.6648   1663.2700   -404.1252         495.6648   1676.0154   -404.1252
          3    -453.2700   -405.6875   1561.5660        -453.2700   -405.6875   1574.3115
          (    1629.8813   1410.5417      0.9051 ) (    1642.6267   1410.5417      0.9051 )
   29     1    1581.1034   -474.9490    485.1391        1593.8489   -474.9490    485.1391
          2    -485.1391   1581.1034   -474.9490        -485.1391   1593.8489   -474.9490
          3     474.9490   -485.1391   1581.1034         474.9490   -485.1391   1593.8489
          (    1581.1034   1440.1321      1.0000 ) (    1593.8489   1440.1321      1.0000 )
   30     1    1663.2700   -404.1252    495.6648        1676.0154   -404.1252    495.6648
          2    -405.6875   1561.5660   -453.2700        -405.6875   1574.3115   -453.2700
          3     527.2971   -450.4179   1664.8078         527.2971   -450.4179   1677.5533
          (    1629.8813   1410.5417      0.9051 ) (    1642.6267   1410.5417      0.9051 )
   31     1    1663.2700   -404.1252    495.6648        1676.0154   -404.1252    495.6648
          2    -405.6875   1561.5660   -453.2700        -405.6875   1574.3115   -453.2700
          3     527.2971   -450.4179   1664.8078         527.2971   -450.4179   1677.5533
          (    1629.8813   1410.5417      0.9051 ) (    1642.6267   1410.5417      0.9051 )
   32     1    1581.1034    474.9490   -485.1391        1593.8489    474.9490   -485.1391
          2     485.1391   1581.1034   -474.9490         485.1391   1593.8489   -474.9490
          3    -474.9490   -485.1391   1581.1034        -474.9490   -485.1391   1593.8489
          (    1581.1034   1440.1321      1.0000 ) (    1593.8489   1440.1321      1.0000 )
   33     1    1664.8078   -527.2971    450.4179        1677.5533   -527.2971    450.4179
          2    -495.6648   1663.2700   -404.1252        -495.6648   1676.0154   -404.1252
          3     453.2700   -405.6875   1561.5660         453.2700   -405.6875   1574.3115
          (    1629.8813   1410.5417      0.9051 ) (    1642.6267   1410.5417      0.9051 )
   34     1    1663.2700    404.1252    495.6648        1676.0154    404.1252    495.6648
          2     405.6875   1561.5660    453.2700         405.6875   1574.3115    453.2700
          3     527.2971    450.4179   1664.8078         527.2971    450.4179   1677.5533
          (    1629.8813   1410.5417      0.9051 ) (    1642.6267   1410.5417      0.9051 )
   35     1    1663.2700   -404.1252   -495.6648        1676.0154   -404.1252   -495.6648
          2    -405.6875   1561.5660    453.2700        -405.6875   1574.3115    453.2700
          3    -527.2971    450.4179   1664.8078        -527.2971    450.4179   1677.5533
          (    1629.8813   1410.5417      0.9051 ) (    1642.6267   1410.5417      0.9051 )
   36     1    1561.5660   -453.2700    405.6875        1574.3115   -453.2700    405.6875
          2    -450.4179   1664.8078   -527.2971        -450.4179   1677.5533   -527.2971
          3     404.1252   -495.6648   1663.2700         404.1252   -495.6648   1676.0154
          (    1629.8813   1410.5417      0.9051 ) (    1642.6267   1410.5417      0.9051 )
   37     1    1581.1034   -474.9490    485.1391        1593.8489   -474.9490    485.1391
          2    -485.1391   1581.1034   -474.9490        -485.1391   1593.8489   -474.9490
          3     474.9490   -485.1391   1581.1034         474.9490   -485.1391   1593.8489
          (    1581.1034   1440.1321      1.0000 ) (    1593.8489   1440.1321      1.0000 )
   38     1    1581.1034   -474.9490   -485.1391        1593.8489   -474.9490   -485.1391
          2    -485.1391   1581.1034    474.9490        -485.1391   1593.8489    474.9490
          3    -474.9490    485.1391   1581.1034        -474.9490    485.1391   1593.8489
          (    1581.1034   1440.1321      1.0000 ) (    1593.8489   1440.1321      1.0000 )
   39     1    1664.8078    527.2971   -450.4179        1677.5533    527.2971   -450.4179
          2     495.6648   1663.2700   -404.1252         495.6648   1676.0154   -404.1252
          3    -453.2700   -405.6875   1561.5660        -453.2700   -405.6875   1574.3115
          (    1629.8813   1410.5417      0.9051 ) (    1642.6267   1410.5417      0.9051 )
   40     1    1664.8078    527.2971    450.4179        1677.5533    527.2971    450.4179
          2     495.6648   1663.2700    404.1252         495.6648   1676.0154    404.1252
          3     453.2700    405.6875   1561.5660         453.2700    405.6875   1574.3115
          (    1629.8813   1410.5417      0.9051 ) (    1642.6267   1410.5417      0.9051 )
```

The susceptibility's mean is -970.4. For a cell of 1369.5 Å³ that is -1.177×10⁻⁶ by volume, so the sample's own field adds −(8π/3) × (-1.177) = 9.86 ppm. Atom 1's tensor without that term has the diagonal 1068.14, 1068.14, 1068.14, whose mean is 1068.14. With the term, and averaged over like atoms, Ge1 has 1078.00 ppm. Like atoms differ by at most 0.00 ppm before they are averaged.

| Site | σ₁₁ | σ₂₂ | σ₃₃ | Isotropic |
| --- | --- | --- | --- | --- |
| Ge1 | 1077.7 | 1077.7 | 1078.6 | 1078.0 |
| Br1 | 1147.2 | 1214.2 | 2557.8 | 1639.7 |
| Br2 | 1110.9 | 1110.9 | 2551.0 | 1591.0 |

| Site | Atoms | Isotropic shielding (ppm) | Span (ppm) | Skew |
| --- | --- | --- | --- | --- |
| Ge1 | 8 | 1101.8 ± 23.8 | 0.7 ± 0.2 | +1.00 |
| Br1 | 24 | 1631.6 ± 8.1 | 1370.9 ± 39.7 | +0.95 |
| Br2 | 8 | 1612.1 ± 21.2 | 1392.7 ± 47.4 | +1.00 |

### BaBr2, a competing phase

Within 0.02 Å its space group is Pnma, and its cell of 12 atoms has these vectors in Å, which fix x, y and z: a₁ = (0.0000, -4.9362, 0.0000); a₂ = (-8.2425, 0.0000, 0.0000); a₃ = (0.0000, 0.0000, -9.9258). Each atom's number in VASP's tables for this cell (a supercell has its own), its site and its fractional coordinates are:

```
  1 Br1   0.25000 0.47099 0.32974
  2 Br1   0.75000 0.52901 0.67026
  3 Br1   0.25000 0.97099 0.17026
  4 Br1   0.75000 0.02901 0.82974
  5 Br2   0.75000 0.14363 0.43105
  6 Br2   0.25000 0.85637 0.56895
  7 Br2   0.75000 0.64363 0.06895
  8 Br2   0.25000 0.35637 0.93105
  9 Ba1   0.25000 0.25139 0.61975
 10 Ba1   0.75000 0.74861 0.38025
 11 Ba1   0.25000 0.75139 0.88025
 12 Ba1   0.75000 0.24861 0.11975
```

| Site | Atoms in the cell | Neighbours (within 1.2 times either atom's nearest, as they are or scaled by covalent radii, with no atom but hydrogen between; a cation among anions lists only those) |
| --- | --- | --- |
| Br1 | 4 | 5 Ba at 3.40–3.71 Å; 6 Br at 3.79–4.07 Å |
| Br2 | 4 | 4 Ba at 3.21–3.29 Å; 8 Br at 3.68–4.07 Å |
| Ba1 | 4 | 9 Br at 3.21–3.71 Å |

The main mesh makes the crystal repeat after at least 29.6 Å, with 72 k-points. On it r²SCAN-L's least direct gap is 4.72 eV. VASP's susceptibility, in 10⁻⁶ cm³ per mole of cells, and its tensors, in ppm, are:

```
Approximate magnetic susceptibility, vGv (10^-6 cm^3/mole)
     1       -238.375447          0.000000          0.000000
     2          0.000000       -240.324737          0.000000
     3          0.000000          0.000000       -241.620029

CSA tensor (J. Mason, Solid State Nucl. Magn. Reson. 2, 285 (1993))
  for chemical shielding  (including the isotropic core contribution)
  BDIR labels direction of applied magnetic field (i.e. B0)
  For BDIR==1, B0 along x-axis, etc.
  Induced field listed along cartesian directions for each BDIR
 ------------------------------------------------------------------------------------------
                 EXCLUDING G=0 CONTRIBUTION              INCLUDING G=0 CONTRIBUTION
 ------------------------------------------------------------------------------------------
  ion  BDIR            X           Y           Z                X           Y           Z
          (   iso_shield        span        skew ) (   iso_shield        span        skew )
 ------------------------------------------------------------------------------------------
    1     1    2481.1078      0.0000    -37.6949        2493.0372      0.0000    -37.6949
          2       0.0000   2447.5498      0.0000           0.0000   2459.5344      0.0000
          3     -21.7347      0.0000   2248.1890         -21.7347      0.0000   2260.2364
          (    2392.2822    240.3810     -0.6898 ) (    2404.2693    240.2667     -0.6900 )
    2     1    2481.1078     -0.0000    -37.6949        2493.0372     -0.0000    -37.6949
          2      -0.0000   2447.5498      0.0000          -0.0000   2459.5344      0.0000
          3     -21.7347      0.0000   2248.1890         -21.7347      0.0000   2260.2364
          (    2392.2822    240.3810     -0.6898 ) (    2404.2693    240.2667     -0.6900 )
    3     1    2481.1078     -0.0000     37.6949        2493.0372     -0.0000     37.6949
          2      -0.0000   2447.5498     -0.0000          -0.0000   2459.5344     -0.0000
          3      21.7347      0.0000   2248.1890          21.7347      0.0000   2260.2364
          (    2392.2822    240.3810     -0.6898 ) (    2404.2693    240.2667     -0.6900 )
    4     1    2481.1078     -0.0000     37.6949        2493.0372     -0.0000     37.6949
          2       0.0000   2447.5498      0.0000           0.0000   2459.5344      0.0000
          3      21.7347      0.0000   2248.1890          21.7347      0.0000   2260.2364
          (    2392.2822    240.3810     -0.6898 ) (    2404.2693    240.2667     -0.6900 )
    5     1    2069.4230      0.0000     23.9036        2081.3524      0.0000     23.9036
          2       0.0000   2150.4651      0.0000           0.0000   2162.4497      0.0000
          3      22.5927     -0.0000   2266.4889          22.5927     -0.0000   2278.5363
          (    2162.1257    202.4768      0.1728 ) (    2174.1128    202.5917      0.1727 )
    6     1    2069.4230      0.0000     23.9036        2081.3524      0.0000     23.9036
          2       0.0000   2150.4651      0.0000           0.0000   2162.4497      0.0000
          3      22.5927     -0.0000   2266.4889          22.5927     -0.0000   2278.5363
          (    2162.1257    202.4768      0.1728 ) (    2174.1128    202.5917      0.1727 )
    7     1    2069.4230      0.0000    -23.9036        2081.3524      0.0000    -23.9036
          2       0.0000   2150.4651      0.0000           0.0000   2162.4497      0.0000
          3     -22.5927     -0.0000   2266.4889         -22.5927     -0.0000   2278.5363
          (    2162.1257    202.4768      0.1728 ) (    2174.1128    202.5917      0.1727 )
    8     1    2069.4230      0.0000    -23.9036        2081.3524      0.0000    -23.9036
          2       0.0000   2150.4651      0.0000           0.0000   2162.4497      0.0000
          3     -22.5927      0.0000   2266.4889         -22.5927      0.0000   2278.5363
          (    2162.1257    202.4768      0.1728 ) (    2174.1128    202.5917      0.1727 )
    9     1    5082.3401      0.0000     74.8491        5094.2695      0.0000     74.8491
          2       0.0000   5105.0944     -0.0000           0.0000   5117.0791     -0.0000
          3      87.0099     -0.0000   5190.8602          87.0099     -0.0000   5202.9077
          (    5126.0983    194.8716      0.3233 ) (    5138.0854    194.9374      0.3233 )
   10     1    5082.3401      0.0000     74.8491        5094.2695      0.0000     74.8491
          2       0.0000   5105.0944     -0.0000           0.0000   5117.0791     -0.0000
          3      87.0099     -0.0000   5190.8602          87.0099     -0.0000   5202.9077
          (    5126.0983    194.8716      0.3233 ) (    5138.0854    194.9374      0.3233 )
   11     1    5082.3401      0.0000    -74.8491        5094.2695      0.0000    -74.8491
          2      -0.0000   5105.0944     -0.0000          -0.0000   5117.0791     -0.0000
          3     -87.0099      0.0000   5190.8602         -87.0099      0.0000   5202.9077
          (    5126.0983    194.8716      0.3233 ) (    5138.0854    194.9374      0.3233 )
   12     1    5082.3401      0.0000    -74.8491        5094.2695      0.0000    -74.8491
          2      -0.0000   5105.0944     -0.0000          -0.0000   5117.0791     -0.0000
          3     -87.0099      0.0000   5190.8602         -87.0099      0.0000   5202.9077
          (    5126.0983    194.8716      0.3233 ) (    5138.0854    194.9374      0.3233 )
```

The susceptibility's mean is -240.1. For a cell of 403.8 Å³ that is -0.987×10⁻⁶ by volume, so the sample's own field adds −(8π/3) × (-0.987) = 8.27 ppm. Atom 1's tensor without that term has the diagonal 2481.11, 2447.55, 2248.19, whose mean is 2392.28. With the term, and averaged over like atoms, Br1 has 2400.55 ppm. Like atoms differ by at most 0.00 ppm before they are averaged.

| Site | σ₁₁ | σ₂₂ | σ₃₃ | Isotropic |
| --- | --- | --- | --- | --- |
| Br1 | 2252.8 | 2455.8 | 2493.1 | 2400.6 |
| Br2 | 2074.9 | 2158.7 | 2277.5 | 2170.4 |
| Ba1 | 5047.4 | 5113.4 | 5242.3 | 5134.4 |

The coarser mesh makes the crystal repeat after at least 19.9 Å, with 30 k-points. On it r²SCAN-L's least direct gap is 4.87 eV. VASP's susceptibility, in 10⁻⁶ cm³ per mole of cells, and its tensors, in ppm, are:

```
Approximate magnetic susceptibility, vGv (10^-6 cm^3/mole)
     1       -238.902444          0.000000          0.000000
     2          0.000000       -241.644904          0.000000
     3          0.000000          0.000000       -241.841063

CSA tensor (J. Mason, Solid State Nucl. Magn. Reson. 2, 285 (1993))
  for chemical shielding  (including the isotropic core contribution)
  BDIR labels direction of applied magnetic field (i.e. B0)
  For BDIR==1, B0 along x-axis, etc.
  Induced field listed along cartesian directions for each BDIR
 ------------------------------------------------------------------------------------------
                 EXCLUDING G=0 CONTRIBUTION              INCLUDING G=0 CONTRIBUTION
 ------------------------------------------------------------------------------------------
  ion  BDIR            X           Y           Z                X           Y           Z
          (   iso_shield        span        skew ) (   iso_shield        span        skew )
 ------------------------------------------------------------------------------------------
    1     1    2485.5227      0.0000    -37.3889        2497.4489      0.0000    -37.3889
          2      -0.0000   2450.6183      0.0000          -0.0000   2462.6324      0.0000
          3     -21.7237     -0.0000   2248.5922         -21.7237     -0.0000   2260.6337
          (    2394.9111    244.1933     -0.6844 ) (    2406.9050    244.0814     -0.6849 )
    2     1    2485.5227      0.0000    -37.3889        2497.4489      0.0000    -37.3889
          2      -0.0000   2450.6183      0.0000          -0.0000   2462.6324      0.0000
          3     -21.7237     -0.0000   2248.5922         -21.7237     -0.0000   2260.6337
          (    2394.9111    244.1933     -0.6844 ) (    2406.9050    244.0814     -0.6849 )
    3     1    2485.5227     -0.0000     37.3889        2497.4489     -0.0000     37.3889
          2       0.0000   2450.6183     -0.0000           0.0000   2462.6324     -0.0000
          3      21.7237      0.0000   2248.5922          21.7237      0.0000   2260.6337
          (    2394.9111    244.1933     -0.6844 ) (    2406.9050    244.0814     -0.6849 )
    4     1    2485.5227     -0.0000     37.3889        2497.4489     -0.0000     37.3889
          2       0.0000   2450.6183     -0.0000           0.0000   2462.6324     -0.0000
          3      21.7237      0.0000   2248.5922          21.7237      0.0000   2260.6337
          (    2394.9111    244.1933     -0.6844 ) (    2406.9050    244.0814     -0.6849 )
    5     1    2071.6543      0.0000     25.6238        2083.5805      0.0000     25.6238
          2      -0.0000   2152.4606      0.0000          -0.0000   2164.4747      0.0000
          3      22.4182      0.0000   2267.2040          22.4182      0.0000   2279.2456
          (    2163.7730    201.3647      0.1685 ) (    2175.7669    201.4767      0.1681 )
    6     1    2071.6543      0.0000     25.6238        2083.5805      0.0000     25.6238
          2       0.0000   2152.4606      0.0000           0.0000   2164.4747      0.0000
          3      22.4182     -0.0000   2267.2040          22.4182     -0.0000   2279.2456
          (    2163.7730    201.3647      0.1685 ) (    2175.7669    201.4767      0.1681 )
    7     1    2071.6543     -0.0000    -25.6238        2083.5805     -0.0000    -25.6238
          2       0.0000   2152.4606      0.0000           0.0000   2164.4747      0.0000
          3     -22.4182      0.0000   2267.2040         -22.4182      0.0000   2279.2456
          (    2163.7730    201.3647      0.1685 ) (    2175.7669    201.4767      0.1681 )
    8     1    2071.6543     -0.0000    -25.6238        2083.5805     -0.0000    -25.6238
          2       0.0000   2152.4606      0.0000           0.0000   2164.4747      0.0000
          3     -22.4182      0.0000   2267.2040         -22.4182      0.0000   2279.2456
          (    2163.7730    201.3647      0.1685 ) (    2175.7669    201.4767      0.1681 )
    9     1    5084.1988      0.0000     75.2064        5096.1251      0.0000     75.2064
          2      -0.0000   5106.9964      0.0000          -0.0000   5119.0105      0.0000
          3      86.9009     -0.0000   5190.8891          86.9009     -0.0000   5202.9306
          (    5127.3614    194.0660      0.3148 ) (    5139.3554    194.1294      0.3144 )
   10     1    5084.1988      0.0000     75.2064        5096.1251      0.0000     75.2064
          2      -0.0000   5106.9964      0.0000          -0.0000   5119.0105      0.0000
          3      86.9009     -0.0000   5190.8891          86.9009     -0.0000   5202.9306
          (    5127.3614    194.0660      0.3148 ) (    5139.3554    194.1294      0.3144 )
   11     1    5084.1988      0.0000    -75.2064        5096.1251      0.0000    -75.2064
          2      -0.0000   5106.9964     -0.0000          -0.0000   5119.0105     -0.0000
          3     -86.9009      0.0000   5190.8891         -86.9009      0.0000   5202.9306
          (    5127.3614    194.0660      0.3148 ) (    5139.3554    194.1294      0.3144 )
   12     1    5084.1988      0.0000    -75.2064        5096.1251      0.0000    -75.2064
          2       0.0000   5106.9964     -0.0000           0.0000   5119.0105     -0.0000
          3     -86.9009      0.0000   5190.8891         -86.9009      0.0000   5202.9306
          (    5127.3614    194.0660      0.3148 ) (    5139.3554    194.1294      0.3144 )
```

The susceptibility's mean is -240.8. For a cell of 403.8 Å³ that is -0.990×10⁻⁶ by volume, so the sample's own field adds −(8π/3) × (-0.990) = 8.29 ppm. Atom 1's tensor without that term has the diagonal 2485.52, 2450.62, 2248.59, whose mean is 2394.91. With the term, and averaged over like atoms, Br1 has 2403.21 ppm. Like atoms differ by at most 0.00 ppm before they are averaged.

| Site | σ₁₁ | σ₂₂ | σ₃₃ | Isotropic |
| --- | --- | --- | --- | --- |
| Br1 | 2253.3 | 2458.9 | 2497.4 | 2403.2 |
| Br2 | 2077.0 | 2160.8 | 2278.4 | 2172.1 |
| Ba1 | 5048.8 | 5115.3 | 5242.9 | 5135.7 |

| Site | Atoms | Isotropic shielding (ppm) | Span (ppm) | Skew |
| --- | --- | --- | --- | --- |
| Br1 | 4 | 2400.6 ± 2.7 | 240.3 ± 3.8 | -0.69 |
| Br2 | 4 | 2170.4 ± 1.7 | 202.6 ± 1.1 | +0.17 |
| Ba1 | 4 | 5134.4 ± 1.3 | 194.9 ± 0.8 | +0.32 |

### Shifts

Ge's mean shielding in GeBr4 is 1101.8 ppm, so Ge1 has a shift of 1101.8 − (1110.8) = -9.0 ppm. The others follow in the same way.

| Element | Reference | Its mean shielding (ppm) |
| --- | --- | --- |
| Ge | GeBr4 | 1101.8 |
| Br | GeBr4 | 1626.7 |
| Ba | BaBr2 | 5134.4 |

| Phase | Site | Reference | Shift (ppm) |
| --- | --- | --- | --- |
| S1 | Ge1 | GeBr4 | -9.0 ± 56.9 |
| S1 | Ge2 | GeBr4 | -9.0 ± 63.1 |
| S1 | Ge3 | GeBr4 | -4.5 ± 96.3 |
| S1 | Ge4 | GeBr4 | -9.0 ± 57.2 |
| S1 | Ge5 | GeBr4 | -9.8 ± 64.0 |
| S1 | Ge6 | GeBr4 | -4.5 ± 95.2 |
| S1 | Br1 | GeBr4 | -505.6 ± 660.7 |
| S1 | Br2 | GeBr4 | -628.0 ± 98.5 |
| S1 | Br3 | GeBr4 | -626.2 ± 97.4 |
| S1 | Br4 | GeBr4 | -508.8 ± 650.7 |
| S1 | Br5 | GeBr4 | -15.2 ± 147.7 |
| S1 | Br6 | GeBr4 | -79.3 ± 107.0 |
| S1 | Br7 | GeBr4 | -41.9 ± 297.5 |
| S1 | Br8 | GeBr4 | -49.4 ± 269.8 |
| S1 | Br9 | GeBr4 | +2.6 ± 186.7 |
| S1 | Br10 | GeBr4 | -60.6 ± 138.1 |
| S1 | Br11 | GeBr4 | -61.0 ± 190.8 |
| S1 | Br12 | GeBr4 | -43.0 ± 191.3 |
| S1 | Br13 | GeBr4 | -9.0 ± 337.5 |
| S1 | Br14 | GeBr4 | -6.3 ± 329.2 |
| S1 | Br15 | GeBr4 | -35.2 ± 199.4 |
| S1 | Br16 | GeBr4 | -30.9 ± 198.7 |
| S1 | Br17 | GeBr4 | -506.0 ± 682.8 |
| S1 | Br18 | GeBr4 | -508.7 ± 645.5 |
| S1 | Br19 | GeBr4 | -627.9 ± 97.1 |
| S1 | Br20 | GeBr4 | -629.1 ± 98.5 |
| S1 | Br21 | GeBr4 | -14.1 ± 149.1 |
| S1 | Br22 | GeBr4 | -78.5 ± 105.5 |
| S1 | Br23 | GeBr4 | -48.6 ± 269.5 |
| S1 | Br24 | GeBr4 | -42.9 ± 298.5 |
| S1 | Br25 | GeBr4 | +12.3 ± 191.7 |
| S1 | Br26 | GeBr4 | -55.8 ± 142.5 |
| S1 | Br27 | GeBr4 | -50.8 ± 189.9 |
| S1 | Br28 | GeBr4 | -56.2 ± 185.1 |
| S1 | Br29 | GeBr4 | -6.9 ± 348.0 |
| S1 | Br30 | GeBr4 | -4.5 ± 336.6 |
| S1 | Br31 | GeBr4 | -35.7 ± 201.0 |
| S1 | Br32 | GeBr4 | -34.3 ± 189.9 |
| GeBr4 | Br1 | GeBr4 | -4.9 ± 7.3 |
| GeBr4 | Br2 | GeBr4 | +14.6 ± 22.0 |
| BaBr2 | Br1 | GeBr4 | -773.8 ± 1.9 |
| BaBr2 | Br2 | GeBr4 | -543.6 ± 0.9 |
| S1 | Ba1 | BaBr2 | +47.0 ± 41.1 |
| S1 | Ba2 | BaBr2 | +46.7 ± 40.1 |
| S1 | Ba3 | BaBr2 | +48.6 ± 43.1 |
| S1 | Ba4 | BaBr2 | +47.2 ± 40.4 |

### Pictures

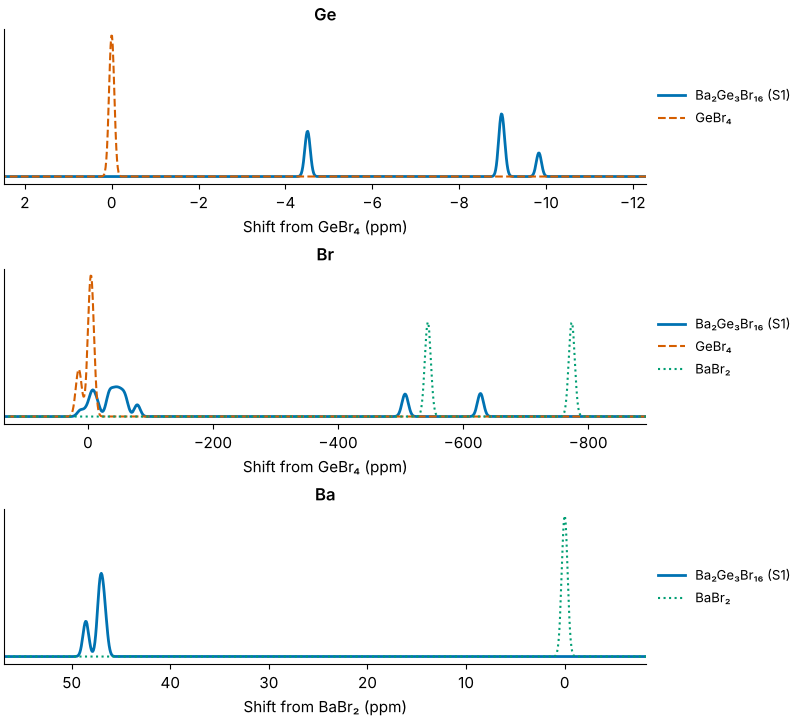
The isotropic NMR lines of Ba2Ge3Br16 (S1) and of its competing phases, as fast spinning would leave them, in r²SCAN-L. Areas follow the numbers of atoms. The widths are only for drawing, and quadrupolar shifts and broadening are left out.

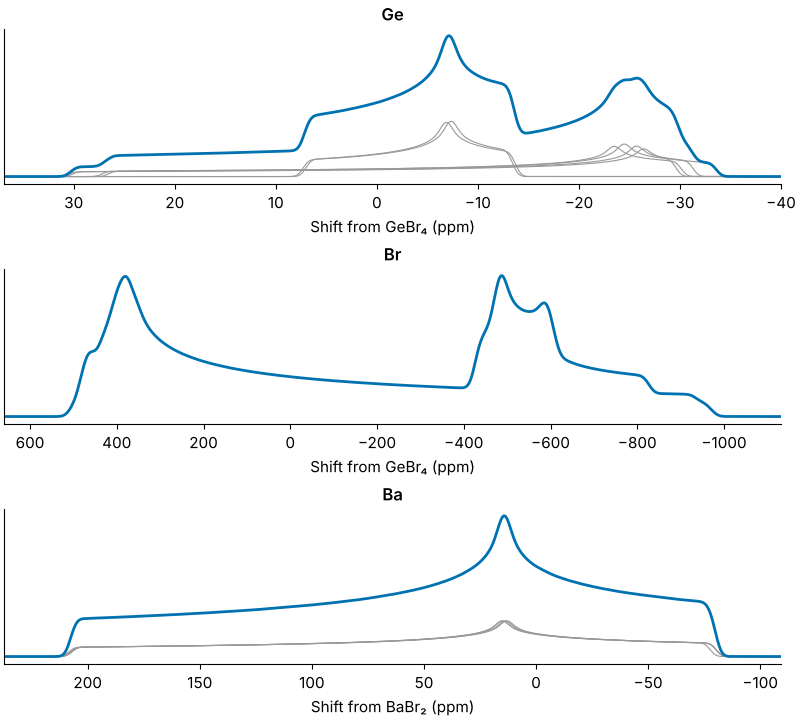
The lines of a powder of Ba2Ge3Br16 (S1) at rest, from the shieldings' anisotropy alone. Thick lines are the sums, and thin ones single sites. Quadrupolar and dipolar broadening are left out.

Each is the whole time from the start to the converged result. Like runs can differ several times over from one machine to another.

```
```

## Field gradients at the nuclei of Ba2Ge3Br16, polymorph S1

A nucleus with a spin above 1/2 isn't spherical, so its energy depends on its direction in the gradient of the electric field at its site. That gradient is a traceless tensor, zero at a cubic site, and comes mostly from the atom's own p and d electrons close to the nucleus. It is therefore a sensitive mark of how a site is bonded. Its principal values are ordered so that |Vxx| ≤ |Vyy| ≤ |Vzz|, and it is described by Vzz and the asymmetry η = |Vxx − Vyy|/|Vzz|. The sign of Vzz means little where η is near 1.

VASP finds the tensor from the all-electron density that the PAW method rebuilds inside each atom. The structures are held as they were relaxed in r²SCAN+rVV10, and the dispersion term, which hardly touches the density, is left out here. Each run is made in r²SCAN and again in LAK, a meta-GGA of another design, and the difference is the error bar. Each functional has its own zero of total energy, so the two energies can't be compared. The bar shows how far a value hangs on the functional, and leaves out the error of the structure, vibrations and spin–orbit coupling. Like atoms' values are averaged. A gradient under 0.005×10²¹ V/m² is within the numerical noise, and gets no η or coupling.

The coupling C_Q = eQVzz/h sets the levels of H = h C_Q [3Iz² − I(I + 1) + η(Ix² − Iy²)]/(4I(2I − 1)), whose transitions in no magnetic field are the lines of quadrupole resonance. Nuclear constants, which are inputs: ⁷³Ge, spin 9/2, Q = -196 mb; ⁷⁹Br, spin 3/2, Q = 308.7 mb; ¹³⁷Ba, spin 3/2, Q = 236 mb.

Polymorph S1 has the space group P1 and 42 atoms in its cell.

For reference, GeBr4 and BaBr2 are relaxed in the same way and put through the same calculation. They made up the lowest mixture of competing phases at 0 K in the learned potential of the structure search. DFT may favour another mixture, so a sample that split could hold other phases, with other spectra.

### Ba2Ge3Br16, polymorph S1

Within 0.02 Å its space group is P1, and its cell of 42 atoms has these vectors in Å, which fix x, y and z: a₁ = (8.2327, -0.0019, -0.0294); a₂ = (0.0013, 8.3041, 0.0025); a₃ = (3.5492, 2.0350, 21.8883). Each atom's number in VASP's tables for this cell (a supercell has its own), its site and its fractional coordinates are:

```
  1 Ge1   0.02435 0.66174 0.75853
  2 Ge2   0.05857 0.29638 0.23140
  3 Ge3   0.91844 0.10323 0.99271
  4 Ge4   0.52486 0.15917 0.75821
  5 Ge5   0.55785 0.79290 0.23136
  6 Ge6   0.41785 0.60372 0.99303
  7 Br1   0.09127 0.30752 0.58732
  8 Br2   0.80784 0.44672 0.44806
  9 Br3   0.30792 0.52652 0.44820
 10 Br4   0.59114 0.59692 0.58740
 11 Br5   0.77165 0.18712 0.69561
 12 Br6   0.32044 0.17108 0.69788
 13 Br7   0.98808 0.42424 0.81993
 14 Br8   0.00229 0.87331 0.81798
 15 Br9   0.31147 0.78484 0.29439
 16 Br10  0.76322 0.78101 0.29125
 17 Br11  0.07307 0.53884 0.17290
 18 Br12  0.09946 0.08493 0.17192
 19 Br13  0.67026 0.62123 0.93322
 20 Br14  0.21914 0.61308 0.93184
 21 Br15  0.90029 0.86056 0.05095
 22 Br16  0.88399 0.31546 0.05173
 23 Br17  0.99166 0.85298 0.40223
 24 Br18  0.49114 0.14243 0.40185
 25 Br19  0.77464 0.00367 0.54134
 26 Br20  0.27468 0.92365 0.54130
 27 Br21  0.27096 0.66417 0.69583
 28 Br22  0.82015 0.67980 0.69811
 29 Br23  0.50222 0.91829 0.81767
 30 Br24  0.48917 0.36631 0.81972
 31 Br25  0.81224 0.26350 0.29416
 32 Br26  0.26297 0.28968 0.29165
 33 Br27  0.58477 0.03311 0.17130
 34 Br28  0.58581 0.57755 0.17360
 35 Br29  0.17056 0.12483 0.93279
 36 Br30  0.71898 0.11279 0.93183
 37 Br31  0.39639 0.36286 0.05244
 38 Br32  0.38568 0.81794 0.05108
 39 Ba1   0.99100 0.65935 0.54128
 40 Ba2   0.09137 0.18245 0.44830
 41 Ba3   0.49127 0.26793 0.54095
 42 Ba4   0.59149 0.79082 0.44833
```

(This table is printed above, under “NMR shieldings of Ba2Ge3Br16, polymorph S1”.)

The main run is in r²SCAN, on a 3×3×1 mesh of k-points. Its settings, its last cycles and its gradients are:

```
ENCUT = 600
LASPH = True
EDIFF = 8.4e-06
ISMEAR = 0
SIGMA = 0.03
METAGGA = R2SCAN
LEFG = True

       N       E                     dE             d eps       ncg     rms          rms(c)
DAV:   8    -0.668647591282E+03    0.12636E-03   -0.15230E-04  2912   0.484E-02    0.316E-02
DAV:   9    -0.668647591629E+03   -0.34773E-06   -0.10370E-04  2432   0.313E-02    0.151E-02
DAV:  10    -0.668647586568E+03    0.50610E-05   -0.40153E-05  2160   0.288E-02
   1 F= -.66864759E+03 E0= -.66864759E+03  d E =-.243111E-24

Electric field gradients (V/A^2)
---------------------------------------------------------------------
 ion       V_xx      V_yy      V_zz      V_xy      V_xz      V_yz
---------------------------------------------------------------------
   1      -0.601     1.928    -1.326     1.306    14.093    -0.700
   2      -3.046     2.071     0.975    -0.190    13.781     1.011
   3      -2.623    -0.445     3.068     1.621     0.186    -0.368
   4      -0.944     2.122    -1.178    -1.600    14.075     0.575
   5      -2.979     1.709     1.270     2.758    13.608    -0.072
   6      -2.025    -0.695     2.719     1.314    -0.003    -0.139
   7      14.508   -28.992    14.484   -23.231     3.987    14.124
   8      29.615    15.267   -44.882   -28.624     8.486     3.146
   9      29.816    15.390   -45.206    28.463     8.005    -2.908
  10      14.582   -28.744    14.162    23.228     3.885   -13.950
  11     256.281  -306.777    50.496    35.872  -426.894   -39.759
  12     269.292  -305.871    36.578     4.657   374.392    -3.557
  13    -294.114   278.840    15.274    23.369   -14.367  -405.193
  14    -294.298   294.884    -0.586     8.481     6.432   401.695
  15     252.242  -310.159    57.917   -24.964  -427.713    32.871
  16     271.987  -308.257    36.270     8.214   373.821     8.590
  17    -290.301   317.268   -26.967   -24.276    30.544  -399.505
  18    -290.142   311.940   -21.798   -32.905   -33.924   401.037
  19     287.888  -300.459    12.571     4.688  -406.548    -2.819
  20     281.415  -300.495    19.080    12.491   407.142     8.630
  21    -296.040   326.183   -30.143   -14.245    22.769  -399.751
  22    -296.171   317.484   -21.313   -20.866   -28.851   403.056
  23      14.655   -29.539    14.883    22.817     4.777   -14.034
  24      14.906   -28.648    13.743   -23.153     2.706    13.258
  25      29.325    15.254   -44.579   -28.510     8.388     2.934
  26      29.614    15.155   -44.769    28.674     7.920    -3.531
  27     254.264  -306.576    52.313   -36.758  -426.994    40.386
  28     267.561  -305.484    37.923    -5.322   374.722     3.437
  29    -294.190   295.093    -0.903    -6.658     5.864  -401.252
  30    -294.134   277.083    17.051   -21.255   -13.967   405.710
  31     252.878  -307.719    54.842    47.347  -426.677   -48.748
  32     268.519  -307.405    38.886    14.608   375.990    -1.028
  33    -291.816   308.230   -16.414     4.835    12.757  -404.283
  34    -291.424   325.551   -34.126    -4.906   -15.277   396.661
  35     287.238  -300.685    13.446    17.023  -406.819    -8.835
  36     285.452  -300.856    15.404    12.359   406.024     5.859
  37    -296.317   313.722   -17.404    -5.887    16.208  -404.328
  38    -296.125   326.084   -29.959   -16.020   -23.961   400.015
  39      -6.761   -41.979    48.740     0.531    26.208    21.155
  40      -6.720   -42.631    49.351    -0.409    26.184   -20.642
  41      -6.662   -41.982    48.643    -0.254    25.962   -20.591
  42      -6.582   -41.551    48.133     0.726    25.959    21.466
```

For an error bar it is repeated in LAK, on a 3×3×1 mesh of k-points. Its settings, its last cycles and its gradients are:

```
ENCUT = 600
LASPH = True
EDIFF = 8.4e-06
ISMEAR = 0
SIGMA = 0.03
METAGGA = LAK
LEFG = True

       N       E                     dE             d eps       ncg     rms          rms(c)
DAV:   9     0.727714184267E+03    0.10888E-03   -0.51741E-05  2432   0.357E-02    0.154E-02
DAV:  10     0.727714199447E+03    0.15180E-04   -0.74525E-05  2464   0.241E-02    0.857E-03
DAV:  11     0.727714204337E+03    0.48901E-05   -0.72253E-06  1600   0.149E-02
   1 F= 0.72771420E+03 E0= 0.72771420E+03  d E =-.809655E-18

Electric field gradients (V/A^2)
---------------------------------------------------------------------
 ion       V_xx      V_yy      V_zz      V_xy      V_xz      V_yz
---------------------------------------------------------------------
   1      -0.849     2.524    -1.675     1.380    14.817    -0.769
   2      -3.514     2.602     0.912    -0.337    14.517     1.118
   3      -2.655    -0.490     3.145     1.632     0.306    -0.397
   4      -1.299     2.954    -1.655    -1.730    14.744     0.648
   5      -3.508     2.414     1.094     2.904    14.267    -0.108
   6      -2.009    -0.783     2.791     1.305     0.093    -0.162
   7      13.096   -24.016    10.920   -19.363     5.928    17.482
   8      27.513    10.803   -38.316   -25.843     9.360     1.891
   9      27.811    10.958   -38.769    25.660     8.685    -1.776
  10      13.178   -23.786    10.608    19.330     5.778   -17.271
  11     249.282  -296.954    47.672    33.985  -413.873   -38.470
  12     261.922  -295.605    33.683     4.759   363.478    -1.670
  13    -286.299   271.444    14.854    22.736   -14.430  -392.833
  14    -286.670   287.046    -0.376     8.068     5.903   389.376
  15     245.192  -300.238    55.045   -23.375  -414.688    31.900
  16     264.463  -297.901    33.438     7.786   363.011     6.416
  17    -282.238   308.447   -26.209   -23.091    30.523  -388.075
  18    -281.743   303.167   -21.424   -31.956   -34.355   389.579
  19     279.837  -292.235    12.398     4.788  -394.132    -2.479
  20     273.451  -292.189    18.738    12.252   394.252     7.965
  21    -287.331   316.805   -29.474   -13.659    23.202  -388.307
  22    -287.428   308.399   -20.971   -20.012   -29.307   391.505
  23      13.092   -24.288    11.197    19.145     6.370   -17.413
  24      13.579   -23.839    10.260   -19.132     4.944    16.633
  25      27.244    10.783   -38.027   -25.706     9.192     1.773
  26      27.522    10.701   -38.223    25.869     8.712    -2.372
  27     247.266  -296.720    49.454   -34.830  -413.922    39.053
  28     260.214  -295.170    34.956    -5.401   363.767     1.571
  29    -286.466   287.206    -0.740    -6.330     4.948  -388.849
  30    -286.222   269.737    16.486   -20.767   -13.565   393.295
  31     245.847  -297.991    52.144    45.100  -413.668   -47.127
  32     260.985  -297.168    36.182    14.392   365.005     0.663
  33    -283.413   299.711   -16.298     4.857    13.198  -392.654
  34    -283.298   316.564   -33.266    -4.979   -16.349   385.091
  35     279.257  -292.494    13.237    16.435  -394.427    -8.082
  36     277.372  -292.505    15.133    11.932   393.153     5.512
  37    -287.559   304.738   -17.178    -5.872    16.657  -392.689
  38    -287.461   316.723   -29.262   -15.307   -24.607   388.467
  39      -8.064   -45.443    53.507     0.633    27.991    22.873
  40      -8.069   -46.189    54.257    -0.516    27.952   -22.319
  41      -8.002   -45.438    53.439    -0.320    27.713   -22.206
  42      -7.901   -45.006    52.906     0.819    27.733    23.166
```

At Br25, atom 31 of the table, the tensor's principal values are -281.72, -315.17 and 596.90 V/Å². As 1 V/Å² is 10²⁰ V/m², Vzz = 59.690×10²¹ V/m², and η = |-28.172 − (-31.517)|/59.690 = 0.06. Its coupling is C_Q = eQVzz/h = 0.02418 × (308.7) × (59.690) = 445.544 MHz.

| Site | Atoms | Vzz (10²¹ V/m²) | η |
| --- | --- | --- | --- |
| Ge1 | 1 | -1.518 ± 0.103 | 0.73 ± 0.06 |
| Ge2 | 1 | -1.500 ± 0.104 | 0.72 ± 0.05 |
| Ge3 | 1 | -0.350 ± 0.006 | 0.77 ± 0.02 |
| Ge4 | 1 | -1.527 ± 0.110 | 0.71 ± 0.08 |
| Ge5 | 1 | -1.491 ± 0.104 | 0.77 ± 0.07 |
| Ge6 | 1 | -0.283 ± 0.001 | 0.92 ± 0.05 |
| Br1 | 1 | -4.276 ± 0.370 | 0.17 ± 0.06 |
| Br2 | 1 | +5.219 ± 0.537 | 0.79 ± 0.06 |
| Br3 | 1 | +5.218 ± 0.536 | 0.79 ± 0.06 |
| Br4 | 1 | -4.248 ± 0.375 | 0.19 ± 0.06 |
| Br5 | 1 | +59.559 ± 1.823 | 0.05 ± <0.01 |
| Br6 | 1 | +54.499 ± 1.621 | 0.12 ± 0.01 |
| Br7 | 1 | +57.400 ± 1.675 | 0.03 ± <0.01 |
| Br8 | 1 | +57.528 ± 1.678 | 0.02 ± <0.01 |
| Br9 | 1 | +59.546 ± 1.823 | 0.06 ± <0.01 |
| Br10 | 1 | +54.625 ± 1.623 | 0.13 ± <0.01 |
| Br11 | 1 | +58.173 ± 1.646 | 0.04 ± <0.01 |
| Br12 | 1 | +58.189 ± 1.652 | 0.03 ± <0.01 |
| Br13 | 1 | +57.948 ± 1.714 | 0.04 ± <0.01 |
| Br14 | 1 | +57.826 ± 1.760 | 0.04 ± <0.01 |
| Br15 | 1 | +58.635 ± 1.685 | 0.04 ± <0.01 |
| Br16 | 1 | +58.655 ± 1.684 | 0.04 ± <0.01 |
| Br17 | 1 | -4.298 ± 0.382 | 0.14 ± 0.05 |
| Br18 | 1 | -4.182 ± 0.376 | 0.23 ± 0.07 |
| Br19 | 1 | +5.190 ± 0.540 | 0.78 ± 0.06 |
| Br20 | 1 | +5.213 ± 0.544 | 0.78 ± 0.06 |
| Br21 | 1 | +59.528 ± 1.830 | 0.05 ± <0.01 |
| Br22 | 1 | +54.467 ± 1.626 | 0.12 ± 0.01 |
| Br23 | 1 | +57.486 ± 1.690 | 0.02 ± <0.01 |
| Br24 | 1 | +57.384 ± 1.683 | 0.03 ± <0.01 |
| Br25 | 1 | +59.690 ± 1.828 | 0.06 ± <0.01 |
| Br26 | 1 | +54.698 ± 1.630 | 0.13 ± <0.01 |
| Br27 | 1 | +58.157 ± 1.660 | 0.05 ± <0.01 |
| Br28 | 1 | +58.141 ± 1.661 | 0.04 ± <0.01 |
| Br29 | 1 | +57.999 ± 1.711 | 0.04 ± <0.01 |
| Br30 | 1 | +57.852 ± 1.763 | 0.04 ± <0.01 |
| Br31 | 1 | +58.529 ± 1.688 | 0.04 ± <0.01 |
| Br32 | 1 | +58.670 ± 1.692 | 0.04 ± <0.01 |
| Ba1 | 1 | +6.294 ± 0.550 | 0.51 ± 0.01 |
| Ba2 | 1 | +6.324 ± 0.559 | 0.51 ± 0.01 |
| Ba3 | 1 | +6.249 ± 0.546 | 0.51 ± 0.01 |
| Ba4 | 1 | +6.244 ± 0.548 | 0.51 ± 0.01 |

| Site | Nucleus | C_Q (MHz) | Lines with no applied or hyperfine field (MHz) |
| --- | --- | --- | --- |
| Ge1 | ⁷³Ge | +7.19 ± 0.49 | 0.88, 0.62, 0.80, 1.15 |
| Ge2 | ⁷³Ge | +7.11 ± 0.49 | 0.86, 0.61, 0.80, 1.13 |
| Ge3 | ⁷³Ge | +1.66 ± 0.03 | 0.21, 0.15, 0.18, 0.26 |
| Ge4 | ⁷³Ge | +7.24 ± 0.52 | 0.87, 0.61, 0.81, 1.16 |
| Ge5 | ⁷³Ge | +7.06 ± 0.49 | 0.89, 0.62, 0.78, 1.12 |
| Ge6 | ⁷³Ge | +1.34 ± <0.01 | 0.19, 0.13, 0.14, 0.21 |
| Br1 | ⁷⁹Br | -31.9 ± 2.8 | 16.0 |
| Br2 | ⁷⁹Br | +39.0 ± 4.0 | 21.4 |
| Br3 | ⁷⁹Br | +38.9 ± 4.0 | 21.4 |
| Br4 | ⁷⁹Br | -31.7 ± 2.8 | 15.9 |
| Br5 | ⁷⁹Br | +444.6 ± 13.6 | 222.4 |
| Br6 | ⁷⁹Br | +406.8 ± 12.1 | 203.9 |
| Br7 | ⁷⁹Br | +428.5 ± 12.5 | 214.3 |
| Br8 | ⁷⁹Br | +429.4 ± 12.5 | 214.7 |
| Br9 | ⁷⁹Br | +444.5 ± 13.6 | 222.4 |
| Br10 | ⁷⁹Br | +407.7 ± 12.1 | 204.4 |
| Br11 | ⁷⁹Br | +434.2 ± 12.3 | 217.2 |
| Br12 | ⁷⁹Br | +434.3 ± 12.3 | 217.2 |
| Br13 | ⁷⁹Br | +432.5 ± 12.8 | 216.3 |
| Br14 | ⁷⁹Br | +431.6 ± 13.1 | 215.9 |
| Br15 | ⁷⁹Br | +437.7 ± 12.6 | 218.9 |
| Br16 | ⁷⁹Br | +437.8 ± 12.6 | 219.0 |
| Br17 | ⁷⁹Br | -32.1 ± 2.9 | 16.1 |
| Br18 | ⁷⁹Br | -31.2 ± 2.8 | 15.7 |
| Br19 | ⁷⁹Br | +38.7 ± 4.0 | 21.3 |
| Br20 | ⁷⁹Br | +38.9 ± 4.1 | 21.3 |
| Br21 | ⁷⁹Br | +444.3 ± 13.7 | 222.3 |
| Br22 | ⁷⁹Br | +406.6 ± 12.1 | 203.8 |
| Br23 | ⁷⁹Br | +429.1 ± 12.6 | 214.6 |
| Br24 | ⁷⁹Br | +428.3 ± 12.6 | 214.2 |
| Br25 | ⁷⁹Br | +445.5 ± 13.6 | 222.9 |
| Br26 | ⁷⁹Br | +408.3 ± 12.2 | 204.7 |
| Br27 | ⁷⁹Br | +434.1 ± 12.4 | 217.1 |
| Br28 | ⁷⁹Br | +434.0 ± 12.4 | 217.0 |
| Br29 | ⁷⁹Br | +432.9 ± 12.8 | 216.5 |
| Br30 | ⁷⁹Br | +431.8 ± 13.2 | 216.0 |
| Br31 | ⁷⁹Br | +436.9 ± 12.6 | 218.5 |
| Br32 | ⁷⁹Br | +437.9 ± 12.6 | 219.0 |
| Ba1 | ¹³⁷Ba | +35.9 ± 3.1 | 18.7 |
| Ba2 | ¹³⁷Ba | +36.1 ± 3.2 | 18.8 |
| Ba3 | ¹³⁷Ba | +35.7 ± 3.1 | 18.6 |
| Ba4 | ¹³⁷Ba | +35.6 ± 3.1 | 18.6 |

### GeBr4, a competing phase

Within 0.02 Å its space group is Pa-3, and its cell of 40 atoms has these vectors in Å, which fix x, y and z: a₁ = (11.1052, 0.0000, 0.0000); a₂ = (0.0000, 11.1052, 0.0000); a₃ = (0.0000, 0.0000, 11.1052). Each atom's number in VASP's tables for this cell (a supercell has its own), its site and its fractional coordinates are:

(This output is printed above, under “NMR shieldings of Ba2Ge3Br16, polymorph S1”.)

(This table is printed above, under “NMR shieldings of Ba2Ge3Br16, polymorph S1”.)

The main run is in r²SCAN, on a 2×2×2 mesh of k-points. Its settings, its last cycles and its gradients are:

```
ENCUT = 600
LASPH = True
EDIFF = 8e-06
ISMEAR = 0
SIGMA = 0.03
METAGGA = R2SCAN
LEFG = True

       N       E                     dE             d eps       ncg     rms          rms(c)
DAV:   6    -0.563195331602E+03    0.35186E-04   -0.22103E-04  2248   0.802E-02    0.292E-02
DAV:   7    -0.563195296913E+03    0.34689E-04   -0.27320E-05  1444   0.219E-02    0.116E-02
DAV:   8    -0.563195300092E+03   -0.31796E-05   -0.41037E-06   864   0.127E-02
   1 F= -.56319530E+03 E0= -.56319530E+03  d E =-.144463E-15

Electric field gradients (V/A^2)
---------------------------------------------------------------------
 ion       V_xx      V_yy      V_zz      V_xy      V_xz      V_yz
---------------------------------------------------------------------
   1      -0.000    -0.000     0.000     1.049    -1.049     1.049
   2      -0.000    -0.000     0.000     1.049    -1.049     1.049
   3      -0.000     0.000    -0.000    -1.049     1.049     1.049
   4       0.000    -0.000    -0.000     1.049     1.049    -1.049
   5       0.000    -0.000     0.000    -1.049     1.049     1.049
   6       0.000    -0.000    -0.000     1.049     1.049    -1.049
   7       0.000    -0.000     0.000    -1.049    -1.049    -1.049
   8      -0.000    -0.000     0.000    -1.049    -1.049    -1.049
   9      24.791    13.365   -38.155  -308.203  -282.266   272.722
  10      13.365   -38.155    24.791  -272.722  -308.203   282.266
  11      13.365   -38.155    24.791   272.722  -308.203  -282.266
  12      13.365   -38.155    24.791   272.722  -308.203  -282.266
  13     -38.155    24.791    13.365   282.266   272.722   308.203
  14      24.791    13.365   -38.155  -308.203   282.266  -272.722
  15      24.791    13.365   -38.155  -308.203  -282.266   272.722
  16      13.365   -38.155    24.791   272.722   308.203   282.266
  17       0.000     0.000    -0.000   289.748  -289.748  -289.748
  18     -38.155    24.791    13.365  -282.266  -272.722   308.203
  19     -38.155    24.791    13.365  -282.266   272.722  -308.203
  20     -38.155    24.791    13.365   282.266  -272.722  -308.203
  21       0.000    -0.000    -0.000   289.748   289.748   289.748
  22     -38.155    24.791    13.365  -282.266  -272.722   308.203
  23      -0.000    -0.000     0.000   289.748   289.748   289.748
  24     -38.155    24.791    13.365   282.266   272.722   308.203
  25      24.791    13.365   -38.155   308.203   282.266   272.722
  26     -38.155    24.791    13.365   282.266  -272.722  -308.203
  27      -0.000    -0.000     0.000  -289.748  -289.748   289.748
  28      24.791    13.365   -38.155   308.203  -282.266  -272.722
  29      -0.000    -0.000    -0.000  -289.748   289.748  -289.748
  30      13.365   -38.155    24.791  -272.722   308.203  -282.266
  31      13.365   -38.155    24.791  -272.722   308.203  -282.266
  32      -0.000     0.000    -0.000   289.748  -289.748  -289.748
  33      24.791    13.365   -38.155  -308.203   282.266  -272.722
  34      13.365   -38.155    24.791   272.722   308.203   282.266
  35      13.365   -38.155    24.791  -272.722  -308.203   282.266
  36     -38.155    24.791    13.365  -282.266   272.722  -308.203
  37      -0.000     0.000     0.000  -289.748   289.748  -289.748
  38       0.000    -0.000     0.000  -289.748  -289.748   289.748
  39      24.791    13.365   -38.155   308.203  -282.266  -272.722
  40      24.791    13.365   -38.155   308.203   282.266   272.722
```

For an error bar it is repeated in LAK, on a 2×2×2 mesh of k-points. Its settings, its last cycles and its gradients are:

```
ENCUT = 600
LASPH = True
EDIFF = 8e-06
ISMEAR = 0
SIGMA = 0.03
METAGGA = LAK
LEFG = True

       N       E                     dE             d eps       ncg     rms          rms(c)
DAV:   8     0.631528720203E+03    0.47239E-04   -0.19198E-05  1264   0.249E-02    0.174E-02
DAV:   9     0.631528681471E+03   -0.38732E-04   -0.12412E-05   992   0.151E-02    0.225E-02
DAV:  10     0.631528680854E+03   -0.61690E-06   -0.35760E-06   864   0.142E-02
   1 F= 0.63152868E+03 E0= 0.63152868E+03  d E =-.809900E-12

Electric field gradients (V/A^2)
---------------------------------------------------------------------
 ion       V_xx      V_yy      V_zz      V_xy      V_xz      V_yz
---------------------------------------------------------------------
   1      -0.000    -0.000    -0.000     1.076    -1.076     1.076
   2      -0.000    -0.000    -0.000     1.076    -1.076     1.076
   3      -0.000     0.000    -0.000    -1.076     1.076     1.076
   4      -0.000    -0.000    -0.000     1.076     1.076    -1.076
   5      -0.000    -0.000     0.000    -1.076     1.076     1.076
   6      -0.000    -0.000    -0.000     1.076     1.076    -1.076
   7      -0.000    -0.000    -0.000    -1.076    -1.076    -1.076
   8      -0.000    -0.000     0.000    -1.076    -1.076    -1.076
   9      23.973    13.433   -37.406  -298.766  -274.691   265.015
  10      13.433   -37.406    23.973  -265.015  -298.766   274.691
  11      13.433   -37.406    23.973   265.015  -298.766  -274.691
  12      13.433   -37.406    23.973   265.015  -298.766  -274.691
  13     -37.406    23.973    13.433   274.691   265.015   298.766
  14      23.973    13.433   -37.406  -298.766   274.691  -265.015
  15      23.973    13.433   -37.406  -298.766  -274.691   265.015
  16      13.433   -37.406    23.973   265.015   298.766   274.691
  17       0.000     0.000    -0.000   280.944  -280.944  -280.944
  18     -37.406    23.973    13.433  -274.691  -265.015   298.766
  19     -37.406    23.973    13.433  -274.691   265.015  -298.766
  20     -37.406    23.973    13.433   274.691  -265.015  -298.766
  21       0.000     0.000     0.000   280.944   280.944   280.944
  22     -37.406    23.973    13.433  -274.691  -265.015   298.766
  23       0.000     0.000     0.000   280.944   280.944   280.944
  24     -37.406    23.973    13.433   274.691   265.015   298.766
  25      23.973    13.433   -37.406   298.766   274.691   265.015
  26     -37.406    23.973    13.433   274.691  -265.015  -298.766
  27       0.000     0.000     0.000  -280.944  -280.944   280.944
  28      23.973    13.433   -37.406   298.766  -274.691  -265.015
  29       0.000     0.000     0.000  -280.944   280.944  -280.944
  30      13.433   -37.406    23.973  -265.015   298.766  -274.691
  31      13.433   -37.406    23.973  -265.015   298.766  -274.691
  32       0.000     0.000    -0.000   280.944  -280.944  -280.944
  33      23.973    13.433   -37.406  -298.766   274.691  -265.015
  34      13.433   -37.406    23.973   265.015   298.766   274.691
  35      13.433   -37.406    23.973  -265.015  -298.766   274.691
  36     -37.406    23.973    13.433  -274.691   265.015  -298.766
  37      -0.000     0.000     0.000  -280.944   280.944  -280.944
  38       0.000    -0.000     0.000  -280.944  -280.944   280.944
  39      23.973    13.433   -37.406   298.766  -274.691  -265.015
  40      23.973    13.433   -37.406   298.766   274.691   265.015
```

At Br2, atom 17 of the table, the tensor's principal values are -289.75, -289.75 and 579.50 V/Å². As 1 V/Å² is 10²⁰ V/m², Vzz = 57.950×10²¹ V/m², and η = |-28.975 − (-28.975)|/57.950 = 0.00. Its coupling is C_Q = eQVzz/h = 0.02418 × (308.7) × (57.950) = 432.555 MHz.

| Site | Atoms | Vzz (10²¹ V/m²) | η |
| --- | --- | --- | --- |
| Ge1 | 8 | -0.210 ± 0.005 | 0.00 ± <0.01 |
| Br1 | 24 | +57.753 ± 1.656 | 0.01 ± <0.01 |
| Br2 | 8 | +57.950 ± 1.761 | 0.00 ± <0.01 |

| Site | Nucleus | C_Q (MHz) | Lines with no applied or hyperfine field (MHz) |
| --- | --- | --- | --- |
| Ge1 | ⁷³Ge | +0.994 ± 0.026 | 0.041, 0.083, 0.124, 0.166 |
| Br1 | ⁷⁹Br | +431.1 ± 12.4 | 215.5 |
| Br2 | ⁷⁹Br | +432.6 ± 13.1 | 216.3 |

### BaBr2, a competing phase

Within 0.02 Å its space group is Pnma, and its cell of 12 atoms has these vectors in Å, which fix x, y and z: a₁ = (0.0000, -4.9362, 0.0000); a₂ = (-8.2425, 0.0000, 0.0000); a₃ = (0.0000, 0.0000, -9.9258). Each atom's number in VASP's tables for this cell (a supercell has its own), its site and its fractional coordinates are:

(This output is printed above, under “NMR shieldings of Ba2Ge3Br16, polymorph S1”.)

(This table is printed above, under “NMR shieldings of Ba2Ge3Br16, polymorph S1”.)

The main run is in r²SCAN, on a 5×3×3 mesh of k-points. Its settings, its last cycles and its gradients are:

```
ENCUT = 600
LASPH = True
EDIFF = 2.4e-06
ISMEAR = 0
SIGMA = 0.03
METAGGA = R2SCAN
LEFG = True

       N       E                     dE             d eps       ncg     rms          rms(c)
DAV:   6    -0.247709849888E+03   -0.28250E-04   -0.19506E-04  1976   0.502E-02    0.171E-02
DAV:   7    -0.247709862847E+03   -0.12959E-04   -0.34323E-05  1752   0.335E-02    0.131E-02
DAV:   8    -0.247709862578E+03    0.26894E-06   -0.21963E-06  1152   0.903E-03
   1 F= -.24770986E+03 E0= -.24770986E+03  d E =-.540546E-12

Electric field gradients (V/A^2)
---------------------------------------------------------------------
 ion       V_xx      V_yy      V_zz      V_xy      V_xz      V_yz
---------------------------------------------------------------------
   1      -1.229    23.561   -22.332    -0.000    27.148     0.000
   2      -1.229    23.561   -22.332     0.000    27.148    -0.000
   3      -1.229    23.561   -22.332    -0.000   -27.148    -0.000
   4      -1.229    23.561   -22.332     0.000   -27.148    -0.000
   5      -9.044   -25.701    34.745    -0.000    29.051     0.000
   6      -9.044   -25.701    34.745     0.000    29.051    -0.000
   7      -9.044   -25.701    34.745     0.000   -29.051     0.000
   8      -9.044   -25.701    34.745    -0.000   -29.051    -0.000
   9      19.172     4.535   -23.707     0.000   -40.243     0.000
  10      19.172     4.535   -23.707    -0.000   -40.243     0.000
  11      19.172     4.535   -23.707     0.000    40.243     0.000
  12      19.172     4.535   -23.707    -0.000    40.243    -0.000
```

For an error bar it is repeated in LAK, on a 5×3×3 mesh of k-points. Its settings, its last cycles and its gradients are:

```
ENCUT = 600
LASPH = True
EDIFF = 2.4e-06
ISMEAR = 0
SIGMA = 0.03
METAGGA = LAK
LEFG = True

       N       E                     dE             d eps       ncg     rms          rms(c)
DAV:   8     0.252319527864E+03    0.27699E-04   -0.63796E-05  2080   0.388E-02    0.147E-02
DAV:   9     0.252319533792E+03    0.59282E-05   -0.13499E-05  1576   0.145E-02    0.815E-03
DAV:  10     0.252319535538E+03    0.17461E-05   -0.10442E-06  1152   0.130E-02
   1 F= 0.25231954E+03 E0= 0.25231954E+03  d E =-.588399E-23

Electric field gradients (V/A^2)
---------------------------------------------------------------------
 ion       V_xx      V_yy      V_zz      V_xy      V_xz      V_yz
---------------------------------------------------------------------
   1      -2.258    22.320   -20.062    -0.000    26.903     0.000
   2      -2.258    22.320   -20.062     0.000    26.903    -0.000
   3      -2.258    22.320   -20.062    -0.000   -26.903    -0.000
   4      -2.258    22.320   -20.062     0.000   -26.903    -0.000
   5      -8.292   -24.303    32.595    -0.000    27.763     0.000
   6      -8.292   -24.303    32.595     0.000    27.763    -0.000
   7      -8.292   -24.303    32.595     0.000   -27.763     0.000
   8      -8.292   -24.303    32.595    -0.000   -27.763    -0.000
   9      20.937     5.344   -26.280     0.000   -45.133     0.000
  10      20.937     5.344   -26.280    -0.000   -45.133     0.000
  11      20.937     5.344   -26.280     0.000    45.133     0.000
  12      20.937     5.344   -26.280    -0.000    45.133    -0.000
```

At Br2, atom 5 of the table, the tensor's principal values are -23.53, -25.70 and 49.23 V/Å². As 1 V/Å² is 10²⁰ V/m², Vzz = 4.923×10²¹ V/m², and η = |-2.353 − (-2.570)|/4.923 = 0.04. Its coupling is C_Q = eQVzz/h = 0.02418 × (308.7) × (4.923) = 36.745 MHz.

| Site | Atoms | Vzz (10²¹ V/m²) | η |
| --- | --- | --- | --- |
| Br1 | 4 | -4.091 ± 0.141 | 0.15 ± 0.02 |
| Br2 | 4 | +4.923 ± 0.260 | 0.04 ± <0.01 |
| Ba1 | 4 | -4.787 ± 0.574 | 0.81 ± 0.01 |

| Site | Nucleus | C_Q (MHz) | Lines with no applied or hyperfine field (MHz) |
| --- | --- | --- | --- |
| Br1 | ⁷⁹Br | -30.5 ± 1.1 | 15.3 |
| Br2 | ⁷⁹Br | +36.7 ± 1.9 | 18.4 |
| Ba1 | ¹³⁷Ba | -27.31 ± 3.28 | 15.08 |

### Mössbauer parameters from our DFT code

A Mössbauer spectrum senses three things at a nucleus. The electrons' density there moves the centre of the lines, which is the isomer shift. An electric field gradient splits them through the nucleus's quadrupole moment, and a magnetic field splits them through its magnetic moment.

The VASP runs don't give the electrons' total density at a nucleus, so a second plane-wave program, our DFT code, was given the same cell and atomic positions for S1 and GeBr4. It was set to use r²SCAN and HSE06, a cutoff of 500 eV, Gaussian smearing and no spin–orbit coupling, with the atoms held still. Its PAW datasets are its own defaults, not VASP's. It was given no Hubbard U.

Our DFT code returns values at every nucleus. Those at Ge, which this study treats as a Mössbauer element, are listed below, rounded and with the atoms numbered as in VASP's tables. The column 'density' is the electrons' density at the nucleus in e/Å³. The last six columns are the Cartesian components of the electric field gradient in 10²¹ V/m².

```
S1, r²SCAN, 2×2×1 k-points, smearing of 0.03 eV
warnings on these values: gradients_without_spin_orbit
atom site       density       xx       yy       zz       xy       xz       yz
   1 Ge1     210052.696   -0.047    0.175   -0.129    0.141    1.504   -0.070
   2 Ge2     210052.561   -0.300    0.176    0.124   -0.015    1.469    0.104
   3 Ge3     210050.805   -0.282   -0.081    0.363    0.182    0.020   -0.038
   4 Ge4     210052.722   -0.085    0.200   -0.115   -0.174    1.501    0.057
   5 Ge5     210052.636   -0.296    0.142    0.154    0.307    1.451   -0.005
   6 Ge6     210050.825   -0.218   -0.106    0.324    0.147    0.000   -0.013

S1, HSE06, 2×2×1 k-points, smearing of 0.03 eV
warnings on these values: gradients_without_spin_orbit
atom site       density       xx       yy       zz       xy       xz       yz
   1 Ge1     209985.524   -0.011    0.201   -0.190    0.147    1.642   -0.099
   2 Ge2     209985.424   -0.276    0.171    0.105   -0.021    1.601    0.137
   3 Ge3     209983.993   -0.275   -0.110    0.385    0.178    0.027   -0.039
   4 Ge4     209985.547   -0.053    0.229   -0.175   -0.178    1.639    0.085
   5 Ge5     209985.487   -0.267    0.135    0.131    0.309    1.588   -0.024
   6 Ge6     209984.007   -0.207   -0.134    0.341    0.143    0.008   -0.016
```

```
GeBr4, r²SCAN, 2×2×2 k-points, smearing of 0.03 eV
warnings on these values: none
atom site       density       xx       yy       zz       xy       xz       yz
   1 Ge1     210050.985    0.000    0.000    0.000    0.106   -0.106    0.106
   2 Ge1     210050.985    0.000    0.000    0.000    0.106   -0.106    0.106
   3 Ge1     210050.985    0.000    0.000    0.000   -0.106    0.106    0.106
   4 Ge1     210050.985    0.000    0.000    0.000    0.106    0.106   -0.106
   5 Ge1     210050.985    0.000    0.000    0.000   -0.106    0.106    0.106
   6 Ge1     210050.985    0.000    0.000    0.000    0.106    0.106   -0.106
   7 Ge1     210050.985    0.000    0.000    0.000   -0.106   -0.106   -0.106
   8 Ge1     210050.985    0.000    0.000    0.000   -0.106   -0.106   -0.106

GeBr4, HSE06, 2×2×2 k-points, smearing of 0.03 eV
warnings on these values: none
atom site       density       xx       yy       zz       xy       xz       yz
   1 Ge1     209984.131    0.000    0.000    0.000    0.107   -0.107    0.107
   2 Ge1     209984.131    0.000    0.000    0.000    0.107   -0.107    0.107
   3 Ge1     209984.131    0.000    0.000    0.000   -0.107    0.107    0.107
   4 Ge1     209984.131    0.000    0.000    0.000    0.107    0.107   -0.107
   5 Ge1     209984.131    0.000    0.000    0.000   -0.107    0.107    0.107
   6 Ge1     209984.131    0.000    0.000    0.000    0.107    0.107   -0.107
   7 Ge1     209984.131    0.000    0.000    0.000   -0.107   -0.107   -0.107
   8 Ge1     209984.131    0.000    0.000    0.000   -0.107   -0.107   -0.107
```

The warning gradients_without_spin_orbit means that spin–orbit coupling, which was left out, can change the field gradients at and near heavy atoms.

Where a site has several atoms, its value is their mean. Where r²SCAN gives a and HSE06 gives b, the result is (a + b)/2 ± |a − b|/2. That ± shows how much the choice of functional matters. It leaves out any error that both runs share, such as from the structure or from the atoms' vibrations.

The isomer shift between two sites of one isotope is δ = α Δρ, where Δρ is the difference between the electrons' densities at their nuclei. The factor α depends on how the nucleus's size changes when it is excited, and can have either sign. These runs don't give α, so no shift is stated in mm/s, and whether a spectrometer would resolve two sites is left open. The ratios between one element's differences in density are still those between its differences in isomer shift. A measured line also moves with the atoms' vibrations (the second-order Doppler shift), which isn't included.

Nearly all of the density at a nucleus comes from the innermost shells, which bonding hardly changes, and its total depends on the functional. So a difference is only taken within one functional, from a calculated site that serves as the element's zero. The zero for Ge is Ge1 of GeBr4. There r²SCAN's total minus HSE06's is 210050.985 − 209984.131 = +66.854 e/Å³.

| Phase | Site | Atoms | r²SCAN | HSE06 | Density difference Δρ (e/Å³) |
| --- | --- | --- | --- | --- | --- |
| S1 | Ge1 | 1 | 210052.696 − 210050.985 = +1.711 | 209985.524 − 209984.131 = +1.393 | +1.55 ± 0.16 |
| S1 | Ge2 | 1 | 210052.561 − 210050.985 = +1.576 | 209985.424 − 209984.131 = +1.293 | +1.43 ± 0.14 |
| S1 | Ge3 | 1 | 210050.805 − 210050.985 = -0.180 | 209983.993 − 209984.131 = -0.138 | -0.16 ± 0.02 |
| S1 | Ge4 | 1 | 210052.722 − 210050.985 = +1.737 | 209985.547 − 209984.131 = +1.416 | +1.58 ± 0.16 |
| S1 | Ge5 | 1 | 210052.636 − 210050.985 = +1.651 | 209985.487 − 209984.131 = +1.356 | +1.50 ± 0.15 |
| S1 | Ge6 | 1 | 210050.825 − 210050.985 = -0.160 | 209984.007 − 209984.131 = -0.124 | -0.14 ± 0.02 |
| GeBr4 | Ge1 | 8 | 210050.985 − 210050.985 = +0.000 | 209984.131 − 209984.131 = +0.000 | 0 (by definition) |

Among the sites of Ge in S1, Ge3 and Ge4 lie farthest apart in density, and so in isomer shift. Their difference is 210050.805 − 210052.722 = -1.917 e/Å³ in r²SCAN and 209983.993 − 209985.547 = -1.554 e/Å³ in HSE06, or -1.74 ± 0.18 e/Å³. Between S1 and a competing phase, the two sites of Ge in the table that an isomer shift would separate least are Ge6 of S1 and Ge1 of GeBr4. Their difference is 210050.825 − 210050.985 = -0.160 e/Å³ in r²SCAN and 209984.007 − 209984.131 = -0.124 e/Å³ in HSE06, or -0.14 ± 0.02 e/Å³.

The field gradient sets the quadrupole splitting, and our DFT code's is a second program's value to set beside VASP's. Each atom's tensor above is diagonalised by itself, and the site's eigenvalues are named so that |Vzz| ≥ |Vyy| ≥ |Vxx|. The asymmetry is η = (Vxx − Vyy)/Vzz. The eigenvalues are in 10²¹ V/m².

| Phase | Site | Functional | Vxx | Vyy | Vzz | η |
| --- | --- | --- | --- | --- | --- | --- |
| S1 | Ge1 | r²SCAN | +0.185 | +1.419 | -1.605 | (0.185 − 1.419)/(-1.605) = 0.769 |
| S1 | Ge1 | HSE06 | +0.215 | +1.545 | -1.760 | (0.215 − 1.545)/(-1.760) = 0.756 |
| S1 | Ge2 | r²SCAN | +0.176 | +1.400 | -1.576 | (0.176 − 1.400)/(-1.576) = 0.777 |
| S1 | Ge2 | HSE06 | +0.171 | +1.533 | -1.704 | (0.171 − 1.533)/(-1.704) = 0.799 |
| S1 | Ge3 | r²SCAN | +0.025 | +0.366 | -0.391 | (0.025 − 0.366)/(-0.391) = 0.872 |
| S1 | Ge3 | HSE06 | +0.003 | +0.388 | -0.391 | (0.003 − 0.388)/(-0.391) = 0.985 |
| S1 | Ge4 | r²SCAN | +0.209 | +1.407 | -1.616 | (0.209 − 1.407)/(-1.616) = 0.741 |
| S1 | Ge4 | HSE06 | +0.242 | +1.530 | -1.771 | (0.242 − 1.530)/(-1.771) = 0.727 |
| S1 | Ge5 | r²SCAN | +0.145 | +1.428 | -1.572 | (0.145 − 1.428)/(-1.572) = 0.816 |
| S1 | Ge5 | HSE06 | +0.144 | +1.557 | -1.702 | (0.144 − 1.557)/(-1.702) = 0.830 |
| S1 | Ge6 | r²SCAN | -0.005 | -0.319 | +0.324 | (-0.005 − (-0.319))/0.324 = 0.969 |
| S1 | Ge6 | HSE06 | -0.023 | -0.318 | +0.342 | (-0.023 − (-0.318))/0.342 = 0.863 |
| GeBr4 | Ge1 | r²SCAN | +0.106 | +0.106 | -0.212 | (0.106 − 0.106)/(-0.212) = 0.000 |
| GeBr4 | Ge1 | HSE06 | +0.107 | +0.107 | -0.214 | (0.107 − 0.107)/(-0.214) = 0.000 |

Taken together, the runs give these gradients.

| Phase | Site | Atoms | Vzz (10²¹ V/m²) | η |
| --- | --- | --- | --- | --- |
| S1 | Ge1 | 1 | -1.68 ± 0.08 | 0.76 ± 0.01 |
| S1 | Ge2 | 1 | -1.64 ± 0.06 | 0.79 ± 0.01 |
| S1 | Ge3 | 1 | -0.39 ± <0.01 | 0.93 ± 0.06 |
| S1 | Ge4 | 1 | -1.69 ± 0.08 | 0.73 ± 0.01 |
| S1 | Ge5 | 1 | -1.64 ± 0.06 | 0.82 ± 0.01 |
| S1 | Ge6 | 1 | +0.33 ± 0.01 | 0.92 ± 0.05 |
| GeBr4 | Ge1 | 8 | -0.21 ± <0.01 | 0.00 ± <0.01 |

The DFT code runs printed above had no spin, so they give no magnetic field at a nucleus.

### Pictures

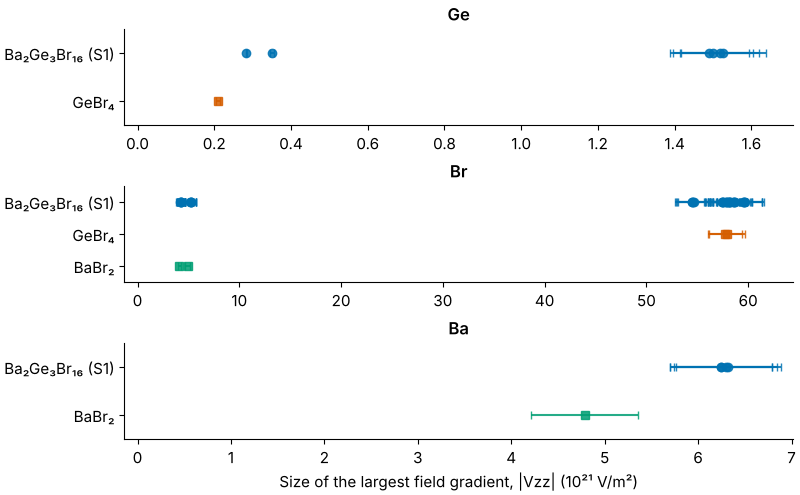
The size of the largest principal field gradient, |Vzz|, at each site of Ba2Ge3Br16 (S1), as circles, and of its competing phases, as squares, in VASP's r²SCAN. A bar is the change to LAK. Each element has its own scale.

Each is the whole time from the start to the converged result. Like runs can differ several times over from one machine to another.

```
Our DFT code, r²SCAN, densities at the nuclei, Ba2Ge3Br16 (S1), 42 atoms, 500 eV, 2×2×1 k-points: 0.63 min on 16 virtual CPU cores (Intel(R) Xeon(R) Processor @ 2.50GHz)
Our DFT code, HSE06, densities at the nuclei, Ba2Ge3Br16 (S1), 42 atoms, 500 eV, 2×2×1 k-points: 2.9 min on 16 virtual CPU cores (Intel(R) Xeon(R) Processor)
Our DFT code, r²SCAN, densities at the nuclei, GeBr4, 40 atoms, 500 eV, 2×2×2 k-points: 0.30 min on 16 virtual CPU cores (Intel(R) Xeon(R) Processor @ 2.50GHz)
Our DFT code, HSE06, densities at the nuclei, GeBr4, 40 atoms, 500 eV, 2×2×2 k-points: 8.6 min on 16 virtual CPU cores (Intel(R) Xeon(R) Processor @ 2.50GHz)
```

Further known sources of error: the PAW files or their frozen cores.

## Core-level photoemission of Ba2Ge3Br16, polymorph S1

A core electron's binding energy is the cost of taking it out, and has two parts. The first is the depth of its level in the ground state, which follows the electrostatic potential at the atom. The second is the energy that the other electrons gain as they screen the hole. The second's change between crystals can outweigh the first's, so both are calculated. What the hole adds to the depth is E(hole) − E(ground) + the level in that supercell + the images' correction, or in a metal less the Fermi level in place of that correction. Softer PAW files move the zero of all levels, so a supercell's level differs from that in the crystal's own cell.

The depths come from the crystal's own cell, in r²SCAN at a cutoff of 500 eV, on the structure that r²SCAN+rVV10 relaxed. They are repeated in LAK, a meta-GGA of another design, for an error bar. A level includes exchange and correlation, and feels the potential over its own shell, so its shifts differ from shell to shell, and from those of the electrostatic potential at the core. The holes are made one at a time in supercells, in the same functional at 450 eV with the atoms held, and with softer PAW files for the atoms that only screen. They are made on sites that are picked to differ in depth and in neighbours, and each other site takes the screening of the one that is most like it in both.

Every energy with a hole holds a constant of that atom's PAW file, so the sums below aren't binding energies, and only their differences between crystals or sites have meaning. Each crystal's energies are counted from its own valence top, or from its Fermi level if it has no gap. A spectrometer counts from the Fermi level, whose place in a gap depends on the sample, so a measurement would shift all of one insulator's lines together, and their spacings are the safer test. Spin–orbit partners, multiplets and satellites aren't calculated.

Polymorph S1 has the space group P1 and 42 atoms in its cell.

For reference, GeBr4 and BaBr2 are relaxed in the same way and put through the same calculation. They made up the lowest mixture of competing phases at 0 K in the learned potential of the structure search. DFT may favour another mixture, so a sample that split could hold other phases, with other spectra.

### Ba2Ge3Br16, polymorph S1

Within 0.02 Å its space group is P1, and its cell of 42 atoms has these vectors in Å, which fix x, y and z: a₁ = (8.2327, -0.0019, -0.0294); a₂ = (0.0013, 8.3041, 0.0025); a₃ = (3.5492, 2.0350, 21.8883). Each atom's number in VASP's tables for this cell (a supercell has its own), its site and its fractional coordinates are:

(This output is printed above, under “Field gradients at the nuclei of Ba2Ge3Br16, polymorph S1”.)

(This table is printed above, under “NMR shieldings of Ba2Ge3Br16, polymorph S1”.)

The ground state in r²SCAN, on a 3×3×1 mesh, where the highest filled level is at -0.6498 and the lowest empty one at 2.0279 eV. Its core levels, by atom, are:

```
       N       E                     dE             d eps       ncg     rms          rms(c)
DAV:  10    -0.668669848415E+03   -0.27552E-06   -0.88945E-06  1432   0.148E-02
   1 F= -.66866985E+03 E0= -.66866985E+03  d E =-.107500E-24

the core state eigenenergies are
   1-  1s -11025.3866  2s  -1390.6840  2p  -1218.9566  3s   -174.2727  3p   -120.6125
       3d    -32.1786
   2-  1s -11025.4327  2s  -1390.7269  2p  -1219.0000  3s   -174.3081  3p   -120.6476
       3d    -32.2118
   3-  1s -11025.4620  2s  -1390.7528  2p  -1219.0260  3s   -174.3403  3p   -120.6796
       3d    -32.2429
   4-  1s -11025.3849  2s  -1390.6822  2p  -1218.9549  3s   -174.2706  3p   -120.6104
       3d    -32.1764
   5-  1s -11025.4123  2s  -1390.7074  2p  -1218.9804  3s   -174.2906  3p   -120.6301
       3d    -32.1949
   6-  1s -11025.4572  2s  -1390.7483  2p  -1219.0214  3s   -174.3362  3p   -120.6756
       3d    -32.2390
   7-  1s -13386.0108  2s  -1751.5278  2p  -1548.5350  3s   -241.6669  3p   -176.3163
       3d    -67.7340
   8-  1s -13386.1953  2s  -1751.7136  2p  -1548.7206  3s   -241.8544  3p   -176.5038
       3d    -67.9216
   9-  1s -13386.1950  2s  -1751.7135  2p  -1548.7205  3s   -241.8544  3p   -176.5039
       3d    -67.9217
  10-  1s -13386.0078  2s  -1751.5247  2p  -1548.5319  3s   -241.6635  3p   -176.3129
       3d    -67.7305
  11-  1s -13387.5400  2s  -1753.0382  2p  -1550.0476  3s   -243.1633  3p   -177.8124
       3d    -69.2270
  12-  1s -13387.6739  2s  -1753.1745  2p  -1550.1836  3s   -243.3008  3p   -177.9499
       3d    -69.3648
  13-  1s -13387.5282  2s  -1753.0293  2p  -1550.0384  3s   -243.1561  3p   -177.8052
       3d    -69.2201
  14-  1s -13387.5463  2s  -1753.0471  2p  -1550.0562  3s   -243.1732  3p   -177.8223
       3d    -69.2372
  15-  1s -13387.5320  2s  -1753.0305  2p  -1550.0399  3s   -243.1563  3p   -177.8054
       3d    -69.2200
  16-  1s -13387.6698  2s  -1753.1706  2p  -1550.1797  3s   -243.2977  3p   -177.9468
       3d    -69.3618
  17-  1s -13387.5627  2s  -1753.0634  2p  -1550.0725  3s   -243.1886  3p   -177.8376
       3d    -69.2524
  18-  1s -13387.5207  2s  -1753.0220  2p  -1550.0310  3s   -243.1483  3p   -177.7974
       3d    -69.2123
  19-  1s -13387.5334  2s  -1753.0345  2p  -1550.0435  3s   -243.1613  3p   -177.8104
       3d    -69.2253
  20-  1s -13387.5270  2s  -1753.0284  2p  -1550.0374  3s   -243.1558  3p   -177.8049
       3d    -69.2199
  21-  1s -13387.5369  2s  -1753.0380  2p  -1550.0470  3s   -243.1640  3p   -177.8130
       3d    -69.2279
  22-  1s -13387.5416  2s  -1753.0427  2p  -1550.0518  3s   -243.1689  3p   -177.8180
       3d    -69.2329
  23-  1s -13386.0155  2s  -1751.5326  2p  -1548.5398  3s   -241.6718  3p   -176.3212
       3d    -67.7388
  24-  1s -13386.0081  2s  -1751.5249  2p  -1548.5321  3s   -241.6634  3p   -176.3128
       3d    -67.7304
  25-  1s -13386.1957  2s  -1751.7140  2p  -1548.7210  3s   -241.8547  3p   -176.5042
       3d    -67.9220
  26-  1s -13386.1934  2s  -1751.7116  2p  -1548.7186  3s   -241.8522  3p   -176.5016
       3d    -67.9194
  27-  1s -13387.5401  2s  -1753.0383  2p  -1550.0477  3s   -243.1634  3p   -177.8125
       3d    -69.2271
  28-  1s -13387.6737  2s  -1753.1743  2p  -1550.1834  3s   -243.3008  3p   -177.9499
       3d    -69.3648
  29-  1s -13387.5419  2s  -1753.0427  2p  -1550.0518  3s   -243.1689  3p   -177.8179
       3d    -69.2328
  30-  1s -13387.5265  2s  -1753.0276  2p  -1550.0366  3s   -243.1543  3p   -177.8034
       3d    -69.2183
  31-  1s -13387.5405  2s  -1753.0387  2p  -1550.0481  3s   -243.1639  3p   -177.8130
       3d    -69.2276
  32-  1s -13387.6773  2s  -1753.1779  2p  -1550.1870  3s   -243.3043  3p   -177.9534
       3d    -69.3684
  33-  1s -13387.5182  2s  -1753.0195  2p  -1550.0285  3s   -243.1458  3p   -177.7948
       3d    -69.2098
  34-  1s -13387.5404  2s  -1753.0414  2p  -1550.0505  3s   -243.1673  3p   -177.8164
       3d    -69.2313
  35-  1s -13387.5381  2s  -1753.0392  2p  -1550.0482  3s   -243.1660  3p   -177.8151
       3d    -69.2301
  36-  1s -13387.5297  2s  -1753.0310  2p  -1550.0400  3s   -243.1583  3p   -177.8074
       3d    -69.2224
  37-  1s -13387.5444  2s  -1753.0453  2p  -1550.0544  3s   -243.1712  3p   -177.8203
       3d    -69.2352
  38-  1s -13387.5354  2s  -1753.0365  2p  -1550.0456  3s   -243.1628  3p   -177.8119
       3d    -69.2268
  39-  1s -37379.3403  2s  -5931.7458  2p  -5325.1991  3s  -1258.9851  3p  -1063.3679
       3d   -779.6372  4s   -247.0817  4p   -183.3715  4d    -90.3392
  40-  1s -37379.3411  2s  -5931.7466  2p  -5325.1998  3s  -1258.9858  3p  -1063.3686
       3d   -779.6379  4s   -247.0824  4p   -183.3722  4d    -90.3399
  41-  1s -37379.3356  2s  -5931.7411  2p  -5325.1943  3s  -1258.9805  3p  -1063.3633
       3d   -779.6326  4s   -247.0772  4p   -183.3671  4d    -90.3348
  42-  1s -37379.3380  2s  -5931.7435  2p  -5325.1967  3s  -1258.9828  3p  -1063.3656
       3d   -779.6349  4s   -247.0794  4p   -183.3693  4d    -90.3370
```

The ground state in LAK, on a 3×3×1 mesh, where the highest filled level is at -0.6052 and the lowest empty one at 2.2910 eV. Its core levels, by atom, are:

```
       N       E                     dE             d eps       ncg     rms          rms(c)
DAV:   9     0.728018945127E+03    0.47687E-05   -0.56788E-05  2248   0.259E-02
   1 F= 0.72801895E+03 E0= 0.72801895E+03  d E =-.808925E-15

the core state eigenenergies are
   1-  1s -11038.3815  2s  -1397.1325  2p  -1226.1635  3s   -177.3997  3p   -123.4006
       3d    -34.0625
   2-  1s -11038.4291  2s  -1397.1771  2p  -1226.2086  3s   -177.4371  3p   -123.4375
       3d    -34.0978
   3-  1s -11038.4613  2s  -1397.2062  2p  -1226.2377  3s   -177.4717  3p   -123.4719
       3d    -34.1305
   4-  1s -11038.3797  2s  -1397.1306  2p  -1226.1617  3s   -177.3975  3p   -123.3984
       3d    -34.0602
   5-  1s -11038.4087  2s  -1397.1576  2p  -1226.1889  3s   -177.4193  3p   -123.4199
       3d    -34.0806
   6-  1s -11038.4567  2s  -1397.2018  2p  -1226.2332  3s   -177.4676  3p   -123.4679
       3d    -34.1266
   7-  1s -13401.0086  2s  -1759.2691  2p  -1557.1141  3s   -245.3703  3p   -179.7359
       3d    -70.4552
   8-  1s -13401.2097  2s  -1759.4707  2p  -1557.3156  3s   -245.5722  3p   -179.9376
       3d    -70.6569
   9-  1s -13401.2082  2s  -1759.4693  2p  -1557.3142  3s   -245.5711  3p   -179.9365
       3d    -70.6558
  10-  1s -13401.0068  2s  -1759.2670  2p  -1557.1120  3s   -245.3679  3p   -179.7334
       3d    -70.4527
  11-  1s -13402.5787  2s  -1760.8237  2p  -1558.6700  3s   -246.9171  3p   -181.2831
       3d    -72.0002
  12-  1s -13402.7215  2s  -1760.9681  2p  -1558.8143  3s   -247.0613  3p   -181.4272
       3d    -72.1444
  13-  1s -13402.5775  2s  -1760.8244  2p  -1558.6706  3s   -246.9174  3p   -181.2833
       3d    -72.0006
  14-  1s -13402.5980  2s  -1760.8444  2p  -1558.6906  3s   -246.9366  3p   -181.3025
       3d    -72.0197
  15-  1s -13402.5713  2s  -1760.8167  2p  -1558.6630  3s   -246.9106  3p   -181.2767
       3d    -71.9938
  16-  1s -13402.7163  2s  -1760.9634  2p  -1558.8095  3s   -247.0576  3p   -181.4235
       3d    -72.1408
  17-  1s -13402.6199  2s  -1760.8658  2p  -1558.7122  3s   -246.9565  3p   -181.3223
       3d    -72.0394
  18-  1s -13402.5757  2s  -1760.8224  2p  -1558.6686  3s   -246.9143  3p   -181.2802
       3d    -71.9974
  19-  1s -13402.5841  2s  -1760.8308  2p  -1558.6770  3s   -246.9235  3p   -181.2894
       3d    -72.0067
  20-  1s -13402.5777  2s  -1760.8247  2p  -1558.6709  3s   -246.9181  3p   -181.2840
       3d    -72.0013
  21-  1s -13402.5928  2s  -1760.8390  2p  -1558.6853  3s   -246.9303  3p   -181.2961
       3d    -72.0132
  22-  1s -13402.5970  2s  -1760.8434  2p  -1558.6897  3s   -246.9351  3p   -181.3009
       3d    -72.0180
  23-  1s -13401.0129  2s  -1759.2735  2p  -1557.1184  3s   -245.3749  3p   -179.7404
       3d    -70.4598
  24-  1s -13401.0068  2s  -1759.2669  2p  -1557.1120  3s   -245.3676  3p   -179.7331
       3d    -70.4524
  25-  1s -13401.2100  2s  -1759.4710  2p  -1557.3159  3s   -245.5725  3p   -179.9379
       3d    -70.6572
  26-  1s -13401.2075  2s  -1759.4684  2p  -1557.3133  3s   -245.5698  3p   -179.9352
       3d    -70.6544
  27-  1s -13402.5791  2s  -1760.8241  2p  -1558.6704  3s   -246.9173  3p   -181.2834
       3d    -72.0004
  28-  1s -13402.7213  2s  -1760.9680  2p  -1558.8142  3s   -247.0613  3p   -181.4272
       3d    -72.1444
  29-  1s -13402.5933  2s  -1760.8398  2p  -1558.6860  3s   -246.9320  3p   -181.2979
       3d    -72.0151
  30-  1s -13402.5754  2s  -1760.8222  2p  -1558.6684  3s   -246.9152  3p   -181.2811
       3d    -71.9984
  31-  1s -13402.5792  2s  -1760.8244  2p  -1558.6707  3s   -246.9178  3p   -181.2839
       3d    -72.0010
  32-  1s -13402.7254  2s  -1760.9721  2p  -1558.8183  3s   -247.0654  3p   -181.4313
       3d    -72.1485
  33-  1s -13402.5738  2s  -1760.8205  2p  -1558.6667  3s   -246.9124  3p   -181.2783
       3d    -71.9954
  34-  1s -13402.5971  2s  -1760.8435  2p  -1558.6898  3s   -246.9350  3p   -181.3009
       3d    -72.0180
  35-  1s -13402.5883  2s  -1760.8350  2p  -1558.6812  3s   -246.9279  3p   -181.2938
       3d    -72.0110
  36-  1s -13402.5805  2s  -1760.8274  2p  -1558.6736  3s   -246.9207  3p   -181.2866
       3d    -72.0039
  37-  1s -13402.5996  2s  -1760.8458  2p  -1558.6921  3s   -246.9372  3p   -181.3030
       3d    -72.0201
  38-  1s -13402.5917  2s  -1760.8381  2p  -1558.6844  3s   -246.9299  3p   -181.2957
       3d    -72.0128
  39-  1s -37405.4642  2s  -5946.7457  2p  -5341.4057  3s  -1264.9734  3p  -1069.5855
       3d   -786.7665  4s   -250.2889  4p   -186.4697  4d    -92.9742
  40-  1s -37405.4652  2s  -5946.7467  2p  -5341.4067  3s  -1264.9744  3p  -1069.5865
       3d   -786.7674  4s   -250.2898  4p   -186.4706  4d    -92.9751
  41-  1s -37405.4596  2s  -5946.7411  2p  -5341.4011  3s  -1264.9689  3p  -1069.5810
       3d   -786.7620  4s   -250.2846  4p   -186.4654  4d    -92.9700
  42-  1s -37405.4623  2s  -5946.7438  2p  -5341.4038  3s  -1264.9716  3p  -1069.5837
       3d   -786.7646  4s   -250.2871  4p   -186.4679  4d    -92.9725
```

A level's depth is the highest filled level less its own energy:

| Site | Shell | Depth in r²SCAN (eV) | Depth in LAK (eV) |
| --- | --- | --- | --- |
| Ge1 | 3d | 31.529 | 33.457 |
| Ge2 | 3d | 31.562 | 33.493 |
| Ge3 | 3d | 31.593 | 33.525 |
| Ge4 | 3d | 31.527 | 33.455 |
| Ge5 | 3d | 31.545 | 33.475 |
| Ge6 | 3d | 31.589 | 33.521 |
| Br1 | 3d | 67.084 | 69.850 |
| Br2 | 3d | 67.272 | 70.052 |
| Br3 | 3d | 67.272 | 70.051 |
| Br4 | 3d | 67.081 | 69.847 |
| Br5 | 3d | 68.577 | 71.395 |
| Br6 | 3d | 68.715 | 71.539 |
| Br7 | 3d | 68.570 | 71.395 |
| Br8 | 3d | 68.587 | 71.415 |
| Br9 | 3d | 68.570 | 71.389 |
| Br10 | 3d | 68.712 | 71.536 |
| Br11 | 3d | 68.603 | 71.434 |
| Br12 | 3d | 68.562 | 71.392 |
| Br13 | 3d | 68.576 | 71.401 |
| Br14 | 3d | 68.570 | 71.396 |
| Br15 | 3d | 68.578 | 71.408 |
| Br16 | 3d | 68.583 | 71.413 |
| Br17 | 3d | 67.089 | 69.855 |
| Br18 | 3d | 67.081 | 69.847 |
| Br19 | 3d | 67.272 | 70.052 |
| Br20 | 3d | 67.270 | 70.049 |
| Br21 | 3d | 68.577 | 71.395 |
| Br22 | 3d | 68.715 | 71.539 |
| Br23 | 3d | 68.583 | 71.410 |
| Br24 | 3d | 68.569 | 71.393 |
| Br25 | 3d | 68.578 | 71.396 |
| Br26 | 3d | 68.719 | 71.543 |
| Br27 | 3d | 68.560 | 71.390 |
| Br28 | 3d | 68.582 | 71.413 |
| Br29 | 3d | 68.580 | 71.406 |
| Br30 | 3d | 68.573 | 71.399 |
| Br31 | 3d | 68.585 | 71.415 |
| Br32 | 3d | 68.577 | 71.408 |
| Ba1 | 3d | 778.987 | 786.161 |
| Ba2 | 3d | 778.988 | 786.162 |
| Ba3 | 3d | 778.983 | 786.157 |
| Ba4 | 3d | 778.985 | 786.159 |

Its holes are made in a supercell of 84 atoms, in which a hole's images lie at least 11.7 Å away. The electron leaves the cell, whose charge a uniform background cancels.

The charge's images are screened by the electrons' permittivity, which r²SCAN gives, for independent particles and at zero frequency, as:

```
  frequency dependent      REAL DIELECTRIC FUNCTION (independent particle, no local field effects) density-density
     E(ev)        X           Y           Z
  ------------------------------------------------
    0.000000    3.688048    3.541966    3.702571
```

Only the diagonal is shown and used.

With it, Ewald's sum for a point charge in this supercell gives 0.330 eV, which the images have taken off the hole's energy and is added back.

A hole in Ge5's 3d shell, on a 2×2×1 mesh. The settings with the hole are below, and then the last cycles without it and with it.

```
ENCUT = 450
LREAL = Auto
NBANDS = 301
ISMEAR = 0
SIGMA = 0.03
METAGGA = R2SCAN
ICORELEVEL = 2
CLNT = 1
CLN = 3
CLL = 2
CLZ = 1
NELECT = 576.0

       N       E                     dE             d eps       ncg     rms          rms(c)
DAV:   9    -0.132567565873E+04    0.10450E-03   -0.63441E-04  2280   0.530E-02    0.276E-02
DAV:  10    -0.132567568102E+04   -0.22288E-04   -0.30782E-04  1736   0.272E-02
   1 F= -.13256757E+04 E0= -.13256757E+04  d E =-.276547E-25
the core state eigenenergies are
   1-  1s -11025.6921  2s  -1390.9877  2p  -1219.2607  3s   -174.5714  3p   -120.9110
       3d    -32.4759

       N       E                     dE             d eps       ncg     rms          rms(c)
DAV:  20    -0.133641677888E+04   -0.71038E-05   -0.96364E-04  2368   0.555E-02    0.690E-02
DAV:  21    -0.133641673879E+04    0.40096E-04   -0.13534E-04  1328   0.198E-02
   1 F= -.13364167E+04 E0= -.13364167E+04  d E =-.487495E-23
```

VASP's list of core levels for the supercell without the hole has it at -32.4759 eV. So the hole adds (-1336.417) − (-1325.676) + (-32.476) + 0.330 = -42.887 eV to the level's depth.

A hole in Br18's 3d shell, on a 2×2×1 mesh. The settings with the hole are below, and then the last cycles without it and with it.

```
ENCUT = 450
LREAL = Auto
NBANDS = 301
ISMEAR = 0
SIGMA = 0.03
METAGGA = R2SCAN
ICORELEVEL = 2
CLNT = 2
CLN = 3
CLL = 2
CLZ = 1
NELECT = 576.0

       N       E                     dE             d eps       ncg     rms          rms(c)
DAV:   9    -0.132567456374E+04    0.13721E-03   -0.53032E-04  2144   0.556E-02    0.265E-02
DAV:  10    -0.132567458632E+04   -0.22574E-04   -0.42003E-04  1800   0.310E-02
   1 F= -.13256746E+04 E0= -.13256746E+04  d E =-.966213E-24
the core state eigenenergies are
  13-  1s -13386.2802  2s  -1751.7973  2p  -1548.8045  3s   -241.9365  3p   -176.5860
       3d    -68.0036

       N       E                     dE             d eps       ncg     rms          rms(c)
DAV:  18    -0.139185383556E+04    0.17673E-03   -0.11820E-03  2800   0.926E-02    0.733E-02
DAV:  19    -0.139185389867E+04   -0.63106E-04   -0.82300E-04  2240   0.416E-02
   1 F= -.13918539E+04 E0= -.13918539E+04  d E =-.111434E-18
```

VASP's list of core levels for the supercell without the hole has it at -68.0036 eV. So the hole adds (-1391.854) − (-1325.675) + (-68.004) + 0.330 = -133.853 eV to the level's depth.

A hole in Br19's 3d shell, on a 2×2×1 mesh. The settings with the hole are below, and then the last cycles without it and with it.

```
ENCUT = 450
LREAL = Auto
NBANDS = 301
ISMEAR = 0
SIGMA = 0.03
METAGGA = R2SCAN
ICORELEVEL = 2
CLNT = 2
CLN = 3
CLL = 2
CLZ = 1
NELECT = 576.0

       N       E                     dE             d eps       ncg     rms          rms(c)
DAV:   9    -0.132567440087E+04    0.13579E-03   -0.54634E-04  2184   0.555E-02    0.273E-02
DAV:  10    -0.132567442422E+04   -0.23343E-04   -0.41048E-04  1800   0.302E-02
   1 F= -.13256744E+04 E0= -.13256744E+04  d E =-.662388E-25
the core state eigenenergies are
  13-  1s -13386.4685  2s  -1751.9872  2p  -1548.9941  3s   -242.1286  3p   -176.7781
       3d    -68.1960

       N       E                     dE             d eps       ncg     rms          rms(c)
DAV:  18    -0.139155463937E+04    0.16303E-03   -0.10122E-03  2680   0.775E-02    0.869E-02
DAV:  19    -0.139155458294E+04    0.56436E-04   -0.70078E-04  2320   0.476E-02
   1 F= -.13915546E+04 E0= -.13915546E+04  d E =-.293845E-16
```

VASP's list of core levels for the supercell without the hole has it at -68.1960 eV. So the hole adds (-1391.555) − (-1325.674) + (-68.196) + 0.330 = -133.746 eV to the level's depth.

A hole in Br26's 3d shell, on a 2×2×1 mesh. The settings with the hole are below, and then the last cycles without it and with it.

```
ENCUT = 450
LREAL = Auto
NBANDS = 301
ISMEAR = 0
SIGMA = 0.03
METAGGA = R2SCAN
ICORELEVEL = 2
CLNT = 2
CLN = 3
CLL = 2
CLZ = 1
NELECT = 576.0

       N       E                     dE             d eps       ncg     rms          rms(c)
DAV:   9    -0.132567635956E+04    0.12860E-03   -0.58701E-04  2224   0.545E-02    0.285E-02
DAV:  10    -0.132567638272E+04   -0.23164E-04   -0.38200E-04  1792   0.292E-02
   1 F= -.13256764E+04 E0= -.13256764E+04  d E =-.613458E-24
the core state eigenenergies are
  13-  1s -13387.9592  2s  -1753.4595  2p  -1550.4687  3s   -243.5855  3p   -178.2345
       3d    -69.6494

       N       E                     dE             d eps       ncg     rms          rms(c)
DAV:  19    -0.139024737789E+04   -0.82213E-04   -0.16920E-03  2320   0.727E-02    0.101E-01
DAV:  20    -0.139024736554E+04    0.12350E-04   -0.58306E-04  2296   0.412E-02
   1 F= -.13902474E+04 E0= -.13902474E+04  d E =-.172794E-19
```

VASP's list of core levels for the supercell without the hole has it at -69.6494 eV. So the hole adds (-1390.247) − (-1325.676) + (-69.649) + 0.330 = -133.890 eV to the level's depth.

A hole in Br27's 3d shell, on a 2×2×1 mesh. The settings with the hole are below, and then the last cycles without it and with it.

```
ENCUT = 450
LREAL = Auto
NBANDS = 301
ISMEAR = 0
SIGMA = 0.03
METAGGA = R2SCAN
ICORELEVEL = 2
CLNT = 2
CLN = 3
CLL = 2
CLZ = 1
NELECT = 576.0

       N       E                     dE             d eps       ncg     rms          rms(c)
DAV:   9    -0.132567611021E+04    0.13137E-03   -0.57234E-04  2208   0.549E-02    0.283E-02
DAV:  10    -0.132567613370E+04   -0.23494E-04   -0.39512E-04  1800   0.297E-02
   1 F= -.13256761E+04 E0= -.13256761E+04  d E =-.279469E-23
the core state eigenenergies are
  13-  1s -13387.8003  2s  -1753.3011  2p  -1550.3101  3s   -243.4265  3p   -178.0756
       3d    -69.4904

       N       E                     dE             d eps       ncg     rms          rms(c)
DAV:  19    -0.139040881796E+04   -0.79439E-04   -0.11299E-03  2354   0.570E-02    0.895E-02
DAV:  20    -0.139040879813E+04    0.19821E-04   -0.17727E-04  1440   0.249E-02
   1 F= -.13904088E+04 E0= -.13904088E+04  d E =-.115140E-15
```

VASP's list of core levels for the supercell without the hole has it at -69.4904 eV. So the hole adds (-1390.409) − (-1325.676) + (-69.490) + 0.330 = -133.893 eV to the level's depth.

The hole in Ba4 gave nothing, since the electrons didn't settle.

| Site | Depth (eV) | Hole taken from | What it adds (eV) | Sum (eV) |
| --- | --- | --- | --- | --- |
| Ge1 | 31.529 | Ge5 | -42.887 | -11.358 |
| Ge2 | 31.562 | Ge5 | -42.887 | -11.325 |
| Ge3 | 31.593 | Ge5 | -42.887 | -11.294 |
| Ge4 | 31.527 | Ge5 | -42.887 | -11.360 |
| Ge5 | 31.545 | Ge5 | -42.887 | -11.342 |
| Ge6 | 31.589 | Ge5 | -42.887 | -11.297 |
| Br1 | 67.084 | Br18 | -133.853 | -66.768 |
| Br2 | 67.272 | Br19 | -133.746 | -66.474 |
| Br3 | 67.272 | Br19 | -133.746 | -66.474 |
| Br4 | 67.081 | Br18 | -133.853 | -66.772 |
| Br5 | 68.577 | Br27 | -133.893 | -65.316 |
| Br6 | 68.715 | Br26 | -133.890 | -65.175 |
| Br7 | 68.570 | Br27 | -133.893 | -65.322 |
| Br8 | 68.587 | Br27 | -133.893 | -65.305 |
| Br9 | 68.570 | Br27 | -133.893 | -65.323 |
| Br10 | 68.712 | Br26 | -133.890 | -65.178 |
| Br11 | 68.603 | Br27 | -133.893 | -65.290 |
| Br12 | 68.562 | Br27 | -133.893 | -65.330 |
| Br13 | 68.576 | Br27 | -133.893 | -65.317 |
| Br14 | 68.570 | Br27 | -133.893 | -65.323 |
| Br15 | 68.578 | Br27 | -133.893 | -65.315 |
| Br16 | 68.583 | Br27 | -133.893 | -65.310 |
| Br17 | 67.089 | Br18 | -133.853 | -66.764 |
| Br18 | 67.081 | Br18 | -133.853 | -66.772 |
| Br19 | 67.272 | Br19 | -133.746 | -66.474 |
| Br20 | 67.270 | Br19 | -133.746 | -66.476 |
| Br21 | 68.577 | Br27 | -133.893 | -65.315 |
| Br22 | 68.715 | Br26 | -133.890 | -65.175 |
| Br23 | 68.583 | Br27 | -133.893 | -65.310 |
| Br24 | 68.569 | Br27 | -133.893 | -65.324 |
| Br25 | 68.578 | Br27 | -133.893 | -65.315 |
| Br26 | 68.719 | Br26 | -133.890 | -65.171 |
| Br27 | 68.560 | Br27 | -133.893 | -65.333 |
| Br28 | 68.582 | Br27 | -133.893 | -65.311 |
| Br29 | 68.580 | Br27 | -133.893 | -65.312 |
| Br30 | 68.573 | Br27 | -133.893 | -65.320 |
| Br31 | 68.585 | Br27 | -133.893 | -65.307 |
| Br32 | 68.577 | Br27 | -133.893 | -65.316 |

### GeBr4, a competing phase

Within 0.02 Å its space group is Pa-3, and its cell of 40 atoms has these vectors in Å, which fix x, y and z: a₁ = (11.1052, 0.0000, 0.0000); a₂ = (0.0000, 11.1052, 0.0000); a₃ = (0.0000, 0.0000, 11.1052). Each atom's number in VASP's tables for this cell (a supercell has its own), its site and its fractional coordinates are:

(This output is printed above, under “NMR shieldings of Ba2Ge3Br16, polymorph S1”.)

(This table is printed above, under “NMR shieldings of Ba2Ge3Br16, polymorph S1”.)

The ground state in r²SCAN, on a 2×2×2 mesh, where the highest filled level is at -1.5575 and the lowest empty one at 1.9311 eV. Its core levels, by atom, are:

```
       N       E                     dE             d eps       ncg     rms          rms(c)
DAV:   6    -0.563243238907E+03    0.45051E-05   -0.23791E-05  1104   0.140E-02
   1 F= -.56324324E+03 E0= -.56324324E+03  d E =-.936218E-13

the core state eigenenergies are
   1-  1s -11025.6588  2s  -1390.9518  2p  -1219.2247  3s   -174.5440  3p   -120.8836
       3d    -32.4482
   2-  1s -11025.6588  2s  -1390.9518  2p  -1219.2247  3s   -174.5440  3p   -120.8836
       3d    -32.4481
   3-  1s -11025.6588  2s  -1390.9518  2p  -1219.2247  3s   -174.5440  3p   -120.8836
       3d    -32.4482
   4-  1s -11025.6588  2s  -1390.9518  2p  -1219.2247  3s   -174.5440  3p   -120.8836
       3d    -32.4481
   5-  1s -11025.6588  2s  -1390.9518  2p  -1219.2247  3s   -174.5440  3p   -120.8836
       3d    -32.4481
   6-  1s -11025.6588  2s  -1390.9518  2p  -1219.2247  3s   -174.5440  3p   -120.8836
       3d    -32.4482
   7-  1s -11025.6588  2s  -1390.9518  2p  -1219.2247  3s   -174.5440  3p   -120.8836
       3d    -32.4481
   8-  1s -11025.6588  2s  -1390.9518  2p  -1219.2247  3s   -174.5440  3p   -120.8836
       3d    -32.4482
   9-  1s -13387.7785  2s  -1753.2796  2p  -1550.2886  3s   -243.4062  3p   -178.0553
       3d    -69.4702
  10-  1s -13387.7785  2s  -1753.2796  2p  -1550.2886  3s   -243.4062  3p   -178.0553
       3d    -69.4702
  11-  1s -13387.7785  2s  -1753.2796  2p  -1550.2886  3s   -243.4062  3p   -178.0553
       3d    -69.4702
  12-  1s -13387.7785  2s  -1753.2796  2p  -1550.2886  3s   -243.4062  3p   -178.0553
       3d    -69.4702
  13-  1s -13387.7785  2s  -1753.2796  2p  -1550.2886  3s   -243.4062  3p   -178.0553
       3d    -69.4702
  14-  1s -13387.7785  2s  -1753.2796  2p  -1550.2886  3s   -243.4062  3p   -178.0553
       3d    -69.4703
  15-  1s -13387.7785  2s  -1753.2796  2p  -1550.2886  3s   -243.4062  3p   -178.0553
       3d    -69.4703
  16-  1s -13387.7785  2s  -1753.2796  2p  -1550.2886  3s   -243.4062  3p   -178.0553
       3d    -69.4702
  17-  1s -13387.7379  2s  -1753.2400  2p  -1550.2489  3s   -243.3691  3p   -178.0182
       3d    -69.4334
  18-  1s -13387.7785  2s  -1753.2796  2p  -1550.2886  3s   -243.4062  3p   -178.0553
       3d    -69.4702
  19-  1s -13387.7785  2s  -1753.2796  2p  -1550.2886  3s   -243.4062  3p   -178.0553
       3d    -69.4702
  20-  1s -13387.7785  2s  -1753.2796  2p  -1550.2886  3s   -243.4062  3p   -178.0553
       3d    -69.4702
  21-  1s -13387.7379  2s  -1753.2400  2p  -1550.2489  3s   -243.3691  3p   -178.0182
       3d    -69.4334
  22-  1s -13387.7785  2s  -1753.2796  2p  -1550.2886  3s   -243.4062  3p   -178.0553
       3d    -69.4702
  23-  1s -13387.7379  2s  -1753.2400  2p  -1550.2489  3s   -243.3691  3p   -178.0182
       3d    -69.4334
  24-  1s -13387.7785  2s  -1753.2796  2p  -1550.2886  3s   -243.4062  3p   -178.0553
       3d    -69.4702
  25-  1s -13387.7785  2s  -1753.2796  2p  -1550.2886  3s   -243.4062  3p   -178.0553
       3d    -69.4702
  26-  1s -13387.7785  2s  -1753.2796  2p  -1550.2886  3s   -243.4062  3p   -178.0553
       3d    -69.4702
  27-  1s -13387.7379  2s  -1753.2400  2p  -1550.2489  3s   -243.3691  3p   -178.0182
       3d    -69.4334
  28-  1s -13387.7785  2s  -1753.2796  2p  -1550.2886  3s   -243.4062  3p   -178.0553
       3d    -69.4703
  29-  1s -13387.7379  2s  -1753.2400  2p  -1550.2489  3s   -243.3691  3p   -178.0182
       3d    -69.4334
  30-  1s -13387.7785  2s  -1753.2796  2p  -1550.2886  3s   -243.4062  3p   -178.0553
       3d    -69.4702
  31-  1s -13387.7785  2s  -1753.2796  2p  -1550.2886  3s   -243.4062  3p   -178.0553
       3d    -69.4702
  32-  1s -13387.7379  2s  -1753.2400  2p  -1550.2489  3s   -243.3691  3p   -178.0182
       3d    -69.4334
  33-  1s -13387.7785  2s  -1753.2796  2p  -1550.2886  3s   -243.4062  3p   -178.0553
       3d    -69.4702
  34-  1s -13387.7785  2s  -1753.2796  2p  -1550.2886  3s   -243.4062  3p   -178.0553
       3d    -69.4702
  35-  1s -13387.7785  2s  -1753.2796  2p  -1550.2886  3s   -243.4062  3p   -178.0553
       3d    -69.4702
  36-  1s -13387.7785  2s  -1753.2796  2p  -1550.2886  3s   -243.4062  3p   -178.0553
       3d    -69.4702
  37-  1s -13387.7379  2s  -1753.2400  2p  -1550.2489  3s   -243.3691  3p   -178.0182
       3d    -69.4334
  38-  1s -13387.7379  2s  -1753.2400  2p  -1550.2489  3s   -243.3691  3p   -178.0182
       3d    -69.4334
  39-  1s -13387.7785  2s  -1753.2796  2p  -1550.2886  3s   -243.4062  3p   -178.0553
       3d    -69.4702
  40-  1s -13387.7785  2s  -1753.2796  2p  -1550.2886  3s   -243.4062  3p   -178.0553
       3d    -69.4703
```

The ground state in LAK, on a 2×2×2 mesh, where the highest filled level is at -1.5413 and the lowest empty one at 2.2204 eV. Its core levels, by atom, are:

```
       N       E                     dE             d eps       ncg     rms          rms(c)
DAV:   8     0.631930184572E+03    0.67856E-05   -0.56590E-06   928   0.790E-03
   1 F= 0.63193018E+03 E0= 0.63193018E+03  d E =-.740276E-20

the core state eigenenergies are
   1-  1s -11038.6490  2s  -1397.3966  2p  -1226.4277  3s   -177.6678  3p   -123.6684
       3d    -34.3285
   2-  1s -11038.6490  2s  -1397.3966  2p  -1226.4277  3s   -177.6678  3p   -123.6684
       3d    -34.3284
   3-  1s -11038.6490  2s  -1397.3966  2p  -1226.4277  3s   -177.6678  3p   -123.6684
       3d    -34.3285
   4-  1s -11038.6490  2s  -1397.3966  2p  -1226.4277  3s   -177.6678  3p   -123.6684
       3d    -34.3284
   5-  1s -11038.6490  2s  -1397.3966  2p  -1226.4277  3s   -177.6678  3p   -123.6684
       3d    -34.3284
   6-  1s -11038.6490  2s  -1397.3966  2p  -1226.4277  3s   -177.6678  3p   -123.6684
       3d    -34.3285
   7-  1s -11038.6490  2s  -1397.3966  2p  -1226.4277  3s   -177.6678  3p   -123.6684
       3d    -34.3284
   8-  1s -11038.6490  2s  -1397.3966  2p  -1226.4277  3s   -177.6678  3p   -123.6684
       3d    -34.3285
   9-  1s -13402.8269  2s  -1761.0733  2p  -1558.9195  3s   -247.1655  3p   -181.5314
       3d    -72.2485
  10-  1s -13402.8269  2s  -1761.0733  2p  -1558.9195  3s   -247.1655  3p   -181.5314
       3d    -72.2485
  11-  1s -13402.8269  2s  -1761.0733  2p  -1558.9195  3s   -247.1655  3p   -181.5314
       3d    -72.2485
  12-  1s -13402.8269  2s  -1761.0733  2p  -1558.9195  3s   -247.1655  3p   -181.5314
       3d    -72.2485
  13-  1s -13402.8269  2s  -1761.0733  2p  -1558.9195  3s   -247.1655  3p   -181.5314
       3d    -72.2485
  14-  1s -13402.8269  2s  -1761.0733  2p  -1558.9195  3s   -247.1655  3p   -181.5314
       3d    -72.2485
  15-  1s -13402.8269  2s  -1761.0733  2p  -1558.9195  3s   -247.1655  3p   -181.5314
       3d    -72.2485
  16-  1s -13402.8269  2s  -1761.0733  2p  -1558.9195  3s   -247.1655  3p   -181.5314
       3d    -72.2485
  17-  1s -13402.7874  2s  -1761.0350  2p  -1558.8810  3s   -247.1298  3p   -181.4958
       3d    -72.2132
  18-  1s -13402.8269  2s  -1761.0733  2p  -1558.9195  3s   -247.1655  3p   -181.5314
       3d    -72.2485
  19-  1s -13402.8269  2s  -1761.0733  2p  -1558.9195  3s   -247.1655  3p   -181.5314
       3d    -72.2485
  20-  1s -13402.8269  2s  -1761.0733  2p  -1558.9195  3s   -247.1655  3p   -181.5314
       3d    -72.2485
  21-  1s -13402.7874  2s  -1761.0350  2p  -1558.8810  3s   -247.1298  3p   -181.4958
       3d    -72.2132
  22-  1s -13402.8269  2s  -1761.0733  2p  -1558.9195  3s   -247.1655  3p   -181.5314
       3d    -72.2485
  23-  1s -13402.7874  2s  -1761.0350  2p  -1558.8810  3s   -247.1298  3p   -181.4958
       3d    -72.2132
  24-  1s -13402.8269  2s  -1761.0733  2p  -1558.9195  3s   -247.1655  3p   -181.5314
       3d    -72.2485
  25-  1s -13402.8269  2s  -1761.0733  2p  -1558.9195  3s   -247.1655  3p   -181.5314
       3d    -72.2485
  26-  1s -13402.8269  2s  -1761.0733  2p  -1558.9195  3s   -247.1655  3p   -181.5314
       3d    -72.2485
  27-  1s -13402.7874  2s  -1761.0350  2p  -1558.8810  3s   -247.1298  3p   -181.4958
       3d    -72.2132
  28-  1s -13402.8269  2s  -1761.0733  2p  -1558.9195  3s   -247.1655  3p   -181.5314
       3d    -72.2485
  29-  1s -13402.7874  2s  -1761.0350  2p  -1558.8810  3s   -247.1298  3p   -181.4958
       3d    -72.2132
  30-  1s -13402.8269  2s  -1761.0733  2p  -1558.9195  3s   -247.1655  3p   -181.5314
       3d    -72.2485
  31-  1s -13402.8269  2s  -1761.0733  2p  -1558.9195  3s   -247.1655  3p   -181.5314
       3d    -72.2485
  32-  1s -13402.7874  2s  -1761.0350  2p  -1558.8810  3s   -247.1298  3p   -181.4958
       3d    -72.2132
  33-  1s -13402.8269  2s  -1761.0733  2p  -1558.9195  3s   -247.1655  3p   -181.5314
       3d    -72.2485
  34-  1s -13402.8269  2s  -1761.0733  2p  -1558.9195  3s   -247.1655  3p   -181.5314
       3d    -72.2485
  35-  1s -13402.8269  2s  -1761.0733  2p  -1558.9195  3s   -247.1655  3p   -181.5314
       3d    -72.2485
  36-  1s -13402.8269  2s  -1761.0733  2p  -1558.9195  3s   -247.1655  3p   -181.5314
       3d    -72.2485
  37-  1s -13402.7874  2s  -1761.0350  2p  -1558.8810  3s   -247.1298  3p   -181.4958
       3d    -72.2132
  38-  1s -13402.7874  2s  -1761.0350  2p  -1558.8810  3s   -247.1298  3p   -181.4958
       3d    -72.2132
  39-  1s -13402.8269  2s  -1761.0733  2p  -1558.9195  3s   -247.1655  3p   -181.5314
       3d    -72.2485
  40-  1s -13402.8269  2s  -1761.0733  2p  -1558.9195  3s   -247.1655  3p   -181.5314
       3d    -72.2485
```

A level's depth is the highest filled level less its own energy:

| Site | Shell | Depth in r²SCAN (eV) | Depth in LAK (eV) |
| --- | --- | --- | --- |
| Ge1 | 3d | 30.891 | 32.787 |
| Br1 | 3d | 67.913 | 70.707 |
| Br2 | 3d | 67.876 | 70.672 |

Its holes are made in a supercell of 40 atoms, in which a hole's images lie at least 11.1 Å away. The electron leaves the cell, whose charge a uniform background cancels.

The charge's images are screened by the electrons' permittivity, which r²SCAN gives, for independent particles and at zero frequency, as:

```
  frequency dependent      REAL DIELECTRIC FUNCTION (independent particle, no local field effects) density-density
     E(ev)        X           Y           Z          XY          YZ          ZX
  --------------------------------------------------------------------------------------------------------------
    0.000000    3.659664    3.659664    3.659664    0.000000   -0.000000    0.000000
```

With it, Ewald's sum for a point charge in this supercell gives 0.503 eV, which the images have taken off the hole's energy and is added back.

A hole in Ge1's 3d shell, on a 2×2×2 mesh. The settings with the hole are below, and then the last cycles without it and with it.

```
ENCUT = 450
LREAL = Auto
NBANDS = 136
ISMEAR = 0
SIGMA = 0.03
METAGGA = R2SCAN
ICORELEVEL = 2
CLNT = 1
CLN = 3
CLL = 2
CLZ = 1
NELECT = 256.0

       N       E                     dE             d eps       ncg     rms          rms(c)
DAV:   6    -0.563046782010E+03    0.79246E-04   -0.64294E-04  1000   0.580E-02    0.139E-01
DAV:   7    -0.563046784212E+03   -0.22011E-05   -0.18334E-04   704   0.274E-02
   1 F= -.56304678E+03 E0= -.56304678E+03  d E =-.670209E-13
the core state eigenenergies are
   1-  1s -11025.6566  2s  -1390.9502  2p  -1219.2230  3s   -174.5432  3p   -120.8828
       3d    -32.4476

       N       E                     dE             d eps       ncg     rms          rms(c)
DAV:  12    -0.573901089710E+03   -0.18714E-04   -0.46386E-04  1192   0.553E-02    0.612E-02
DAV:  13    -0.573901103662E+03   -0.13952E-04   -0.14950E-04   856   0.307E-02
   1 F= -.57390110E+03 E0= -.57390110E+03  d E =-.753340E-15
```

VASP's list of core levels for the supercell without the hole has it at -32.4476 eV. So the hole adds (-573.901) − (-563.047) + (-32.448) + 0.503 = -42.799 eV to the level's depth.

A hole in Br2's 3d shell, on a 2×2×2 mesh. The settings with the hole are below, and then the last cycles without it and with it.

```
ENCUT = 450
LREAL = Auto
NBANDS = 136
ISMEAR = 0
SIGMA = 0.03
METAGGA = R2SCAN
ICORELEVEL = 2
CLNT = 2
CLN = 3
CLL = 2
CLZ = 1
NELECT = 256.0

       N       E                     dE             d eps       ncg     rms          rms(c)
DAV:   6    -0.563046777621E+03    0.20038E-03   -0.11152E-03   936   0.697E-02    0.479E-02
DAV:   7    -0.563046792694E+03   -0.15073E-04   -0.15045E-04   704   0.267E-02
   1 F= -.56304679E+03 E0= -.56304679E+03  d E =-.666109E-13
the core state eigenenergies are
   9-  1s -13387.7415  2s  -1753.2429  2p  -1550.2519  3s   -243.3708  3p   -178.0199
       3d    -69.4349

       N       E                     dE             d eps       ncg     rms          rms(c)
DAV:  13    -0.627991662212E+03   -0.14789E-03   -0.60375E-04  1128   0.812E-02    0.405E-02
DAV:  14    -0.627991680476E+03   -0.18265E-04   -0.21038E-04  1048   0.338E-02
   1 F= -.62799168E+03 E0= -.62799168E+03  d E =-.305436E-19
```

VASP's list of core levels for the supercell without the hole has it at -69.4349 eV. So the hole adds (-627.992) − (-563.047) + (-69.435) + 0.503 = -133.877 eV to the level's depth.

| Site | Depth (eV) | Hole taken from | What it adds (eV) | Sum (eV) |
| --- | --- | --- | --- | --- |
| Ge1 | 30.891 | Ge1 | -42.799 | -11.909 |
| Br1 | 67.913 | Br2 | -133.877 | -65.964 |
| Br2 | 67.876 | Br2 | -133.877 | -66.001 |

### BaBr2, a competing phase

Within 0.02 Å its space group is Pnma, and its cell of 12 atoms has these vectors in Å, which fix x, y and z: a₁ = (0.0000, -4.9362, 0.0000); a₂ = (-8.2425, 0.0000, 0.0000); a₃ = (0.0000, 0.0000, -9.9258). Each atom's number in VASP's tables for this cell (a supercell has its own), its site and its fractional coordinates are:

(This output is printed above, under “NMR shieldings of Ba2Ge3Br16, polymorph S1”.)

(This table is printed above, under “NMR shieldings of Ba2Ge3Br16, polymorph S1”.)

The ground state in r²SCAN, on a 5×3×3 mesh, where the highest filled level is at 1.0704 and the lowest empty one at 5.8036 eV. Its core levels, by atom, are:

```
       N       E                     dE             d eps       ncg     rms          rms(c)
DAV:   8    -0.247697786699E+03    0.27053E-06   -0.21651E-06  1152   0.880E-03
   1 F= -.24769779E+03 E0= -.24769779E+03  d E =-.266503E-13

the core state eigenenergies are
   1-  1s -13384.5571  2s  -1750.0649  2p  -1547.0734  3s   -240.1862  3p   -174.8350
       3d    -66.2511
   2-  1s -13384.5571  2s  -1750.0649  2p  -1547.0734  3s   -240.1862  3p   -174.8350
       3d    -66.2511
   3-  1s -13384.5571  2s  -1750.0649  2p  -1547.0734  3s   -240.1862  3p   -174.8350
       3d    -66.2511
   4-  1s -13384.5571  2s  -1750.0649  2p  -1547.0734  3s   -240.1862  3p   -174.8350
       3d    -66.2511
   5-  1s -13384.5428  2s  -1750.0743  2p  -1547.0794  3s   -240.2385  3p   -174.8887
       3d    -66.3086
   6-  1s -13384.5428  2s  -1750.0743  2p  -1547.0794  3s   -240.2385  3p   -174.8887
       3d    -66.3086
   7-  1s -13384.5428  2s  -1750.0743  2p  -1547.0794  3s   -240.2385  3p   -174.8887
       3d    -66.3086
   8-  1s -13384.5428  2s  -1750.0743  2p  -1547.0794  3s   -240.2385  3p   -174.8887
       3d    -66.3086
   9-  1s -37377.6659  2s  -5930.0710  2p  -5323.5244  3s  -1257.3075  3p  -1061.6903
       3d   -777.9600  4s   -245.3986  4p   -181.6879  4d    -88.6545
  10-  1s -37377.6659  2s  -5930.0710  2p  -5323.5244  3s  -1257.3075  3p  -1061.6903
       3d   -777.9600  4s   -245.3986  4p   -181.6879  4d    -88.6545
  11-  1s -37377.6659  2s  -5930.0710  2p  -5323.5244  3s  -1257.3075  3p  -1061.6903
       3d   -777.9600  4s   -245.3986  4p   -181.6879  4d    -88.6545
  12-  1s -37377.6659  2s  -5930.0710  2p  -5323.5244  3s  -1257.3075  3p  -1061.6903
       3d   -777.9600  4s   -245.3986  4p   -181.6879  4d    -88.6545
```

The ground state in LAK, on a 5×3×3 mesh, where the highest filled level is at 1.1346 and the lowest empty one at 5.9653 eV. Its core levels, by atom, are:

```
       N       E                     dE             d eps       ncg     rms          rms(c)
DAV:  10     0.252332895391E+03    0.10045E-05   -0.12112E-06  1152   0.129E-02
   1 F= 0.25233290E+03 E0= 0.25233290E+03  d E =-.636991E-26

the core state eigenenergies are
   1-  1s -13399.5484  2s  -1757.7990  2p  -1555.6454  3s   -243.8811  3p   -178.2459
       3d    -68.9637
   2-  1s -13399.5484  2s  -1757.7990  2p  -1555.6454  3s   -243.8811  3p   -178.2459
       3d    -68.9637
   3-  1s -13399.5484  2s  -1757.7990  2p  -1555.6454  3s   -243.8811  3p   -178.2459
       3d    -68.9637
   4-  1s -13399.5484  2s  -1757.7990  2p  -1555.6454  3s   -243.8811  3p   -178.2459
       3d    -68.9637
   5-  1s -13399.5071  2s  -1757.7820  2p  -1555.6251  3s   -243.9085  3p   -178.2746
       3d    -68.9958
   6-  1s -13399.5071  2s  -1757.7820  2p  -1555.6251  3s   -243.9085  3p   -178.2746
       3d    -68.9958
   7-  1s -13399.5071  2s  -1757.7820  2p  -1555.6251  3s   -243.9085  3p   -178.2746
       3d    -68.9958
   8-  1s -13399.5071  2s  -1757.7820  2p  -1555.6251  3s   -243.9085  3p   -178.2746
       3d    -68.9958
   9-  1s -37403.7609  2s  -5945.0414  2p  -5339.7017  3s  -1263.2657  3p  -1067.8778
       3d   -785.0592  4s   -248.5749  4p   -184.7551  4d    -91.2587
  10-  1s -37403.7609  2s  -5945.0414  2p  -5339.7017  3s  -1263.2657  3p  -1067.8778
       3d   -785.0592  4s   -248.5749  4p   -184.7551  4d    -91.2587
  11-  1s -37403.7609  2s  -5945.0414  2p  -5339.7017  3s  -1263.2657  3p  -1067.8778
       3d   -785.0592  4s   -248.5749  4p   -184.7551  4d    -91.2587
  12-  1s -37403.7609  2s  -5945.0414  2p  -5339.7017  3s  -1263.2657  3p  -1067.8778
       3d   -785.0592  4s   -248.5749  4p   -184.7551  4d    -91.2587
```

A level's depth is the highest filled level less its own energy:

| Site | Shell | Depth in r²SCAN (eV) | Depth in LAK (eV) |
| --- | --- | --- | --- |
| Br1 | 3d | 67.322 | 70.098 |
| Br2 | 3d | 67.379 | 70.130 |
| Ba1 | 3d | 779.030 | 786.194 |

Its holes are made in a supercell of 48 atoms, in which a hole's images lie at least 12.9 Å away. The electron leaves the cell, whose charge a uniform background cancels.

The charge's images are screened by the electrons' permittivity, which r²SCAN gives, for independent particles and at zero frequency, as:

```
  frequency dependent      REAL DIELECTRIC FUNCTION (independent particle, no local field effects) density-density
     E(ev)        X           Y           Z          XY          YZ          ZX
  --------------------------------------------------------------------------------------------------------------
    0.000000    3.645204    3.671377    3.700902   -0.000000    0.000000    0.000000
```

With it, Ewald's sum for a point charge in this supercell gives 0.483 eV, which the images have taken off the hole's energy and is added back.

A hole in Br1's 3d shell, on a 2×2×2 mesh. The settings with the hole are below, and then the last cycles without it and with it.

```
ENCUT = 450
LREAL = Auto
NBANDS = 200
ISMEAR = 0
SIGMA = 0.03
METAGGA = R2SCAN
ICORELEVEL = 2
CLNT = 1
CLN = 3
CLL = 2
CLZ = 1
NELECT = 384.0

       N       E                     dE             d eps       ncg     rms          rms(c)
DAV:   6    -0.968131021560E+03   -0.10843E-03   -0.95230E-04  2216   0.585E-02    0.320E-02
DAV:   7    -0.968131043557E+03   -0.21997E-04   -0.92164E-05  1400   0.242E-02
   1 F= -.96813104E+03 E0= -.96813104E+03  d E =-.424893E-17
the core state eigenenergies are
   1-  1s -13385.5888  2s  -1751.0973  2p  -1548.1056  3s   -241.2196  3p   -175.8684
       3d    -67.2847

       N       E                     dE             d eps       ncg     rms          rms(c)
DAV:  11    -0.103512578593E+04   -0.31520E-03   -0.18088E-03  2656   0.848E-02    0.840E-02
DAV:  12    -0.103512575155E+04    0.34372E-04   -0.17775E-04  1704   0.244E-02
   1 F= -.10351258E+04 E0= -.10351258E+04  d E =-.587721E-11
```

VASP's list of core levels for the supercell without the hole has it at -67.2847 eV. So the hole adds (-1035.126) − (-968.131) + (-67.285) + 0.483 = -133.797 eV to the level's depth.

A hole in Br2's 3d shell, on a 2×2×2 mesh. The settings with the hole are below, and then the last cycles without it and with it.

```
ENCUT = 450
LREAL = Auto
NBANDS = 200
ISMEAR = 0
SIGMA = 0.03
METAGGA = R2SCAN
ICORELEVEL = 2
CLNT = 1
CLN = 3
CLL = 2
CLZ = 1
NELECT = 384.0

       N       E                     dE             d eps       ncg     rms          rms(c)
DAV:   6    -0.968131537763E+03   -0.11212E-03   -0.95628E-04  2224   0.587E-02    0.314E-02
DAV:   7    -0.968131559198E+03   -0.21435E-04   -0.90274E-05  1400   0.237E-02
   1 F= -.96813156E+03 E0= -.96813156E+03  d E =-.404105E-17
the core state eigenenergies are
   1-  1s -13385.5630  2s  -1751.0958  2p  -1548.1008  3s   -241.2622  3p   -175.9125
       3d    -67.3326

       N       E                     dE             d eps       ncg     rms          rms(c)
DAV:  11    -0.103504281552E+04   -0.53717E-03   -0.23009E-03  2784   0.107E-01    0.861E-02
DAV:  12    -0.103504279696E+04    0.18557E-04   -0.25132E-04  2152   0.313E-02
   1 F= -.10350428E+04 E0= -.10350428E+04  d E =-.116746E-17
```

VASP's list of core levels for the supercell without the hole has it at -67.3326 eV. So the hole adds (-1035.043) − (-968.132) + (-67.333) + 0.483 = -133.761 eV to the level's depth.

The hole in Ba1 gave nothing, since the electrons didn't settle.

| Site | Depth (eV) | Hole taken from | What it adds (eV) | Sum (eV) |
| --- | --- | --- | --- | --- |
| Br1 | 67.322 | Br1 | -133.797 | -66.475 |
| Br2 | 67.379 | Br2 | -133.761 | -66.382 |

### Shifts

The mean of Ge's sums in GeBr4, weighted by atoms, is -11.909 eV. So Ge1's line lies at -11.358 − (-11.909) = +0.55 eV from it. The column without the hole is the same difference of the depths alone, and the error bar is how much that changes in LAK.

| Element | Reference | Mean of its sums (eV) |
| --- | --- | --- |
| Ge | GeBr4 | -11.909 |
| Br | GeBr4 | -65.974 |

| Line | Phase | Site | Atoms | Reference | Shift (eV) | That shell's level, without the hole (eV) | Own hole |
| --- | --- | --- | --- | --- | --- | --- | --- |
| Ge 3d | S1 | Ge1 | 1 | GeBr4 | +0.55 ± 0.03 | +0.64 | no |
| Ge 3d | S1 | Ge2 | 1 | GeBr4 | +0.58 ± 0.03 | +0.67 | no |
| Ge 3d | S1 | Ge3 | 1 | GeBr4 | +0.62 ± 0.04 | +0.70 | no |
| Ge 3d | S1 | Ge4 | 1 | GeBr4 | +0.55 ± 0.03 | +0.64 | no |
| Ge 3d | S1 | Ge5 | 1 | GeBr4 | +0.57 ± 0.03 | +0.65 | yes |
| Ge 3d | S1 | Ge6 | 1 | GeBr4 | +0.61 ± 0.04 | +0.70 | no |
| Br 3d | S1 | Br1 | 1 | GeBr4 | -0.79 ± 0.03 | -0.82 | no |
| Br 3d | S1 | Br2 | 1 | GeBr4 | -0.50 ± 0.01 | -0.63 | no |
| Br 3d | S1 | Br3 | 1 | GeBr4 | -0.50 ± 0.02 | -0.63 | no |
| Br 3d | S1 | Br4 | 1 | GeBr4 | -0.80 ± 0.03 | -0.82 | no |
| Br 3d | S1 | Br5 | 1 | GeBr4 | +0.66 ± 0.02 | +0.67 | no |
| Br 3d | S1 | Br6 | 1 | GeBr4 | +0.80 ± 0.03 | +0.81 | no |
| Br 3d | S1 | Br7 | 1 | GeBr4 | +0.65 ± 0.03 | +0.67 | no |
| Br 3d | S1 | Br8 | 1 | GeBr4 | +0.67 ± 0.03 | +0.68 | no |
| Br 3d | S1 | Br9 | 1 | GeBr4 | +0.65 ± 0.02 | +0.67 | no |
| Br 3d | S1 | Br10 | 1 | GeBr4 | +0.80 ± 0.03 | +0.81 | no |
| Br 3d | S1 | Br11 | 1 | GeBr4 | +0.68 ± 0.04 | +0.70 | no |
| Br 3d | S1 | Br12 | 1 | GeBr4 | +0.64 ± 0.03 | +0.66 | no |
| Br 3d | S1 | Br13 | 1 | GeBr4 | +0.66 ± 0.03 | +0.67 | no |
| Br 3d | S1 | Br14 | 1 | GeBr4 | +0.65 ± 0.03 | +0.67 | no |
| Br 3d | S1 | Br15 | 1 | GeBr4 | +0.66 ± 0.04 | +0.67 | no |
| Br 3d | S1 | Br16 | 1 | GeBr4 | +0.66 ± 0.03 | +0.68 | no |
| Br 3d | S1 | Br17 | 1 | GeBr4 | -0.79 ± 0.03 | -0.81 | no |
| Br 3d | S1 | Br18 | 1 | GeBr4 | -0.80 ± 0.03 | -0.82 | yes |
| Br 3d | S1 | Br19 | 1 | GeBr4 | -0.50 ± 0.02 | -0.63 | yes |
| Br 3d | S1 | Br20 | 1 | GeBr4 | -0.50 ± 0.02 | -0.63 | no |
| Br 3d | S1 | Br21 | 1 | GeBr4 | +0.66 ± 0.02 | +0.67 | no |
| Br 3d | S1 | Br22 | 1 | GeBr4 | +0.80 ± 0.03 | +0.81 | no |
| Br 3d | S1 | Br23 | 1 | GeBr4 | +0.66 ± 0.03 | +0.68 | no |
| Br 3d | S1 | Br24 | 1 | GeBr4 | +0.65 ± 0.03 | +0.66 | no |
| Br 3d | S1 | Br25 | 1 | GeBr4 | +0.66 ± 0.02 | +0.67 | no |
| Br 3d | S1 | Br26 | 1 | GeBr4 | +0.80 ± 0.03 | +0.82 | yes |
| Br 3d | S1 | Br27 | 1 | GeBr4 | +0.64 ± 0.04 | +0.66 | yes |
| Br 3d | S1 | Br28 | 1 | GeBr4 | +0.66 ± 0.04 | +0.68 | no |
| Br 3d | S1 | Br29 | 1 | GeBr4 | +0.66 ± 0.03 | +0.68 | no |
| Br 3d | S1 | Br30 | 1 | GeBr4 | +0.65 ± 0.03 | +0.67 | no |
| Br 3d | S1 | Br31 | 1 | GeBr4 | +0.67 ± 0.03 | +0.68 | no |
| Br 3d | S1 | Br32 | 1 | GeBr4 | +0.66 ± 0.04 | +0.67 | no |
| Br 3d | GeBr4 | Br1 | 24 | GeBr4 | +0.01 ± <0.01 | +0.01 | no |
| Br 3d | GeBr4 | Br2 | 8 | GeBr4 | -0.03 ± <0.01 | -0.03 | yes |
| Br 3d | BaBr2 | Br1 | 4 | GeBr4 | -0.50 ± 0.02 | -0.58 | yes |
| Br 3d | BaBr2 | Br2 | 4 | GeBr4 | -0.41 ± 0.04 | -0.52 | yes |

The spacing of two elements' lines needs no valence top, and no correction for images while both holes stay compact, so its change from a competing phase is the surer mark. Its error bar is how much the same change, taken from the depths alone, differs in LAK.

| Lines | Phase | Competing phase | Difference of the mean sums (eV) | The same in the competing phase (eV) | Change (eV) |
| --- | --- | --- | --- | --- | --- |
| Br 3d − Ge 3d | S1 | GeBr4 | -54.295 | -54.065 | -0.23 ± 0.02 |

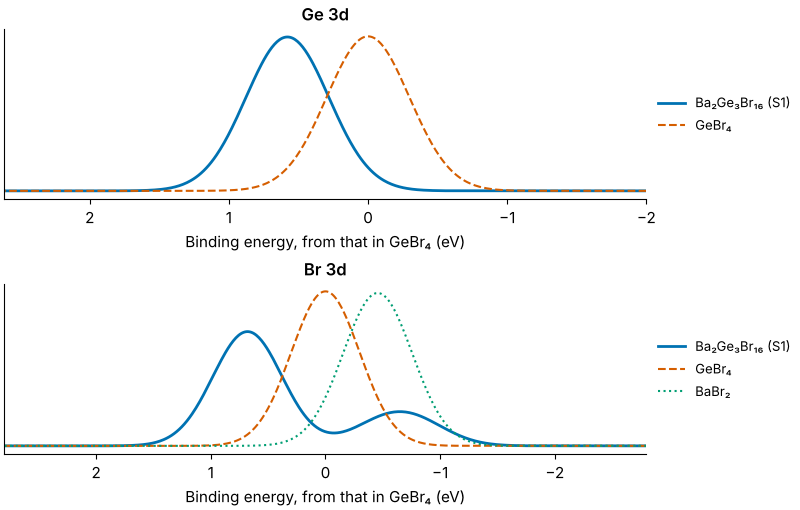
The core-level photoemission lines of Ba2Ge3Br16 (S1) and of its competing phases, with a core hole, in r²SCAN. Each crystal's energies are counted from its own valence top, or Fermi level if it has no gap, so unless both are metals, an offset between two crystals' lines includes the difference between those zeros. Each panel's zero is the mean line of the phase that its axis names. Lines are drawn 0.7 eV wide, without spin–orbit partners or satellites.

Each is the whole time from the start to the converged result. Like runs can differ several times over from one machine to another.

```
```

## Valence photoemission of Ba2Ge3Br16, polymorph S1

An X-ray ejects a valence electron from close to a nucleus, where its orbital is much as in the free atom. So the spectrum is the density of filled states, with each element's s, p, d and f parts weighted by that atomic shell's cross-section: I(E) = Σ (σ/s) × D(E), with s the share that is explained below. The weights fall at different rates as the photons harden, so two photon energies tell the orbitals apart.

The states are from r²SCAN, at a cutoff of 500 eV, on the structure that r²SCAN+rVV10 relaxed, and are repeated in LAK, a meta-GGA of another design, for an error bar. Their energies are Kohn–Sham levels, which put localised bands at too small a binding energy. Spin–orbit splitting, satellites, lifetimes and the angle of emission are left out. Spectra are broadened to 0.6 eV at half height.

A cross-section is for a whole electron, while D(E) counts only the part of each state that lies inside the atoms' spheres. So each cross-section is divided by the share of the free atom's orbital that lies inside the same sphere. That is rough where the share is small, as for a cation's empty outer shells.

Nothing bound by more than 34 eV is shown.

Polymorph S1 has the space group P1 and 42 atoms in its cell.

For reference, GeBr4 and BaBr2 are relaxed in the same way and put through the same calculation. They made up the lowest mixture of competing phases at 0 K in the learned potential of the structure search. DFT may favour another mixture, so a sample that split could hold other phases, with other spectra.

The cross-sections are calculated for free atoms in their ground configurations, in the Hartree–Fock–Slater model, without relativity. For each electron of a shell l they are σ = (4π²αω/3)[l R(l − 1)² + (l + 1) R(l + 1)²]/(2l + 1), with R the radial dipole integral to the continuum. Each orbital is given the cross-section of the element's outermost shell of that kind. Where the filled s or p shell beneath is in the valence too, states within 6 eV of that deep band's peak are given the deep shell's cross-section instead. A d or f part with no such shell in the valence is mostly the neighbours' tails, and gets no weight.

| Shell | Level in the free atom (eV) | Barns per electron at 1.5 keV | Barns per electron at 6 keV | Radius set for the sphere (Å) | Share inside it |
| --- | --- | --- | --- | --- | --- |
| Ge 4s | -14.4 | 744 | 42.5 | 1.2 | 0.66 |
| Ge 4p | -6.4 | 382 | 9.03 | 1.2 | 0.387 |
| Ge 3d | -39.4 | 1880 | 9.91 | 1.2 | 0.997 |
| Br 4s | -23.4 | 1240 | 75.1 | 1.2 | 0.854 |
| Br 4p | -11.2 | 868 | 23.5 | 1.2 | 0.684 |
| Ba 6s | -4.5 | 146 | 10.2 | 1.45 | 0.0748 |
| Ba 5s | -36.0 | 1490 | 103 | 1.45 | 0.961 |
| Ba 6p | -2.7 | 70.7 | 3.51 | 1.45 | 0.0259 |
| Ba 5p | -22.9 | 1370 | 68.1 | 1.45 | 0.907 |
| Ba 5d | -4.9 | 552 | 9.43 | 1.45 | 0.538 |

### Ba2Ge3Br16, polymorph S1

In r²SCAN, on a 4×4×2 mesh, the highest filled level is at -0.7251 eV. The settings and the last cycles are below, and then, as a sample of VASP's projections, those of the highest filled band at the first k-point. The atoms are 6 Ge, 32 Br, 4 Ba, in that order.

```
ENCUT = 500
ISMEAR = 0
SIGMA = 0.03
METAGGA = R2SCAN
LORBIT = 1
RWIGS = 1.2 1.2 1.45

       N       E                     dE             d eps       ncg     rms          rms(c)
DAV:   8    -0.668625197146E+03    0.53838E-04   -0.53994E-05  6736   0.424E-02    0.132E-02
DAV:   9    -0.668625169016E+03    0.28130E-04   -0.96671E-05  7232   0.395E-02
   1 F= -.66862517E+03 E0= -.66862517E+03  d E =-.660325E-21

band   174 # energy   -0.72507409 # occ.  2.00000000
ion      s     py     pz     px    dxy    dyz    dz2    dxz  x2-y2  fy3x2   fxyz   fyz2    fz3   fxz2   fzx2    fx3    tot
    1  0.000  0.000  0.000  0.000  0.000  0.000  0.000  0.000  0.000  0.000  0.000  0.000  0.000  0.000  0.000  0.000  0.000
    2  0.000  0.000  0.000  0.000  0.000  0.000  0.000  0.000  0.000  0.000  0.000  0.000  0.000  0.000  0.000  0.000  0.000
    3  0.000  0.000  0.000  0.000  0.000  0.000  0.000  0.000  0.000  0.000  0.000  0.000  0.000  0.000  0.000  0.000  0.000
    4  0.000  0.000  0.000  0.000  0.000  0.000  0.000  0.000  0.000  0.000  0.000  0.000  0.000  0.000  0.000  0.000  0.000
    5  0.000  0.000  0.000  0.000  0.000  0.000  0.000  0.000  0.000  0.000  0.000  0.000  0.000  0.000  0.000  0.000  0.000
    6  0.000  0.000  0.000  0.000  0.000  0.000  0.000  0.000  0.000  0.000  0.000  0.000  0.000  0.000  0.000  0.000  0.000
    7  0.000  0.080  0.000  0.001  0.000  0.000  0.000  0.000  0.000  0.000  0.000  0.000  0.000  0.000  0.000  0.000  0.082
    8  0.000  0.066  0.000  0.003  0.000  0.000  0.000  0.000  0.000  0.000  0.000  0.000  0.000  0.000  0.000  0.000  0.069
    9  0.000  0.071  0.000  0.003  0.000  0.000  0.000  0.000  0.000  0.000  0.000  0.000  0.000  0.000  0.000  0.000  0.074
   10  0.000  0.075  0.001  0.001  0.000  0.000  0.000  0.000  0.000  0.000  0.000  0.000  0.000  0.000  0.000  0.000  0.076
   11  0.000  0.000  0.000  0.000  0.000  0.000  0.000  0.000  0.000  0.000  0.000  0.000  0.000  0.000  0.000  0.000  0.000
   12  0.000  0.000  0.000  0.000  0.000  0.000  0.000  0.000  0.000  0.000  0.000  0.000  0.000  0.000  0.000  0.000  0.000
   13  0.000  0.000  0.000  0.000  0.000  0.000  0.000  0.000  0.000  0.000  0.000  0.000  0.000  0.000  0.000  0.000  0.000
   14  0.000  0.000  0.000  0.000  0.000  0.000  0.000  0.000  0.000  0.000  0.000  0.000  0.000  0.000  0.000  0.000  0.000
   15  0.000  0.000  0.000  0.000  0.000  0.000  0.000  0.000  0.000  0.000  0.000  0.000  0.000  0.000  0.000  0.000  0.001
   16  0.000  0.000  0.000  0.000  0.000  0.000  0.000  0.000  0.000  0.000  0.000  0.000  0.000  0.000  0.000  0.000  0.000
   17  0.000  0.000  0.000  0.000  0.000  0.000  0.000  0.000  0.000  0.000  0.000  0.000  0.000  0.000  0.000  0.000  0.000
   18  0.000  0.000  0.000  0.000  0.000  0.000  0.000  0.000  0.000  0.000  0.000  0.000  0.000  0.000  0.000  0.000  0.000
   19  0.000  0.000  0.000  0.000  0.000  0.000  0.000  0.000  0.000  0.000  0.000  0.000  0.000  0.000  0.000  0.000  0.000
   20  0.000  0.000  0.000  0.000  0.000  0.000  0.000  0.000  0.000  0.000  0.000  0.000  0.000  0.000  0.000  0.000  0.000
   21  0.000  0.000  0.000  0.000  0.000  0.000  0.000  0.000  0.000  0.000  0.000  0.000  0.000  0.000  0.000  0.000  0.000
   22  0.000  0.000  0.000  0.000  0.000  0.000  0.000  0.000  0.000  0.000  0.000  0.000  0.000  0.000  0.000  0.000  0.000
   23  0.000  0.079  0.000  0.001  0.000  0.000  0.000  0.000  0.000  0.000  0.000  0.000  0.000  0.000  0.000  0.000  0.081
   24  0.000  0.074  0.001  0.001  0.000  0.000  0.000  0.000  0.000  0.000  0.000  0.000  0.000  0.000  0.000  0.000  0.076
   25  0.000  0.070  0.000  0.003  0.000  0.000  0.000  0.000  0.000  0.000  0.000  0.000  0.000  0.000  0.000  0.000  0.074
   26  0.000  0.067  0.000  0.003  0.000  0.000  0.000  0.000  0.000  0.000  0.000  0.000  0.000  0.000  0.000  0.000  0.070
   27  0.000  0.000  0.000  0.000  0.000  0.000  0.000  0.000  0.000  0.000  0.000  0.000  0.000  0.000  0.000  0.000  0.000
   28  0.000  0.000  0.000  0.000  0.000  0.000  0.000  0.000  0.000  0.000  0.000  0.000  0.000  0.000  0.000  0.000  0.000
   29  0.000  0.000  0.000  0.000  0.000  0.000  0.000  0.000  0.000  0.000  0.000  0.000  0.000  0.000  0.000  0.000  0.000
   30  0.000  0.000  0.000  0.000  0.000  0.000  0.000  0.000  0.000  0.000  0.000  0.000  0.000  0.000  0.000  0.000  0.000
   31  0.000  0.000  0.000  0.000  0.000  0.000  0.000  0.000  0.000  0.000  0.000  0.000  0.000  0.000  0.000  0.000  0.000
   32  0.000  0.000  0.000  0.000  0.000  0.000  0.000  0.000  0.000  0.000  0.000  0.000  0.000  0.000  0.000  0.000  0.000
   33  0.000  0.000  0.000  0.000  0.000  0.000  0.000  0.000  0.000  0.000  0.000  0.000  0.000  0.000  0.000  0.000  0.000
   34  0.000  0.000  0.000  0.000  0.000  0.000  0.000  0.000  0.000  0.000  0.000  0.000  0.000  0.000  0.000  0.000  0.000
   35  0.000  0.000  0.000  0.000  0.000  0.000  0.000  0.000  0.000  0.000  0.000  0.000  0.000  0.000  0.000  0.000  0.000
   36  0.000  0.000  0.000  0.000  0.000  0.000  0.000  0.000  0.000  0.000  0.000  0.000  0.000  0.000  0.000  0.000  0.000
   37  0.000  0.000  0.000  0.000  0.000  0.000  0.000  0.000  0.000  0.000  0.000  0.000  0.000  0.000  0.000  0.000  0.000
   38  0.000  0.000  0.000  0.000  0.000  0.000  0.000  0.000  0.000  0.000  0.000  0.000  0.000  0.000  0.000  0.000  0.000
   39  0.000  0.004  0.000  0.000  0.000  0.000  0.000  0.000  0.000  0.000  0.000  0.000  0.000  0.000  0.000  0.000  0.005
   40  0.000  0.004  0.000  0.000  0.000  0.000  0.000  0.000  0.000  0.000  0.000  0.000  0.000  0.000  0.000  0.000  0.005
   41  0.000  0.004  0.000  0.000  0.000  0.000  0.000  0.000  0.000  0.000  0.000  0.000  0.000  0.000  0.000  0.000  0.005
   42  0.000  0.004  0.000  0.000  0.000  0.000  0.000  0.000  0.000  0.000  0.000  0.000  0.000  0.000  0.000  0.000  0.005
tot    0.002  0.598  0.004  0.017  0.002  0.000  0.000  0.000  0.001  0.000  0.001  0.000  0.000  0.000  0.000  0.001  0.626
```

In LAK, on a 4×4×2 mesh, the highest filled level is at -0.6792 eV. The settings and the last cycles are below, and then, as a sample of VASP's projections, those of the highest filled band at the first k-point. The atoms are 6 Ge, 32 Br, 4 Ba, in that order.

```
ENCUT = 500
ISMEAR = 0
SIGMA = 0.03
METAGGA = LAK
LORBIT = 1
RWIGS = 1.2 1.2 1.45

       N       E                     dE             d eps       ncg     rms          rms(c)
DAV:   8     0.727759391522E+03    0.70323E-04   -0.18492E-04  8912   0.448E-02    0.332E-02
DAV:   9     0.727759367491E+03   -0.24031E-04   -0.54250E-05  6400   0.371E-02
   1 F= 0.72775937E+03 E0= 0.72775937E+03  d E =-.518221E-27

band   174 # energy   -0.67926700 # occ.  2.00000000
ion      s     py     pz     px    dxy    dyz    dz2    dxz  x2-y2  fy3x2   fxyz   fyz2    fz3   fxz2   fzx2    fx3    tot
    1  0.000  0.000  0.000  0.000  0.000  0.000  0.000  0.000  0.000  0.000  0.000  0.000  0.000  0.000  0.000  0.000  0.000
    2  0.000  0.000  0.000  0.000  0.000  0.000  0.000  0.000  0.000  0.000  0.000  0.000  0.000  0.000  0.000  0.000  0.000
    3  0.000  0.000  0.000  0.000  0.000  0.000  0.000  0.000  0.000  0.000  0.000  0.000  0.000  0.000  0.000  0.000  0.000
    4  0.000  0.000  0.000  0.000  0.000  0.000  0.000  0.000  0.000  0.000  0.000  0.000  0.000  0.000  0.000  0.000  0.000
    5  0.000  0.000  0.000  0.000  0.000  0.000  0.000  0.000  0.000  0.000  0.000  0.000  0.000  0.000  0.000  0.000  0.000
    6  0.000  0.000  0.000  0.000  0.000  0.000  0.000  0.000  0.000  0.000  0.000  0.000  0.000  0.000  0.000  0.000  0.000
    7  0.000  0.081  0.000  0.002  0.000  0.000  0.000  0.000  0.000  0.000  0.000  0.000  0.000  0.000  0.000  0.000  0.083
    8  0.000  0.064  0.000  0.003  0.000  0.000  0.000  0.000  0.000  0.000  0.000  0.000  0.000  0.000  0.000  0.000  0.067
    9  0.000  0.070  0.000  0.003  0.000  0.000  0.000  0.000  0.000  0.000  0.000  0.000  0.000  0.000  0.000  0.000  0.074
   10  0.000  0.074  0.001  0.001  0.000  0.000  0.000  0.000  0.000  0.000  0.000  0.000  0.000  0.000  0.000  0.000  0.076
   11  0.000  0.000  0.000  0.000  0.000  0.000  0.000  0.000  0.000  0.000  0.000  0.000  0.000  0.000  0.000  0.000  0.000
   12  0.000  0.000  0.000  0.000  0.000  0.000  0.000  0.000  0.000  0.000  0.000  0.000  0.000  0.000  0.000  0.000  0.000
   13  0.000  0.000  0.000  0.000  0.000  0.000  0.000  0.000  0.000  0.000  0.000  0.000  0.000  0.000  0.000  0.000  0.000
   14  0.000  0.000  0.000  0.000  0.000  0.000  0.000  0.000  0.000  0.000  0.000  0.000  0.000  0.000  0.000  0.000  0.000
   15  0.000  0.000  0.000  0.000  0.000  0.000  0.000  0.000  0.000  0.000  0.000  0.000  0.000  0.000  0.000  0.000  0.001
   16  0.000  0.000  0.000  0.000  0.000  0.000  0.000  0.000  0.000  0.000  0.000  0.000  0.000  0.000  0.000  0.000  0.000
   17  0.000  0.000  0.000  0.000  0.000  0.000  0.000  0.000  0.000  0.000  0.000  0.000  0.000  0.000  0.000  0.000  0.000
   18  0.000  0.000  0.000  0.000  0.000  0.000  0.000  0.000  0.000  0.000  0.000  0.000  0.000  0.000  0.000  0.000  0.000
   19  0.000  0.000  0.000  0.000  0.000  0.000  0.000  0.000  0.000  0.000  0.000  0.000  0.000  0.000  0.000  0.000  0.000
   20  0.000  0.000  0.000  0.000  0.000  0.000  0.000  0.000  0.000  0.000  0.000  0.000  0.000  0.000  0.000  0.000  0.000
   21  0.000  0.000  0.000  0.000  0.000  0.000  0.000  0.000  0.000  0.000  0.000  0.000  0.000  0.000  0.000  0.000  0.000
   22  0.000  0.000  0.000  0.000  0.000  0.000  0.000  0.000  0.000  0.000  0.000  0.000  0.000  0.000  0.000  0.000  0.000
   23  0.000  0.080  0.000  0.002  0.000  0.000  0.000  0.000  0.000  0.000  0.000  0.000  0.000  0.000  0.000  0.000  0.082
   24  0.000  0.073  0.001  0.001  0.000  0.000  0.000  0.000  0.000  0.000  0.000  0.000  0.000  0.000  0.000  0.000  0.075
   25  0.000  0.069  0.000  0.003  0.000  0.000  0.000  0.000  0.000  0.000  0.000  0.000  0.000  0.000  0.000  0.000  0.073
   26  0.000  0.065  0.000  0.003  0.000  0.000  0.000  0.000  0.000  0.000  0.000  0.000  0.000  0.000  0.000  0.000  0.069
   27  0.000  0.000  0.000  0.000  0.000  0.000  0.000  0.000  0.000  0.000  0.000  0.000  0.000  0.000  0.000  0.000  0.000
   28  0.000  0.000  0.000  0.000  0.000  0.000  0.000  0.000  0.000  0.000  0.000  0.000  0.000  0.000  0.000  0.000  0.000
   29  0.000  0.000  0.000  0.000  0.000  0.000  0.000  0.000  0.000  0.000  0.000  0.000  0.000  0.000  0.000  0.000  0.000
   30  0.000  0.000  0.000  0.000  0.000  0.000  0.000  0.000  0.000  0.000  0.000  0.000  0.000  0.000  0.000  0.000  0.000
   31  0.000  0.000  0.000  0.000  0.000  0.000  0.000  0.000  0.000  0.000  0.000  0.000  0.000  0.000  0.000  0.000  0.000
   32  0.000  0.000  0.000  0.000  0.000  0.000  0.000  0.000  0.000  0.000  0.000  0.000  0.000  0.000  0.000  0.000  0.000
   33  0.000  0.000  0.000  0.000  0.000  0.000  0.000  0.000  0.000  0.000  0.000  0.000  0.000  0.000  0.000  0.000  0.000
   34  0.000  0.000  0.000  0.000  0.000  0.000  0.000  0.000  0.000  0.000  0.000  0.000  0.000  0.000  0.000  0.000  0.000
   35  0.000  0.000  0.000  0.000  0.000  0.000  0.000  0.000  0.000  0.000  0.000  0.000  0.000  0.000  0.000  0.000  0.000
   36  0.000  0.000  0.000  0.000  0.000  0.000  0.000  0.000  0.000  0.000  0.000  0.000  0.000  0.000  0.000  0.000  0.000
   37  0.000  0.000  0.000  0.000  0.000  0.000  0.000  0.000  0.000  0.000  0.000  0.000  0.000  0.000  0.000  0.000  0.000
   38  0.000  0.000  0.000  0.000  0.000  0.000  0.000  0.000  0.000  0.000  0.000  0.000  0.000  0.000  0.000  0.000  0.000
   39  0.000  0.004  0.000  0.000  0.000  0.000  0.000  0.000  0.000  0.000  0.000  0.000  0.000  0.000  0.000  0.000  0.005
   40  0.000  0.004  0.000  0.000  0.000  0.000  0.000  0.000  0.000  0.000  0.000  0.000  0.000  0.000  0.000  0.000  0.005
   41  0.000  0.004  0.000  0.000  0.000  0.000  0.000  0.000  0.000  0.000  0.000  0.000  0.000  0.000  0.000  0.000  0.005
   42  0.000  0.004  0.000  0.000  0.000  0.000  0.000  0.000  0.000  0.000  0.000  0.000  0.000  0.000  0.000  0.000  0.005
tot    0.002  0.593  0.004  0.019  0.002  0.000  0.000  0.000  0.001  0.000  0.001  0.000  0.000  0.000  0.000  0.001  0.623
```

The filled states of r²SCAN, per eV and atom, summed from VASP's projections with a Gaussian of standard deviation 0.15 eV, and the two spectra in barns per eV and atom, are below. Rows with next to no filled states are left out.

| Binding energy (eV) | Ge s | Ge p | Ge d | Br s | Br p | Br d | Ba s | Ba p | Ba d | At 1.5 keV | At 6 keV |
| --- | --- | --- | --- | --- | --- | --- | --- | --- | --- | --- | --- |
| -0.4 | 0.000 | 0.000 | 0.000 | 0.000 | 0.003 | 0.000 | 0.000 | 0.000 | 0.000 | 44.9 | 1.24 |
| -0.2 | 0.000 | 0.000 | 0.000 | 0.000 | 0.057 | 0.000 | 0.000 | 0.001 | 0.000 | 159 | 4.41 |
| 0.0 | 0.001 | 0.001 | 0.000 | 0.001 | 0.283 | 0.000 | 0.000 | 0.003 | 0.003 | 350 | 9.68 |
| 0.2 | 0.001 | 0.002 | 0.000 | 0.002 | 0.451 | 0.001 | 0.000 | 0.005 | 0.005 | 540 | 14.9 |
| 0.4 | 0.001 | 0.002 | 0.001 | 0.001 | 0.470 | 0.000 | 0.000 | 0.005 | 0.007 | 725 | 20 |
| 0.6 | 0.001 | 0.002 | 0.002 | 0.001 | 0.695 | 0.000 | 0.000 | 0.006 | 0.007 | 999 | 27.4 |
| 0.8 | 0.001 | 0.002 | 0.004 | 0.002 | 1.120 | 0.000 | 0.000 | 0.007 | 0.005 | 1320 | 35.9 |
| 1.0 | 0.001 | 0.002 | 0.007 | 0.002 | 1.241 | 0.000 | 0.000 | 0.007 | 0.005 | 1500 | 40.8 |
| 1.2 | 0.001 | 0.003 | 0.009 | 0.002 | 1.183 | 0.000 | 0.001 | 0.007 | 0.005 | 1490 | 40.4 |
| 1.4 | 0.001 | 0.004 | 0.009 | 0.003 | 1.035 | 0.000 | 0.001 | 0.008 | 0.007 | 1340 | 36.6 |
| 1.6 | 0.001 | 0.004 | 0.008 | 0.003 | 0.837 | 0.000 | 0.002 | 0.009 | 0.008 | 1150 | 31.5 |
| 1.8 | 0.001 | 0.004 | 0.008 | 0.003 | 0.691 | 0.000 | 0.002 | 0.006 | 0.005 | 1000 | 27.4 |
| 2.0 | 0.000 | 0.004 | 0.011 | 0.003 | 0.732 | 0.000 | 0.002 | 0.003 | 0.002 | 887 | 24.1 |
| 2.2 | 0.000 | 0.002 | 0.009 | 0.002 | 0.613 | 0.000 | 0.002 | 0.002 | 0.001 | 680 | 18.4 |
| 2.4 | 0.000 | 0.001 | 0.003 | 0.001 | 0.216 | 0.000 | 0.000 | 0.000 | 0.000 | 378 | 10.2 |
| 2.6 | 0.000 | 0.000 | 0.000 | 0.000 | 0.029 | 0.000 | 0.000 | 0.000 | 0.000 | 137 | 3.69 |
| 2.8 | 0.000 | 0.000 | 0.000 | 0.000 | 0.002 | 0.000 | 0.000 | 0.000 | 0.000 | 32.3 | 0.87 |
| 3.2 | 0.000 | 0.001 | 0.000 | 0.000 | 0.002 | 0.000 | 0.000 | 0.000 | 0.000 | 69.1 | 1.89 |
| 3.4 | 0.000 | 0.018 | 0.001 | 0.002 | 0.062 | 0.001 | 0.000 | 0.000 | 0.000 | 262 | 7.2 |
| 3.6 | 0.000 | 0.107 | 0.003 | 0.014 | 0.381 | 0.005 | 0.000 | 0.000 | 0.000 | 599 | 16.4 |
| 3.8 | 0.000 | 0.200 | 0.005 | 0.026 | 0.723 | 0.008 | 0.000 | 0.000 | 0.000 | 837 | 22.9 |
| 4.0 | 0.000 | 0.151 | 0.004 | 0.019 | 0.555 | 0.006 | 0.000 | 0.000 | 0.000 | 727 | 19.9 |
| 4.2 | 0.000 | 0.044 | 0.001 | 0.005 | 0.163 | 0.002 | 0.000 | 0.000 | 0.000 | 394 | 10.8 |
| 4.4 | 0.000 | 0.004 | 0.000 | 0.000 | 0.015 | 0.000 | 0.000 | 0.000 | 0.000 | 131 | 3.59 |
| 7.4 | 0.007 | 0.000 | 0.000 | 0.003 | 0.004 | 0.000 | 0.000 | 0.000 | 0.000 | 106 | 5.18 |
| 7.6 | 0.101 | 0.000 | 0.000 | 0.042 | 0.058 | 0.003 | 0.000 | 0.000 | 0.000 | 269 | 13.2 |
| 7.8 | 0.254 | 0.000 | 0.000 | 0.106 | 0.146 | 0.007 | 0.000 | 0.000 | 0.000 | 372 | 18.2 |
| 8.0 | 0.113 | 0.000 | 0.000 | 0.047 | 0.065 | 0.003 | 0.000 | 0.000 | 0.000 | 280 | 13.7 |
| 8.2 | 0.009 | 0.000 | 0.000 | 0.004 | 0.005 | 0.000 | 0.000 | 0.000 | 0.000 | 114 | 5.58 |
| 10.4 | 0.000 | 0.000 | 0.000 | 0.000 | 0.000 | 0.000 | 0.000 | 0.001 | 0.000 | 40.9 | 2.07 |
| 10.6 | 0.000 | 0.000 | 0.000 | 0.004 | 0.000 | 0.000 | 0.000 | 0.028 | 0.000 | 179 | 9.04 |
| 10.8 | 0.000 | 0.000 | 0.000 | 0.030 | 0.001 | 0.000 | 0.000 | 0.225 | 0.000 | 485 | 24.4 |
| 11.0 | 0.000 | 0.000 | 0.000 | 0.053 | 0.002 | 0.000 | 0.000 | 0.609 | 0.000 | 846 | 42.4 |
| 11.2 | 0.000 | 0.000 | 0.000 | 0.033 | 0.004 | 0.000 | 0.000 | 0.836 | 0.000 | 954 | 47.6 |
| 11.4 | 0.000 | 0.000 | 0.000 | 0.009 | 0.002 | 0.000 | 0.000 | 0.456 | 0.000 | 680 | 33.9 |
| 11.6 | 0.000 | 0.000 | 0.000 | 0.001 | 0.000 | 0.000 | 0.000 | 0.068 | 0.000 | 296 | 14.7 |
| 11.8 | 0.000 | 0.000 | 0.000 | 0.000 | 0.000 | 0.000 | 0.000 | 0.002 | 0.000 | 75.8 | 3.76 |
| 12.6 | 0.000 | 0.000 | 0.000 | 0.005 | 0.000 | 0.000 | 0.000 | 0.000 | 0.000 | 61.4 | 3.67 |
| 12.8 | 0.000 | 0.000 | 0.000 | 0.081 | 0.000 | 0.000 | 0.000 | 0.003 | 0.000 | 189 | 11.3 |
| 13.0 | 0.000 | 0.000 | 0.000 | 0.285 | 0.000 | 0.000 | 0.000 | 0.014 | 0.000 | 357 | 21.3 |
| 13.2 | 0.000 | 0.000 | 0.000 | 0.330 | 0.000 | 0.000 | 0.000 | 0.023 | 0.000 | 461 | 27.4 |
| 13.4 | 0.000 | 0.000 | 0.000 | 0.317 | 0.000 | 0.000 | 0.000 | 0.033 | 0.000 | 448 | 26.6 |
| 13.6 | 0.000 | 0.000 | 0.000 | 0.233 | 0.000 | 0.000 | 0.000 | 0.028 | 0.000 | 333 | 19.7 |
| 13.8 | 0.000 | 0.000 | 0.000 | 0.045 | 0.000 | 0.000 | 0.000 | 0.006 | 0.000 | 236 | 14 |
| 14.0 | 0.000 | 0.001 | 0.000 | 0.047 | 0.000 | 0.000 | 0.000 | 0.000 | 0.000 | 426 | 25.2 |
| 14.2 | 0.000 | 0.013 | 0.005 | 0.582 | 0.003 | 0.000 | 0.000 | 0.000 | 0.000 | 1000 | 59.1 |
| 14.4 | 0.001 | 0.033 | 0.013 | 1.535 | 0.006 | 0.000 | 0.000 | 0.000 | 0.000 | 1440 | 85.2 |
| 14.6 | 0.000 | 0.019 | 0.007 | 0.891 | 0.004 | 0.000 | 0.000 | 0.001 | 0.000 | 1170 | 69.4 |
| 14.8 | 0.000 | 0.002 | 0.001 | 0.115 | 0.000 | 0.000 | 0.000 | 0.000 | 0.000 | 559 | 33.1 |
| 15.0 | 0.002 | 0.000 | 0.000 | 0.017 | 0.000 | 0.000 | 0.000 | 0.000 | 0.000 | 263 | 15.6 |
| 15.2 | 0.028 | 0.000 | 0.000 | 0.183 | 0.004 | 0.001 | 0.000 | 0.000 | 0.000 | 345 | 20.5 |
| 15.4 | 0.068 | 0.000 | 0.000 | 0.452 | 0.011 | 0.001 | 0.000 | 0.000 | 0.000 | 454 | 27 |
| 15.6 | 0.032 | 0.000 | 0.000 | 0.215 | 0.005 | 0.001 | 0.000 | 0.000 | 0.000 | 345 | 20.5 |
| 15.8 | 0.003 | 0.000 | 0.000 | 0.020 | 0.000 | 0.000 | 0.000 | 0.000 | 0.000 | 145 | 8.62 |
| 25.0 | 0.000 | 0.000 | 0.017 | 0.000 | 0.000 | 0.000 | 0.000 | 0.000 | 0.000 | 592 | 3.15 |
| 25.2 | 0.000 | 0.000 | 0.508 | 0.000 | 0.000 | 0.000 | 0.000 | 0.000 | 0.000 | 2020 | 10.7 |
| 25.4 | 0.000 | 0.000 | 2.845 | 0.003 | 0.002 | 0.001 | 0.000 | 0.000 | 0.000 | 3770 | 20.1 |
| 25.6 | 0.000 | 0.000 | 3.040 | 0.004 | 0.002 | 0.001 | 0.000 | 0.000 | 0.000 | 3860 | 20.7 |
| 25.8 | 0.000 | 0.000 | 0.618 | 0.001 | 0.001 | 0.000 | 0.000 | 0.000 | 0.000 | 2180 | 12.6 |
| 26.0 | 0.000 | 0.000 | 0.024 | 0.000 | 0.000 | 0.000 | 0.005 | 0.000 | 0.000 | 751 | 9.43 |
| 26.2 | 0.000 | 0.000 | 0.000 | 0.000 | 0.000 | 0.000 | 0.107 | 0.000 | 0.000 | 366 | 18.2 |
| 26.4 | 0.000 | 0.000 | 0.000 | 0.000 | 0.000 | 0.000 | 0.429 | 0.000 | 0.000 | 421 | 28.6 |
| 26.6 | 0.000 | 0.000 | 0.000 | 0.000 | 0.000 | 0.000 | 0.294 | 0.000 | 0.000 | 361 | 25 |
| 26.8 | 0.000 | 0.000 | 0.000 | 0.000 | 0.000 | 0.000 | 0.034 | 0.000 | 0.000 | 171 | 11.9 |
| 27.0 | 0.000 | 0.000 | 0.000 | 0.000 | 0.000 | 0.000 | 0.001 | 0.000 | 0.000 | 43.7 | 3.04 |

The peaks at 1.5 keV are below. A peak's place in LAK is the energy that has the same share of the electrons above it.

| Phase | Binding energy (eV) | In LAK (eV) | Height (b/eV per atom) | Made of |
| --- | --- | --- | --- | --- |
| S1 | 1.1 ± <0.1 | 1.1 | 1510 | Br p 97% |
| S1 | 3.8 ± <0.1 | 3.8 | 837 | Br p 79%, Ge p 17% |
| S1 | 7.8 ± 0.1 | 7.7 | 372 | Ge s 46%, Br p 30%, Br s 25% |
| S1 | 11.2 ± <0.1 | 11.2 | 954 | Ba p 95% |
| S1 | 13.3 ± <0.1 | 13.3 | 469 | Br s 92% |
| S1 | 14.4 ± <0.1 | 14.4 | 1440 | Br s 97% |
| S1 | 15.4 ± <0.1 | 15.4 | 454 | Br s 88%, Ge s 10% |
| S1 | 25.5 ± 0.1 | 25.6 | 4110 | Ge d 100% |

### GeBr4, a competing phase

In r²SCAN, on a 3×3×3 mesh, the highest filled level is at -1.6675 eV. The settings and the last cycles are below, and then, as a sample of VASP's projections, those of the highest filled band at the first k-point. The atoms are 8 Ge, 32 Br, in that order.

```
ENCUT = 500
ISMEAR = 0
SIGMA = 0.03
METAGGA = R2SCAN
LORBIT = 1
RWIGS = 1.2 1.2

       N       E                     dE             d eps       ncg     rms          rms(c)
DAV:   5    -0.563184133110E+03   -0.16732E-03   -0.22514E-03  2056   0.224E-01    0.367E-02
DAV:   6    -0.563184101211E+03    0.31899E-04   -0.19466E-04  1352   0.951E-02
   1 F= -.56318410E+03 E0= -.56318410E+03  d E =-.336881E-13

band   168 # energy   -1.66746024 # occ.  2.00000000
ion      s     py     pz     px    dxy    dyz    dz2    dxz  x2-y2    tot
    1  0.000  0.000  0.000  0.000  0.000  0.000  0.000  0.000  0.000  0.000
    2  0.000  0.000  0.000  0.000  0.000  0.000  0.000  0.000  0.000  0.000
    3  0.000  0.000  0.000  0.000  0.000  0.000  0.000  0.000  0.000  0.000
    4  0.000  0.000  0.000  0.000  0.000  0.000  0.000  0.000  0.000  0.000
    5  0.000  0.000  0.000  0.000  0.000  0.000  0.000  0.000  0.000  0.000
    6  0.000  0.000  0.000  0.000  0.000  0.000  0.000  0.000  0.000  0.000
    7  0.000  0.000  0.000  0.000  0.000  0.000  0.000  0.000  0.000  0.000
    8  0.000  0.000  0.000  0.000  0.000  0.000  0.000  0.000  0.000  0.000
    9  0.000  0.011  0.025  0.000  0.000  0.000  0.000  0.000  0.000  0.036
   10  0.000  0.002  0.004  0.013  0.000  0.000  0.000  0.000  0.000  0.019
   11  0.000  0.002  0.004  0.013  0.000  0.000  0.000  0.000  0.000  0.019
   12  0.000  0.002  0.004  0.013  0.000  0.000  0.000  0.000  0.000  0.019
   13  0.000  0.001  0.000  0.002  0.000  0.000  0.000  0.000  0.000  0.003
   14  0.000  0.011  0.025  0.000  0.000  0.000  0.000  0.000  0.000  0.036
   15  0.000  0.011  0.025  0.000  0.000  0.000  0.000  0.000  0.000  0.036
   16  0.000  0.002  0.004  0.013  0.000  0.000  0.000  0.000  0.000  0.019
   17  0.000  0.006  0.001  0.016  0.000  0.000  0.000  0.000  0.000  0.023
   18  0.000  0.001  0.000  0.002  0.000  0.000  0.000  0.000  0.000  0.003
   19  0.000  0.001  0.000  0.002  0.000  0.000  0.000  0.000  0.000  0.003
   20  0.000  0.001  0.000  0.002  0.000  0.000  0.000  0.000  0.000  0.003
   21  0.000  0.006  0.001  0.016  0.000  0.000  0.000  0.000  0.000  0.023
   22  0.000  0.001  0.000  0.002  0.000  0.000  0.000  0.000  0.000  0.003
   23  0.000  0.006  0.001  0.016  0.000  0.000  0.000  0.000  0.000  0.023
   24  0.000  0.001  0.000  0.002  0.000  0.000  0.000  0.000  0.000  0.003
   25  0.000  0.010  0.025  0.000  0.000  0.000  0.000  0.000  0.000  0.035
   26  0.000  0.001  0.000  0.002  0.000  0.000  0.000  0.000  0.000  0.003
   27  0.000  0.005  0.001  0.016  0.000  0.000  0.000  0.000  0.000  0.023
   28  0.000  0.010  0.025  0.000  0.000  0.000  0.000  0.000  0.000  0.035
   29  0.000  0.005  0.001  0.016  0.000  0.000  0.000  0.000  0.000  0.023
   30  0.000  0.002  0.004  0.013  0.000  0.000  0.000  0.000  0.000  0.019
   31  0.000  0.002  0.004  0.013  0.000  0.000  0.000  0.000  0.000  0.019
   32  0.000  0.006  0.001  0.016  0.000  0.000  0.000  0.000  0.000  0.023
   33  0.000  0.011  0.025  0.000  0.000  0.000  0.000  0.000  0.000  0.036
   34  0.000  0.002  0.004  0.013  0.000  0.000  0.000  0.000  0.000  0.019
   35  0.000  0.002  0.004  0.013  0.000  0.000  0.000  0.000  0.000  0.019
   36  0.000  0.001  0.000  0.002  0.000  0.000  0.000  0.000  0.000  0.003
   37  0.000  0.005  0.001  0.016  0.000  0.000  0.000  0.000  0.000  0.023
   38  0.000  0.005  0.001  0.016  0.000  0.000  0.000  0.000  0.000  0.023
   39  0.000  0.010  0.025  0.000  0.000  0.000  0.000  0.000  0.000  0.035
   40  0.000  0.010  0.025  0.000  0.000  0.000  0.000  0.000  0.000  0.035
tot    0.000  0.148  0.244  0.248  0.000  0.000  0.001  0.000  0.000  0.641
```

In LAK, on a 3×3×3 mesh, the highest filled level is at -1.6507 eV. The settings and the last cycles are below, and then, as a sample of VASP's projections, those of the highest filled band at the first k-point. The atoms are 8 Ge, 32 Br, in that order.

```
ENCUT = 500
ISMEAR = 0
SIGMA = 0.03
METAGGA = LAK
LORBIT = 1
RWIGS = 1.2 1.2

       N       E                     dE             d eps       ncg     rms          rms(c)
DAV:   6     0.631575343735E+03   -0.24315E-03   -0.20536E-03  2120   0.114E-01    0.108E-01
DAV:   7     0.631575357539E+03    0.13804E-04   -0.25308E-04  1712   0.526E-02
   1 F= 0.63157536E+03 E0= 0.63157536E+03  d E =-.345663E-28

band   168 # energy   -1.65067985 # occ.  2.00000000
ion      s     py     pz     px    dxy    dyz    dz2    dxz  x2-y2    tot
    1  0.000  0.000  0.000  0.000  0.000  0.000  0.000  0.000  0.000  0.000
    2  0.000  0.000  0.000  0.000  0.000  0.000  0.000  0.000  0.000  0.000
    3  0.000  0.000  0.000  0.000  0.000  0.000  0.000  0.000  0.000  0.000
    4  0.000  0.000  0.000  0.000  0.000  0.000  0.000  0.000  0.000  0.000
    5  0.000  0.000  0.000  0.000  0.000  0.000  0.000  0.000  0.000  0.000
    6  0.000  0.000  0.000  0.000  0.000  0.000  0.000  0.000  0.000  0.000
    7  0.000  0.000  0.000  0.000  0.000  0.000  0.000  0.000  0.000  0.000
    8  0.000  0.000  0.000  0.000  0.000  0.000  0.000  0.000  0.000  0.000
    9  0.000  0.011  0.025  0.000  0.000  0.000  0.000  0.000  0.000  0.036
   10  0.000  0.002  0.004  0.013  0.000  0.000  0.000  0.000  0.000  0.018
   11  0.000  0.002  0.004  0.013  0.000  0.000  0.000  0.000  0.000  0.018
   12  0.000  0.002  0.004  0.013  0.000  0.000  0.000  0.000  0.000  0.018
   13  0.000  0.001  0.000  0.002  0.000  0.000  0.000  0.000  0.000  0.003
   14  0.000  0.011  0.025  0.000  0.000  0.000  0.000  0.000  0.000  0.036
   15  0.000  0.011  0.025  0.000  0.000  0.000  0.000  0.000  0.000  0.036
   16  0.000  0.002  0.004  0.013  0.000  0.000  0.000  0.000  0.000  0.019
   17  0.000  0.005  0.001  0.016  0.000  0.000  0.000  0.000  0.000  0.022
   18  0.000  0.001  0.000  0.002  0.000  0.000  0.000  0.000  0.000  0.003
   19  0.000  0.001  0.000  0.002  0.000  0.000  0.000  0.000  0.000  0.003
   20  0.000  0.001  0.000  0.002  0.000  0.000  0.000  0.000  0.000  0.003
   21  0.000  0.005  0.001  0.016  0.000  0.000  0.000  0.000  0.000  0.022
   22  0.000  0.001  0.000  0.002  0.000  0.000  0.000  0.000  0.000  0.003
   23  0.000  0.005  0.001  0.016  0.000  0.000  0.000  0.000  0.000  0.022
   24  0.000  0.001  0.000  0.002  0.000  0.000  0.000  0.000  0.000  0.003
   25  0.000  0.011  0.025  0.000  0.000  0.000  0.000  0.000  0.000  0.036
   26  0.000  0.001  0.000  0.002  0.000  0.000  0.000  0.000  0.000  0.003
   27  0.000  0.005  0.001  0.016  0.000  0.000  0.000  0.000  0.000  0.022
   28  0.000  0.011  0.025  0.000  0.000  0.000  0.000  0.000  0.000  0.036
   29  0.000  0.006  0.001  0.016  0.000  0.000  0.000  0.000  0.000  0.022
   30  0.000  0.002  0.004  0.013  0.000  0.000  0.000  0.000  0.000  0.019
   31  0.000  0.002  0.004  0.013  0.000  0.000  0.000  0.000  0.000  0.019
   32  0.000  0.005  0.001  0.016  0.000  0.000  0.000  0.000  0.000  0.022
   33  0.000  0.011  0.025  0.000  0.000  0.000  0.000  0.000  0.000  0.036
   34  0.000  0.002  0.004  0.013  0.000  0.000  0.000  0.000  0.000  0.019
   35  0.000  0.002  0.004  0.013  0.000  0.000  0.000  0.000  0.000  0.018
   36  0.000  0.001  0.000  0.002  0.000  0.000  0.000  0.000  0.000  0.003
   37  0.000  0.006  0.001  0.016  0.000  0.000  0.000  0.000  0.000  0.022
   38  0.000  0.005  0.001  0.016  0.000  0.000  0.000  0.000  0.000  0.022
   39  0.000  0.011  0.025  0.000  0.000  0.000  0.000  0.000  0.000  0.036
   40  0.000  0.011  0.025  0.000  0.000  0.000  0.000  0.000  0.000  0.036
tot    0.000  0.149  0.245  0.243  0.000  0.000  0.001  0.000  0.000  0.639
```

The filled states of r²SCAN, per eV and atom, summed from VASP's projections with a Gaussian of standard deviation 0.15 eV, and the two spectra in barns per eV and atom, are below. Rows with next to no filled states are left out.

| Binding energy (eV) | Ge s | Ge p | Ge d | Br s | Br p | Br d | At 1.5 keV | At 6 keV |
| --- | --- | --- | --- | --- | --- | --- | --- | --- |
| -0.4 | 0.000 | 0.000 | 0.000 | 0.000 | 0.006 | 0.000 | 143 | 3.86 |
| -0.2 | 0.000 | 0.000 | 0.001 | 0.000 | 0.173 | 0.000 | 529 | 14.2 |
| 0.0 | 0.000 | 0.000 | 0.005 | 0.000 | 0.992 | 0.000 | 1180 | 31.6 |
| 0.2 | 0.000 | 0.001 | 0.010 | 0.000 | 1.647 | 0.000 | 1690 | 45.4 |
| 0.4 | 0.001 | 0.003 | 0.013 | 0.001 | 1.480 | 0.000 | 1750 | 47 |
| 0.6 | 0.001 | 0.004 | 0.013 | 0.002 | 1.147 | 0.000 | 1490 | 39.8 |
| 0.8 | 0.001 | 0.005 | 0.012 | 0.003 | 0.797 | 0.000 | 1210 | 32.3 |
| 1.0 | 0.001 | 0.008 | 0.013 | 0.004 | 0.775 | 0.000 | 1080 | 28.9 |
| 1.2 | 0.001 | 0.008 | 0.015 | 0.005 | 0.851 | 0.000 | 1040 | 27.8 |
| 1.4 | 0.001 | 0.006 | 0.013 | 0.005 | 0.771 | 0.000 | 904 | 24.2 |
| 1.6 | 0.000 | 0.003 | 0.009 | 0.003 | 0.506 | 0.000 | 622 | 16.7 |
| 1.8 | 0.000 | 0.001 | 0.002 | 0.001 | 0.146 | 0.000 | 305 | 8.15 |
| 2.0 | 0.000 | 0.000 | 0.000 | 0.000 | 0.011 | 0.000 | 97.4 | 2.61 |
| 2.4 | 0.000 | 0.000 | 0.000 | 0.000 | 0.001 | 0.000 | 46.3 | 1.27 |
| 2.6 | 0.000 | 0.007 | 0.000 | 0.001 | 0.026 | 0.000 | 207 | 5.68 |
| 2.8 | 0.000 | 0.080 | 0.002 | 0.011 | 0.277 | 0.003 | 576 | 15.8 |
| 3.0 | 0.000 | 0.219 | 0.006 | 0.030 | 0.773 | 0.009 | 994 | 27.2 |
| 3.2 | 0.000 | 0.245 | 0.006 | 0.032 | 0.885 | 0.009 | 1110 | 30.4 |
| 3.4 | 0.000 | 0.152 | 0.004 | 0.019 | 0.561 | 0.005 | 819 | 22.4 |
| 3.6 | 0.000 | 0.035 | 0.001 | 0.004 | 0.132 | 0.001 | 392 | 10.7 |
| 3.8 | 0.000 | 0.002 | 0.000 | 0.000 | 0.008 | 0.000 | 117 | 3.19 |
| 6.6 | 0.001 | 0.000 | 0.000 | 0.000 | 0.001 | 0.000 | 66.8 | 3.27 |
| 6.8 | 0.040 | 0.000 | 0.000 | 0.017 | 0.023 | 0.001 | 238 | 11.7 |
| 7.0 | 0.255 | 0.000 | 0.000 | 0.109 | 0.149 | 0.007 | 464 | 22.7 |
| 7.2 | 0.305 | 0.000 | 0.000 | 0.128 | 0.177 | 0.009 | 495 | 24.2 |
| 7.4 | 0.071 | 0.000 | 0.000 | 0.029 | 0.041 | 0.002 | 290 | 14.2 |
| 7.6 | 0.003 | 0.000 | 0.000 | 0.001 | 0.002 | 0.000 | 93.5 | 4.57 |
| 13.2 | 0.000 | 0.000 | 0.000 | 0.008 | 0.000 | 0.000 | 254 | 15 |
| 13.4 | 0.000 | 0.006 | 0.002 | 0.255 | 0.001 | 0.000 | 908 | 53.7 |
| 13.6 | 0.000 | 0.035 | 0.014 | 1.585 | 0.006 | 0.000 | 1790 | 106 |
| 13.8 | 0.000 | 0.044 | 0.017 | 2.010 | 0.008 | 0.000 | 1970 | 117 |
| 14.0 | 0.000 | 0.012 | 0.005 | 0.554 | 0.002 | 0.000 | 1220 | 72 |
| 14.2 | 0.000 | 0.001 | 0.000 | 0.035 | 0.000 | 0.000 | 489 | 28.9 |
| 14.4 | 0.011 | 0.000 | 0.000 | 0.069 | 0.002 | 0.000 | 358 | 21.3 |
| 14.6 | 0.069 | 0.000 | 0.000 | 0.445 | 0.011 | 0.000 | 563 | 33.5 |
| 14.8 | 0.087 | 0.000 | 0.000 | 0.562 | 0.013 | 0.000 | 608 | 36.1 |
| 15.0 | 0.023 | 0.000 | 0.000 | 0.148 | 0.003 | 0.000 | 368 | 21.9 |
| 15.2 | 0.001 | 0.000 | 0.000 | 0.009 | 0.000 | 0.000 | 124 | 7.37 |
| 24.2 | 0.000 | 0.000 | 0.001 | 0.000 | 0.000 | 0.000 | 247 | 1.31 |
| 24.4 | 0.000 | 0.000 | 0.077 | 0.000 | 0.000 | 0.000 | 1290 | 6.85 |
| 24.6 | 0.000 | 0.000 | 1.436 | 0.001 | 0.000 | 0.000 | 3670 | 19.5 |
| 24.8 | 0.000 | 0.000 | 4.919 | 0.004 | 0.001 | 0.000 | 5700 | 30.3 |
| 25.0 | 0.000 | 0.000 | 3.084 | 0.003 | 0.000 | 0.000 | 4820 | 25.7 |
| 25.2 | 0.000 | 0.000 | 0.350 | 0.000 | 0.000 | 0.000 | 2220 | 11.8 |
| 25.4 | 0.000 | 0.000 | 0.007 | 0.000 | 0.000 | 0.000 | 558 | 2.97 |

The peaks at 1.5 keV are below. A peak's place in LAK is the energy that has the same share of the electrons above it.

| Phase | Binding energy (eV) | In LAK (eV) | Height (b/eV per atom) | Made of |
| --- | --- | --- | --- | --- |
| GeBr4 | 0.3 ± <0.1 | 0.3 | 1780 | Br p 99% |
| GeBr4 | 3.2 ± <0.1 | 3.2 | 1110 | Br p 79%, Ge p 17% |
| GeBr4 | 7.1 ± 0.1 | 7.0 | 517 | Ge s 45%, Br p 30%, Br s 25% |
| GeBr4 | 13.7 ± <0.1 | 13.7 | 2020 | Br s 97% |
| GeBr4 | 14.7 ± <0.1 | 14.7 | 628 | Br s 88%, Ge s 10% |
| GeBr4 | 24.8 ± <0.1 | 24.8 | 5700 | Ge d 100% |

### BaBr2, a competing phase

In r²SCAN, on a 6×4×3 mesh, the highest filled level is at 1.0703 eV. The settings and the last cycles are below, and then, as a sample of VASP's projections, those of the highest filled band at the first k-point. The atoms are 8 Br, 4 Ba, in that order.

```
ENCUT = 500
ISMEAR = 0
SIGMA = 0.03
METAGGA = R2SCAN
LORBIT = 1
RWIGS = 1.2 1.45

       N       E                     dE             d eps       ncg     rms          rms(c)
DAV:   7    -0.247697792339E+03   -0.15464E-04   -0.40245E-05  2435   0.368E-02    0.114E-02
DAV:   8    -0.247697792011E+03    0.32753E-06   -0.43944E-06  2208   0.324E-02
   1 F= -.24769779E+03 E0= -.24769779E+03  d E =-.709814E-29

band    48 # energy    1.07034069 # occ.  2.00000000
ion      s     py     pz     px    dxy    dyz    dz2    dxz  x2-y2  fy3x2   fxyz   fyz2    fz3   fxz2   fzx2    fx3    tot
    1  0.000  0.000  0.001  0.077  0.000  0.000  0.000  0.000  0.000  0.000  0.000  0.000  0.000  0.000  0.000  0.000  0.078
    2  0.000  0.000  0.001  0.077  0.000  0.000  0.000  0.000  0.000  0.000  0.000  0.000  0.000  0.000  0.000  0.000  0.078
    3  0.000  0.000  0.001  0.077  0.000  0.000  0.000  0.000  0.000  0.000  0.000  0.000  0.000  0.000  0.000  0.000  0.078
    4  0.000  0.000  0.001  0.077  0.000  0.000  0.000  0.000  0.000  0.000  0.000  0.000  0.000  0.000  0.000  0.000  0.078
    5  0.000  0.000  0.001  0.076  0.000  0.000  0.000  0.000  0.000  0.000  0.000  0.000  0.000  0.000  0.000  0.000  0.077
    6  0.000  0.000  0.001  0.076  0.000  0.000  0.000  0.000  0.000  0.000  0.000  0.000  0.000  0.000  0.000  0.000  0.077
    7  0.000  0.000  0.001  0.076  0.000  0.000  0.000  0.000  0.000  0.000  0.000  0.000  0.000  0.000  0.000  0.000  0.077
    8  0.000  0.000  0.001  0.076  0.000  0.000  0.000  0.000  0.000  0.000  0.000  0.000  0.000  0.000  0.000  0.000  0.077
    9  0.000  0.000  0.000  0.003  0.000  0.000  0.001  0.000  0.000  0.000  0.000  0.000  0.000  0.000  0.000  0.000  0.004
   10  0.000  0.000  0.000  0.003  0.000  0.000  0.001  0.000  0.000  0.000  0.000  0.000  0.000  0.000  0.000  0.000  0.004
   11  0.000  0.000  0.000  0.003  0.000  0.000  0.001  0.000  0.000  0.000  0.000  0.000  0.000  0.000  0.000  0.000  0.004
   12  0.000  0.000  0.000  0.003  0.000  0.000  0.001  0.000  0.000  0.000  0.000  0.000  0.000  0.000  0.000  0.000  0.004
tot    0.000  0.000  0.007  0.627  0.000  0.000  0.002  0.000  0.002  0.000  0.000  0.000  0.000  0.000  0.000  0.000  0.640
```

In LAK, on a 6×4×3 mesh, the highest filled level is at 1.1347 eV. The settings and the last cycles are below, and then, as a sample of VASP's projections, those of the highest filled band at the first k-point. The atoms are 8 Br, 4 Ba, in that order.

```
ENCUT = 500
ISMEAR = 0
SIGMA = 0.03
METAGGA = LAK
LORBIT = 1
RWIGS = 1.2 1.45

       N       E                     dE             d eps       ncg     rms          rms(c)
DAV:   8     0.252332888231E+03    0.28107E-04   -0.70554E-05  3208   0.437E-02    0.167E-02
DAV:   9     0.252332896389E+03    0.81583E-05   -0.11937E-05  2132   0.292E-02
   1 F= 0.25233290E+03 E0= 0.25233290E+03  d E =-.190129E-19

band    48 # energy    1.13466418 # occ.  2.00000000
ion      s     py     pz     px    dxy    dyz    dz2    dxz  x2-y2  fy3x2   fxyz   fyz2    fz3   fxz2   fzx2    fx3    tot
    1  0.000  0.000  0.001  0.076  0.000  0.000  0.000  0.000  0.000  0.000  0.000  0.000  0.000  0.000  0.000  0.000  0.077
    2  0.000  0.000  0.001  0.076  0.000  0.000  0.000  0.000  0.000  0.000  0.000  0.000  0.000  0.000  0.000  0.000  0.077
    3  0.000  0.000  0.001  0.076  0.000  0.000  0.000  0.000  0.000  0.000  0.000  0.000  0.000  0.000  0.000  0.000  0.077
    4  0.000  0.000  0.001  0.076  0.000  0.000  0.000  0.000  0.000  0.000  0.000  0.000  0.000  0.000  0.000  0.000  0.077
    5  0.000  0.000  0.001  0.077  0.000  0.000  0.000  0.000  0.000  0.000  0.000  0.000  0.000  0.000  0.000  0.000  0.078
    6  0.000  0.000  0.001  0.077  0.000  0.000  0.000  0.000  0.000  0.000  0.000  0.000  0.000  0.000  0.000  0.000  0.078
    7  0.000  0.000  0.001  0.077  0.000  0.000  0.000  0.000  0.000  0.000  0.000  0.000  0.000  0.000  0.000  0.000  0.078
    8  0.000  0.000  0.001  0.077  0.000  0.000  0.000  0.000  0.000  0.000  0.000  0.000  0.000  0.000  0.000  0.000  0.078
    9  0.000  0.000  0.000  0.003  0.000  0.000  0.001  0.000  0.000  0.000  0.000  0.000  0.000  0.000  0.000  0.000  0.004
   10  0.000  0.000  0.000  0.003  0.000  0.000  0.001  0.000  0.000  0.000  0.000  0.000  0.000  0.000  0.000  0.000  0.004
   11  0.000  0.000  0.000  0.003  0.000  0.000  0.001  0.000  0.000  0.000  0.000  0.000  0.000  0.000  0.000  0.000  0.004
   12  0.000  0.000  0.000  0.003  0.000  0.000  0.001  0.000  0.000  0.000  0.000  0.000  0.000  0.000  0.000  0.000  0.004
tot    0.000  0.000  0.007  0.625  0.000  0.000  0.002  0.000  0.002  0.000  0.000  0.000  0.000  0.000  0.000  0.000  0.637
```

The filled states of r²SCAN, per eV and atom, summed from VASP's projections with a Gaussian of standard deviation 0.15 eV, and the two spectra in barns per eV and atom, are below. Rows with next to no filled states are left out.

| Binding energy (eV) | Br s | Br p | Ba s | Ba p | Ba d | At 1.5 keV | At 6 keV |
| --- | --- | --- | --- | --- | --- | --- | --- |
| -0.4 | 0.000 | 0.002 | 0.000 | 0.000 | 0.000 | 59.6 | 1.66 |
| -0.2 | 0.000 | 0.056 | 0.000 | 0.001 | 0.000 | 250 | 6.94 |
| 0.0 | 0.000 | 0.429 | 0.000 | 0.007 | 0.004 | 641 | 17.8 |
| 0.2 | 0.001 | 0.964 | 0.001 | 0.014 | 0.012 | 1090 | 30.1 |
| 0.4 | 0.001 | 1.100 | 0.001 | 0.014 | 0.017 | 1380 | 38.3 |
| 0.6 | 0.002 | 1.187 | 0.001 | 0.016 | 0.021 | 1490 | 41.2 |
| 0.8 | 0.002 | 1.135 | 0.002 | 0.018 | 0.021 | 1430 | 39.9 |
| 1.0 | 0.003 | 0.908 | 0.002 | 0.017 | 0.019 | 1300 | 36.5 |
| 1.2 | 0.003 | 0.859 | 0.002 | 0.023 | 0.019 | 1210 | 34.2 |
| 1.4 | 0.003 | 0.830 | 0.002 | 0.028 | 0.019 | 1160 | 33.3 |
| 1.6 | 0.003 | 0.813 | 0.003 | 0.032 | 0.020 | 1130 | 32.7 |
| 1.8 | 0.003 | 0.780 | 0.005 | 0.032 | 0.019 | 1060 | 30.8 |
| 2.0 | 0.002 | 0.681 | 0.007 | 0.023 | 0.016 | 924 | 26.8 |
| 2.2 | 0.002 | 0.567 | 0.009 | 0.013 | 0.013 | 693 | 20.1 |
| 2.4 | 0.001 | 0.247 | 0.004 | 0.004 | 0.006 | 397 | 11.5 |
| 2.6 | 0.000 | 0.038 | 0.001 | 0.000 | 0.001 | 154 | 4.45 |
| 2.8 | 0.000 | 0.002 | 0.000 | 0.000 | 0.000 | 37.9 | 1.09 |
| 10.4 | 0.001 | 0.000 | 0.000 | 0.005 | 0.000 | 138 | 6.99 |
| 10.6 | 0.016 | 0.000 | 0.000 | 0.114 | 0.000 | 563 | 28.4 |
| 10.8 | 0.088 | 0.002 | 0.000 | 0.708 | 0.000 | 1500 | 75.3 |
| 11.0 | 0.142 | 0.006 | 0.000 | 1.739 | 0.000 | 2730 | 136 |
| 11.2 | 0.095 | 0.015 | 0.000 | 2.995 | 0.000 | 3350 | 167 |
| 11.4 | 0.029 | 0.011 | 0.000 | 2.004 | 0.000 | 2620 | 130 |
| 11.6 | 0.003 | 0.002 | 0.000 | 0.301 | 0.000 | 1220 | 60.6 |
| 11.8 | 0.000 | 0.000 | 0.000 | 0.009 | 0.000 | 325 | 16.1 |
| 12.8 | 0.033 | 0.000 | 0.000 | 0.001 | 0.000 | 296 | 17.8 |
| 13.0 | 0.441 | 0.000 | 0.000 | 0.012 | 0.000 | 812 | 48.7 |
| 13.2 | 1.224 | 0.000 | 0.000 | 0.041 | 0.001 | 1340 | 80.1 |
| 13.4 | 0.977 | 0.000 | 0.001 | 0.053 | 0.001 | 1510 | 90.2 |
| 13.6 | 0.941 | 0.000 | 0.001 | 0.087 | 0.001 | 1380 | 82.4 |
| 13.8 | 0.770 | 0.000 | 0.002 | 0.081 | 0.000 | 1030 | 61.4 |
| 14.0 | 0.215 | 0.000 | 0.000 | 0.024 | 0.000 | 542 | 32.1 |
| 14.2 | 0.015 | 0.000 | 0.000 | 0.002 | 0.000 | 177 | 10.5 |
| 26.0 | 0.000 | 0.000 | 0.010 | 0.000 | 0.000 | 256 | 17.8 |
| 26.2 | 0.000 | 0.000 | 0.294 | 0.000 | 0.000 | 817 | 56.8 |
| 26.4 | 0.000 | 0.000 | 1.417 | 0.000 | 0.000 | 1410 | 97.9 |
| 26.6 | 0.000 | 0.000 | 1.157 | 0.000 | 0.000 | 1310 | 91.3 |
| 26.8 | 0.000 | 0.000 | 0.160 | 0.000 | 0.000 | 662 | 46 |
| 27.0 | 0.000 | 0.000 | 0.004 | 0.000 | 0.000 | 180 | 12.5 |

The peaks at 1.5 keV are below. A peak's place in LAK is the energy that has the same share of the electrons above it.

| Phase | Binding energy (eV) | In LAK (eV) | Height (b/eV per atom) | Made of |
| --- | --- | --- | --- | --- |
| BaBr2 | 0.6 ± <0.1 | 0.6 | 1490 | Br p 95% |
| BaBr2 | 11.2 ± <0.1 | 11.2 | 3350 | Ba p 96% |
| BaBr2 | 13.4 ± <0.1 | 13.4 | 1510 | Br s 94% |
| BaBr2 | 26.5 ± <0.1 | 26.5 | 1470 | Ba s 100% |

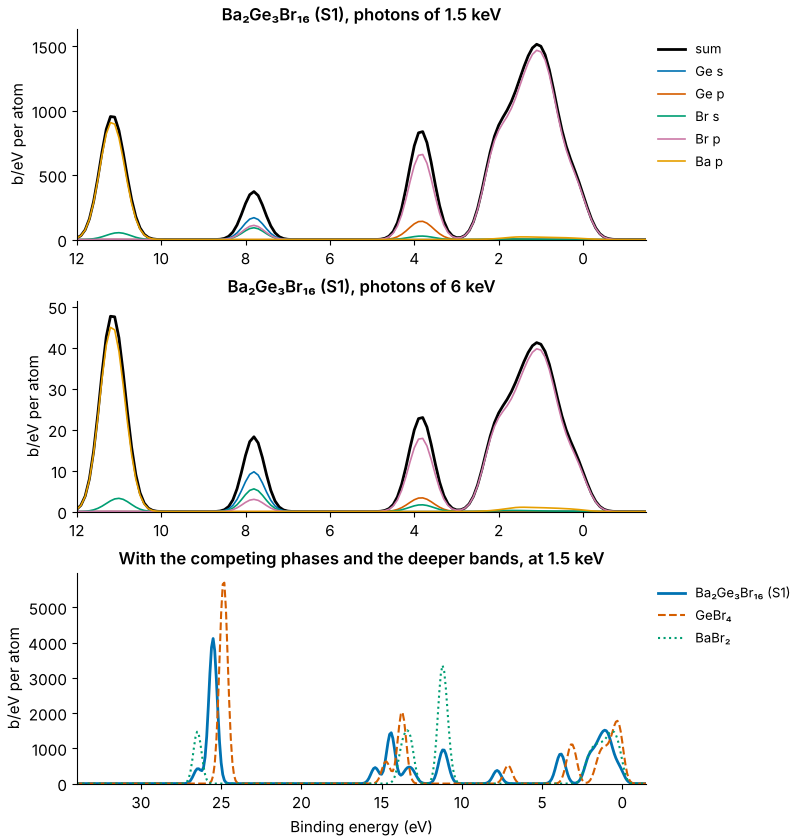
The valence photoemission of Ba2Ge3Br16 (S1) in r²SCAN without spin–orbit coupling, by orbital at two photon energies, and beside its competing phases. Each crystal's energies are counted from its own valence top, or Fermi level if it has no gap, and lines are drawn 0.6 eV wide. The first two panels are scaled to the upper band, so a deeper peak may run off them.

Each is the whole time from the start to the converged result. Like runs can differ several times over from one machine to another.

```
```

## X-ray absorption at the K edges of Ba2Ge3Br16, polymorph S1

At a K edge an X-ray lifts a 1s electron into the empty states that have p character at the same atom. The edge's place follows the atom's charge, and its shape the neighbours' arrangement, so it is a fingerprint of the site that needs no long-range order. An electron-loss spectrum at small angles has the same shape.

The hole pulls those states down, so it is put in. For each absorbing site a supercell is converged in r²SCAN at a cutoff of 450 eV, with the atoms held and one electron taken from that atom's 1s shell. With that density held, many more bands are found on a mesh at least as fine, and VASP sums the dipole transitions into the imaginary permittivity ε₂. It prints that multiplied by the factor CH_AMPLIFICATION, and the cross-section is σ = ωε₂V/c, with V the supercell's volume.

A transition's energy is the cost of making the hole, plus the empty level's own energy, which in a metal is counted from the Fermi level. That holds a constant of the absorber's PAW file, so only differences between crystals have meaning. The absorbing atom can have a fuller PAW file than the others, with its hole or without, so one supercell's energy and count of electrons can differ from one absorbing element to the next. The holes are made on sites that are picked to differ in the ground state's core levels and in neighbours, and each stands for the sites that are most like it in both. Quadrupole transitions, spin–orbit coupling, vibrations, multiplets and the hole's lifetime are left out.

Polymorph S1 has the space group P1 and 42 atoms in its cell.

For reference, GeBr4 and BaBr2 are relaxed in the same way and put through the same calculation. They made up the lowest mixture of competing phases at 0 K in the learned potential of the structure search. DFT may favour another mixture, so a sample that split could hold other phases, with other spectra.

### Ba2Ge3Br16, polymorph S1

Within 0.02 Å its space group is P1, and its cell of 42 atoms has these vectors in Å, which fix x, y and z: a₁ = (8.2327, -0.0019, -0.0294); a₂ = (0.0013, 8.3041, 0.0025); a₃ = (3.5492, 2.0350, 21.8883). Each atom's number in VASP's tables for this cell (a supercell has its own), its site and its fractional coordinates are:

(This output is printed above, under “Field gradients at the nuclei of Ba2Ge3Br16, polymorph S1”.)

(This table is printed above, under “NMR shieldings of Ba2Ge3Br16, polymorph S1”.)

Its holes are made in a supercell of 84 atoms, in which a hole's images lie at least 11.7 Å away. The electron leaves the cell, whose charge a uniform background cancels.

With this electronic permittivity, from r²SCAN for independent particles, the images' energy is 0.330 eV.

```
  frequency dependent      REAL DIELECTRIC FUNCTION (independent particle, no local field effects) density-density
     E(ev)        X           Y           Z
  ------------------------------------------------
    0.000000    3.688048    3.541966    3.702571
```

Only the diagonal is shown and used.

A hole in Ge5's 1s shell, on a 2×2×1 mesh. The settings with the hole are below, and then the last cycles without it and with it.

```
ENCUT = 450
LREAL = Auto
NBANDS = 301
ISMEAR = 0
SIGMA = 0.03
METAGGA = R2SCAN
ICORELEVEL = 2
CLNT = 1
CLN = 1
CLL = 0
CLZ = 1
NELECT = 576.0

       N       E                     dE             d eps       ncg     rms          rms(c)
DAV:   8    -0.132567574382E+04    0.36972E-03   -0.39707E-04  2280   0.590E-02    0.315E-02
DAV:   9    -0.132567566549E+04    0.78328E-04   -0.62898E-04  2520   0.459E-02
   1 F= -.13256757E+04 E0= -.13256757E+04  d E =-.189886E-23
the core state eigenenergies are
   1-  1s -11025.6923  2s  -1390.9880  2p  -1219.2609  3s   -174.5719  3p   -120.9114
       3d    -32.4764

       N       E                     dE             d eps       ncg     rms          rms(c)
DAV:  27    -0.998003860109E+03    0.37200E-03   -0.52815E-04  2565   0.465E-02    0.655E-02
DAV:  28    -0.998003839500E+03    0.20609E-04   -0.24900E-04  2070   0.219E-02
   1 F= -.99800384E+03 E0= -.99800384E+03  d E =-.164397E-11
```

The transitions use 1980 bands on a 2×3×1 mesh, and are amplified 5e+06 times. These are VASP's rows round the strongest, with the energy in eV on its own scale and ε₂ along xx, yy and zz, cut of the off-diagonal columns, which aren't used:

```
  10961.478714560508      0.011019231827      0.000597454036      0.014757647751
  10961.503153748750      0.087648683094      0.004903604657      0.112570887809
  10961.527592936993      0.461088010605      0.027672388964      0.559311160262
  10961.552032125233      1.621133996589      0.108746208217      1.831930817332
  10961.576471313476      3.829053050403      0.299671538595      4.004011269677
  10961.600910501718      6.066928438135      0.591561548998      5.897574328297
  10961.625349689961      6.453787809568      0.927952999993      5.931927221639
  10961.649788878203      4.825407458595      1.491503744312      4.343815754225
  10961.674228066446      3.166932108020      2.732344425095      3.018074968507
  10961.698667254688      2.602535320803      4.482596244168      2.825373224970
  10961.723106442931      2.419014879498      5.609792486809      2.946662024596
  10961.747545631171      2.148112632014      5.563172633156      2.747053080442
  10961.771984819414      2.273951347781      5.165543088495      2.568349045154
```

In the strongest row the mean of xx, yy and zz is 4.44, so before any further broadening σ = 10961.6 eV × (4.44/5e+06) × 2994 Å³/(ħc = 1973.3 eV Å) = 1.48 Mb, as 1 Å² is 100 Mb. The table's scale differs from the bands' by a constant, and on theirs that row is at 1.72 eV.

With the PAW file's arbitrary constant, the hole changes the energy by (-998.004) − (-1325.676) = 327.672 eV, and the lowest empty level is at -0.576 eV. So on the scale with that constant, which isn't the photon's energy, the transitions begin at 327.096 eV. This site stands for Ge1, Ge2, Ge3, Ge4, Ge5, Ge6.

A hole in Br18's 1s shell, on a 2×2×1 mesh. The settings with the hole are below, and then the last cycles without it and with it.

```
ENCUT = 450
LREAL = Auto
NBANDS = 301
ISMEAR = 0
SIGMA = 0.03
METAGGA = R2SCAN
ICORELEVEL = 2
CLNT = 2
CLN = 1
CLL = 0
CLZ = 1
NELECT = 576.0

       N       E                     dE             d eps       ncg     rms          rms(c)
DAV:   8    -0.132567465293E+04    0.36489E-03   -0.38247E-04  2220   0.584E-02    0.317E-02
DAV:   9    -0.132567457153E+04    0.81400E-04   -0.62315E-04  2415   0.466E-02
   1 F= -.13256746E+04 E0= -.13256746E+04  d E =-.142495E-23
the core state eigenenergies are
  13-  1s -13386.2799  2s  -1751.7969  2p  -1548.8041  3s   -241.9359  3p   -176.5853
       3d    -68.0030

       N       E                     dE             d eps       ncg     rms          rms(c)
DAV:  19    -0.103248385311E+04   -0.37081E-04   -0.12480E-03  3045   0.659E-02    0.991E-02
DAV:  20    -0.103248381295E+04    0.40160E-04   -0.42355E-04  2250   0.301E-02
   1 F= -.10324838E+04 E0= -.10324838E+04  d E =-.798742E-18
```

The transitions use 1980 bands on a 2×3×1 mesh, and are amplified 7e+06 times. These are VASP's rows round the strongest, with the energy in eV on its own scale and ε₂ along xx, yy and zz, cut of the off-diagonal columns, which aren't used:

```
  13321.027040307743      0.136947398806      0.040892567540      0.158193209156
  13321.051579015060      0.165330412134      0.053872048686      0.142340865433
  13321.076117722376      0.204251351457      0.067490936054      0.137730306826
  13321.100656429693      0.247812358256      0.074609172267      0.131387530341
  13321.125195137010      0.275173469514      0.078121544863      0.121153400604
  13321.149733844326      0.271806562942      0.089803419327      0.116036308968
  13321.174272551643      0.241067159308      0.113419134217      0.123891587342
  13321.198811258959      0.196678388024      0.130952067448      0.140983043255
  13321.223349966276      0.156695745944      0.127850419938      0.150570064171
  13321.247888673592      0.131802811779      0.115624138589      0.147580108720
  13321.272427380909      0.118399865083      0.110349957202      0.154279974807
  13321.296966088225      0.109053142860      0.110601560017      0.180251408647
  13321.321504795542      0.100282291459      0.109580278922      0.199749440350
```

In the strongest row the mean of xx, yy and zz is 0.159, so before any further broadening σ = 13321.2 eV × (0.159/7e+06) × 2994 Å³/(ħc = 1973.3 eV Å) = 0.046 Mb, as 1 Å² is 100 Mb. The table's scale differs from the bands' by a constant, and on theirs that row is at 4.82 eV.

With the PAW file's arbitrary constant, the hole changes the energy by (-1032.484) − (-1325.675) = 293.191 eV, and the lowest empty level is at 1.651 eV. So on the scale with that constant, which isn't the photon's energy, the transitions begin at 294.841 eV. This site stands for Br1, Br4, Br17, Br18.

A hole in Br19's 1s shell, on a 2×2×1 mesh. The settings with the hole are below, and then the last cycles without it and with it.

```
ENCUT = 450
LREAL = Auto
NBANDS = 301
ISMEAR = 0
SIGMA = 0.03
METAGGA = R2SCAN
ICORELEVEL = 2
CLNT = 2
CLN = 1
CLL = 0
CLZ = 1
NELECT = 576.0

       N       E                     dE             d eps       ncg     rms          rms(c)
DAV:   9    -0.132567440674E+04    0.95217E-04   -0.61596E-04  2445   0.482E-02    0.325E-02
DAV:  10    -0.132567442600E+04   -0.19254E-04   -0.28598E-04  1965   0.243E-02
   1 F= -.13256744E+04 E0= -.13256744E+04  d E =-.158549E-23
the core state eigenenergies are
  13-  1s -13386.4669  2s  -1751.9857  2p  -1548.9926  3s   -242.1273  3p   -176.7768
       3d    -68.1947

       N       E                     dE             d eps       ncg     rms          rms(c)
DAV:  19    -0.103218344305E+04   -0.66592E-04   -0.12201E-03  3285   0.722E-02    0.102E-01
DAV:  20    -0.103218341457E+04    0.28481E-04   -0.54216E-04  2340   0.348E-02
   1 F= -.10321834E+04 E0= -.10321834E+04  d E =-.207396E-12
```

The transitions use 1980 bands on a 2×3×1 mesh, and are amplified 7e+06 times. These are VASP's rows round the strongest, with the energy in eV on its own scale and ε₂ along xx, yy and zz, cut of the off-diagonal columns, which aren't used:

```
  13322.381135171190      0.065098742719      0.110333919799      0.058157439775
  13322.405672610046      0.063656507402      0.088112350950      0.038913242631
  13322.430210048902      0.091802702695      0.112892726011      0.028963381608
  13322.454747487756      0.145669172574      0.171718064384      0.029747054289
  13322.479284926612      0.207903981025      0.229251070791      0.041336531930
  13322.503822365468      0.258122913709      0.270512073871      0.062899076781
  13322.528359804322      0.273604676130      0.292953733755      0.081537799237
  13322.552897243178      0.241932154720      0.275525680287      0.079110480045
  13322.577434682034      0.175018769749      0.206436493640      0.058185200611
  13322.601972120889      0.110072377359      0.124108046396      0.041155584352
  13322.626509559745      0.082457335985      0.082318946830      0.038184565593
  13322.651046998599      0.089243467392      0.093248833437      0.037483498547
  13322.675584437455      0.093463154798      0.117076612077      0.029882062554
```

In the strongest row the mean of xx, yy and zz is 0.216, so before any further broadening σ = 13322.5 eV × (0.216/7e+06) × 2994 Å³/(ħc = 1973.3 eV Å) = 0.0624 Mb, as 1 Å² is 100 Mb. The table's scale differs from the bands' by a constant, and on theirs that row is at 6.17 eV.

With the PAW file's arbitrary constant, the hole changes the energy by (-1032.183) − (-1325.674) = 293.491 eV, and the lowest empty level is at 1.965 eV. So on the scale with that constant, which isn't the photon's energy, the transitions begin at 295.456 eV. This site stands for Br2, Br3, Br19, Br20.

A hole in Br26's 1s shell, on a 2×2×1 mesh. The settings with the hole are below, and then the last cycles without it and with it.

```
ENCUT = 450
LREAL = Auto
NBANDS = 301
ISMEAR = 0
SIGMA = 0.03
METAGGA = R2SCAN
ICORELEVEL = 2
CLNT = 2
CLN = 1
CLL = 0
CLZ = 1
NELECT = 576.0

       N       E                     dE             d eps       ncg     rms          rms(c)
DAV:   9    -0.132567636670E+04    0.87078E-04   -0.63449E-04  2475   0.472E-02    0.328E-02
DAV:  10    -0.132567638459E+04   -0.17889E-04   -0.25904E-04  1935   0.235E-02
   1 F= -.13256764E+04 E0= -.13256764E+04  d E =-.173651E-23
the core state eigenenergies are
  13-  1s -13387.9588  2s  -1753.4592  2p  -1550.4684  3s   -243.5853  3p   -178.2344
       3d    -69.6493

       N       E                     dE             d eps       ncg     rms          rms(c)
DAV:  20    -0.103082421734E+04    0.13576E-03   -0.80653E-04  2685   0.843E-02    0.527E-02
DAV:  21    -0.103082425404E+04   -0.36695E-04   -0.61336E-04  2385   0.305E-02
   1 F= -.10308243E+04 E0= -.10308243E+04  d E =-.200579E-12
```

The transitions use 1980 bands on a 2×3×1 mesh, and are amplified 7e+06 times. These are VASP's rows round the strongest, with the energy in eV on its own scale and ε₂ along xx, yy and zz, cut of the off-diagonal columns, which aren't used:

```
  13316.204249975175      0.000983574550      0.000000038204      0.000526172243
  13316.228775783238      0.012711384678      0.000000493952      0.006799946029
  13316.253301591303      0.101570655335      0.000003949055      0.054334136617
  13316.277827399366      0.501807901533      0.000019522403      0.268431749373
  13316.302353207431      1.532867724603      0.000059677342      0.819960429736
  13316.326879015496      2.895169247721      0.000112804496      1.548652425515
  13316.351404823559      3.381033872604      0.000131852589      1.808511457553
  13316.375930631624      2.441381257929      0.000095301729      1.305867306300
  13316.400456439689      1.090025030449      0.000042595847      0.583030897970
  13316.424982247752      0.300923700447      0.000011773146      0.160954494722
  13316.449508055817      0.051368828318      0.000002012246      0.027475015686
  13316.474033863882      0.005422137798      0.000000212685      0.002900015859
  13316.498559671945      0.000353894106      0.000000013902      0.000189275606
```

In the strongest row the mean of xx, yy and zz is 1.73, so before any further broadening σ = 13316.4 eV × (1.73/7e+06) × 2994 Å³/(ħc = 1973.3 eV Å) = 0.499 Mb, as 1 Å² is 100 Mb. The table's scale differs from the bands' by a constant, and on theirs that row is at -0.01 eV.

With the PAW file's arbitrary constant, the hole changes the energy by (-1030.824) − (-1325.676) = 294.852 eV, and the lowest empty level is at -0.013 eV. So on the scale with that constant, which isn't the photon's energy, the transitions begin at 294.839 eV. This site stands for Br6, Br10, Br22, Br26.

A hole in Br27's 1s shell, on a 2×2×1 mesh. The settings with the hole are below, and then the last cycles without it and with it.

```
ENCUT = 450
LREAL = Auto
NBANDS = 301
ISMEAR = 0
SIGMA = 0.03
METAGGA = R2SCAN
ICORELEVEL = 2
CLNT = 2
CLN = 1
CLL = 0
CLZ = 1
NELECT = 576.0

       N       E                     dE             d eps       ncg     rms          rms(c)
DAV:   9    -0.132567611698E+04    0.89273E-04   -0.62800E-04  2430   0.475E-02    0.328E-02
DAV:  10    -0.132567613555E+04   -0.18566E-04   -0.26938E-04  1935   0.238E-02
   1 F= -.13256761E+04 E0= -.13256761E+04  d E =-.174055E-23
the core state eigenenergies are
  13-  1s -13387.8012  2s  -1753.3020  2p  -1550.3111  3s   -243.4273  3p   -178.0763
       3d    -69.4912

       N       E                     dE             d eps       ncg     rms          rms(c)
DAV:  18    -0.103098879394E+04   -0.10055E-04   -0.85799E-04  2790   0.480E-02    0.531E-02
DAV:  19    -0.103098876545E+04    0.28500E-04   -0.13826E-04  1830   0.276E-02
   1 F= -.10309888E+04 E0= -.10309888E+04  d E =-.252690E-11
```

The transitions use 1980 bands on a 2×3×1 mesh, and are amplified 7e+06 times. These are VASP's rows round the strongest, with the energy in eV on its own scale and ε₂ along xx, yy and zz, cut of the off-diagonal columns, which aren't used:

```
  13316.213521090627      0.000000001199      0.000629794565      0.000276386178
  13316.238039843322      0.000000016990      0.008830699979      0.003875168163
  13316.262558596018      0.000000148984      0.076627682545      0.033624837277
  13316.287077348712      0.000000808331      0.411486725785      0.180555396639
  13316.311596101408      0.000002713508      1.367384325748      0.599965736964
  13316.336114854103      0.000005635716      2.811738642367      1.233653131394
  13316.360633606799      0.000007241470      3.577616867777      1.569622631711
  13316.385152359493      0.000005756361      2.816645845120      1.235714088401
  13316.409671112189      0.000002830725      1.372067042385      0.601930601161
  13316.434189864884      0.000000861114      0.413531342831      0.181411927343
  13316.458708617580      0.000000162040      0.077111140804      0.033826869025
  13316.483227370274      0.000000018861      0.008895847080      0.003902295681
  13316.507746122970      0.000000001358      0.000634899814      0.000278501249
```

In the strongest row the mean of xx, yy and zz is 1.72, so before any further broadening σ = 13316.4 eV × (1.72/7e+06) × 2994 Å³/(ħc = 1973.3 eV Å) = 0.495 Mb, as 1 Å² is 100 Mb. The table's scale differs from the bands' by a constant, and on theirs that row is at 0.00 eV.

With the PAW file's arbitrary constant, the hole changes the energy by (-1030.989) − (-1325.676) = 294.687 eV, and the lowest empty level is at -0.001 eV. So on the scale with that constant, which isn't the photon's energy, the transitions begin at 294.686 eV. This site stands for Br5, Br7, Br8, Br9, Br11, Br12, Br13, Br14, Br15, Br16, Br21, Br23, Br24, Br25, Br27, Br28, Br29, Br30, Br31, Br32.

A hole in Ba4's 1s shell, on a 2×2×1 mesh. The settings with the hole are below, and then the last cycles without it and with it.

```
ENCUT = 450
LREAL = Auto
NBANDS = 301
ISMEAR = 0
SIGMA = 0.03
METAGGA = R2SCAN
ICORELEVEL = 2
CLNT = 3
CLN = 1
CLL = 0
CLZ = 1
NELECT = 576.0

       N       E                     dE             d eps       ncg     rms          rms(c)
DAV:   9    -0.132708212889E+04    0.14022E-03   -0.25589E-04  1890   0.506E-02    0.186E-02
DAV:  10    -0.132708211300E+04    0.15884E-04   -0.33285E-04  2085   0.383E-02
   1 F= -.13270821E+04 E0= -.13270821E+04  d E =-.670643E-22
the core state eigenenergies are
  77-  1s -37379.5806  2s  -5931.9858  2p  -5325.4391  3s  -1259.2247  3p  -1063.6075
       3d   -779.8768  4s   -247.3206  4p   -183.6104  4d    -90.5779

       N       E                     dE             d eps       ncg     rms          rms(c)
DAV:  90    -0.751116268618E+03    0.42455E-02   -0.47073E-03  3345   0.177E-01    0.625E-01
DAV:  91    -0.751116265505E+03    0.31131E-05   -0.43195E-04  2520   0.444E-02
   1 F= -.75111627E+03 E0= -.75111627E+03  d E =-.333698E-30
```

The transitions use 1980 bands on a 2×3×1 mesh, and are amplified 5e+07 times. These are VASP's rows round the strongest, with the energy in eV on its own scale and ε₂ along xx, yy and zz, cut of the off-diagonal columns, which aren't used:

```
  37256.954787079805      0.032308423566      0.057787302542      0.103725193866
  37256.979621069127      0.023219130759      0.046670957596      0.100642069494
  37257.004455058450      0.025959528854      0.041485062364      0.093869663838
  37257.029289047765      0.040288743472      0.041946659050      0.092302265055
  37257.054123037087      0.056751149418      0.048484513634      0.113995999521
  37257.078957026410      0.064536737376      0.059352342307      0.160848454454
  37257.103791015732      0.064401318250      0.067650303821      0.197094913173
  37257.128625005047      0.062787570941      0.071071087029      0.190166665502
  37257.153458994369      0.060519078928      0.074310384956      0.148846926669
  37257.178292983692      0.054959877897      0.079369927566      0.102268704048
  37257.203126973014      0.049273330786      0.084300214567      0.072170663811
  37257.227960962329      0.051370040997      0.083662742716      0.063671443680
  37257.252794951652      0.065225260346      0.074555211955      0.071059324279
```

In the strongest row the mean of xx, yy and zz is 0.11, so before any further broadening σ = 37257.1 eV × (0.11/5e+07) × 2994 Å³/(ħc = 1973.3 eV Å) = 0.0124 Mb, as 1 Å² is 100 Mb. The table's scale differs from the bands' by a constant, and on theirs that row is at 8.51 eV.

With the PAW file's arbitrary constant, the hole changes the energy by (-751.116) − (-1327.082) = 575.966 eV, and the lowest empty level is at -0.471 eV. So on the scale with that constant, which isn't the photon's energy, the transitions begin at 575.495 eV. This site stands for Ba1, Ba2, Ba3, Ba4.

### GeBr4, a competing phase

Within 0.02 Å its space group is Pa-3, and its cell of 40 atoms has these vectors in Å, which fix x, y and z: a₁ = (11.1052, 0.0000, 0.0000); a₂ = (0.0000, 11.1052, 0.0000); a₃ = (0.0000, 0.0000, 11.1052). Each atom's number in VASP's tables for this cell (a supercell has its own), its site and its fractional coordinates are:

(This output is printed above, under “NMR shieldings of Ba2Ge3Br16, polymorph S1”.)

(This table is printed above, under “NMR shieldings of Ba2Ge3Br16, polymorph S1”.)

Its holes are made in a supercell of 40 atoms, in which a hole's images lie at least 11.1 Å away. The electron leaves the cell, whose charge a uniform background cancels.

With this electronic permittivity, from r²SCAN for independent particles, the images' energy is 0.503 eV.

(This output is printed above, under “Core-level photoemission of Ba2Ge3Br16, polymorph S1”.)

A hole in Ge1's 1s shell, on a 2×2×2 mesh. The settings with the hole are below, and then the last cycles without it and with it.

```
ENCUT = 450
LREAL = Auto
NBANDS = 136
ISMEAR = 0
SIGMA = 0.03
METAGGA = R2SCAN
ICORELEVEL = 2
CLNT = 1
CLN = 1
CLL = 0
CLZ = 1
NELECT = 256.0

       N       E                     dE             d eps       ncg     rms          rms(c)
DAV:   6    -0.563046783960E+03    0.30204E-04   -0.43037E-04  1070   0.493E-02    0.132E-01
DAV:   7    -0.563046785675E+03   -0.17150E-05   -0.14678E-04   870   0.241E-02
   1 F= -.56304679E+03 E0= -.56304679E+03  d E =-.598837E-15
the core state eigenenergies are
   1-  1s -11025.6562  2s  -1390.9498  2p  -1219.2226  3s   -174.5429  3p   -120.8826
       3d    -32.4473

       N       E                     dE             d eps       ncg     rms          rms(c)
DAV:  13    -0.235449819101E+03   -0.21803E-04   -0.69796E-04  1270   0.628E-02    0.607E-02
DAV:  14    -0.235449813228E+03    0.58724E-05   -0.74999E-05   790   0.250E-02
   1 F= -.23544981E+03 E0= -.23544981E+03  d E =-.267232E-22
```

The transitions use 900 bands on a 3×3×3 mesh, and are amplified 5e+06 times. These are VASP's rows round the strongest, with the energy in eV on its own scale and ε₂ along xx, yy and zz, cut of the off-diagonal columns, which aren't used:

```
  10961.782489988100      0.077261125655      0.077261125655      0.077261125655
  10961.806704631550      0.492933720765      0.492933720765      0.492933720765
  10961.830919275000      2.240632862536      2.240632862536      2.240632862536
  10961.855133918451      7.154079238777      7.154079238777      7.154079238777
  10961.879348561901     15.955569626382     15.955569626382     15.955569626382
  10961.903563205351     24.833108710675     24.833108710675     24.833108710675
  10961.927777848801     26.852159379376     26.852159379376     26.852159379376
  10961.951992492252     19.942977357497     19.942977357497     19.942977357497
  10961.976207135702     10.038815342322     10.038815342322     10.038815342322
  10962.000421779152      3.461134383375      3.461134383375      3.461134383375
  10962.024636422602      1.022208544345      1.022208544345      1.022208544345
  10962.048851066053      0.708378960063      0.708378960063      0.708378960063
  10962.073065709503      1.132510059436      1.132510059436      1.132510059436
```

In the strongest row the mean of xx, yy and zz is 26.9, so before any further broadening σ = 10961.9 eV × (26.9/5e+06) × 1370 Å³/(ħc = 1973.3 eV Å) = 4.09 Mb, as 1 Å² is 100 Mb. The table's scale differs from the bands' by a constant, and on theirs that row is at 2.02 eV.

With the PAW file's arbitrary constant, the hole changes the energy by (-235.450) − (-563.047) = 327.597 eV, and the lowest empty level is at -0.494 eV. So on the scale with that constant, which isn't the photon's energy, the transitions begin at 327.103 eV. This site stands for Ge1.

A hole in Br2's 1s shell, on a 2×2×2 mesh. The settings with the hole are below, and then the last cycles without it and with it.

```
ENCUT = 450
LREAL = Auto
NBANDS = 136
ISMEAR = 0
SIGMA = 0.03
METAGGA = R2SCAN
ICORELEVEL = 2
CLNT = 2
CLN = 1
CLL = 0
CLZ = 1
NELECT = 256.0

       N       E                     dE             d eps       ncg     rms          rms(c)
DAV:   6    -0.563046781235E+03    0.16617E-03   -0.98110E-04  1040   0.681E-02    0.513E-02
DAV:   7    -0.563046793173E+03   -0.11938E-04   -0.16668E-04   880   0.271E-02
   1 F= -.56304679E+03 E0= -.56304679E+03  d E =-.417558E-15
the core state eigenenergies are
   9-  1s -13387.7411  2s  -1753.2426  2p  -1550.2516  3s   -243.3705  3p   -178.0197
       3d    -69.4347

       N       E                     dE             d eps       ncg     rms          rms(c)
DAV:  13    -0.268552650935E+03   -0.18195E-03   -0.60014E-04  1210   0.862E-02    0.386E-02
DAV:  14    -0.268552667514E+03   -0.16579E-04   -0.25989E-04  1060   0.364E-02
   1 F= -.26855267E+03 E0= -.26855267E+03  d E =-.458282E-21
```

The transitions use 900 bands on a 3×3×3 mesh, and are amplified 7e+06 times. These are VASP's rows round the strongest, with the energy in eV on its own scale and ε₂ along xx, yy and zz, cut of the off-diagonal columns, which aren't used:

```
  13316.514892913783      0.000324346729      0.000324346729      0.000324346729
  13316.539310203572      0.004712550813      0.004712550813      0.004712550813
  13316.563727493360      0.044302589642      0.044302589642      0.044302589642
  13316.588144783149      0.267428456069      0.267428456069      0.267428456069
  13316.612562072938      1.028602554408      1.028602554408      1.028602554408
  13316.636979362725      2.504154201933      2.504154201933      2.504154201933
  13316.661396652515      3.838738363304      3.838738363304      3.838738363304
  13316.685813942304      3.691237091106      3.691237091106      3.691237091106
  13316.710231232091      2.220457289028      2.220457289028      2.220457289028
  13316.734648521880      0.834053367219      0.834053367219      0.834053367219
  13316.759065811670      0.195377527503      0.195377527503      0.195377527503
  13316.783483101459      0.028517115072      0.028517115072      0.028517115072
  13316.807900391246      0.002591922031      0.002591922031      0.002591922031
```

In the strongest row the mean of xx, yy and zz is 3.84, so before any further broadening σ = 13316.7 eV × (3.84/7e+06) × 1370 Å³/(ħc = 1973.3 eV Å) = 0.507 Mb, as 1 Å² is 100 Mb. The table's scale differs from the bands' by a constant, and on theirs that row is at 0.30 eV.

With the PAW file's arbitrary constant, the hole changes the energy by (-268.553) − (-563.047) = 294.494 eV, and the lowest empty level is at 0.290 eV. So on the scale with that constant, which isn't the photon's energy, the transitions begin at 294.784 eV. This site stands for Br1, Br2.

### BaBr2, a competing phase

Within 0.02 Å its space group is Pnma, and its cell of 12 atoms has these vectors in Å, which fix x, y and z: a₁ = (0.0000, -4.9362, 0.0000); a₂ = (-8.2425, 0.0000, 0.0000); a₃ = (0.0000, 0.0000, -9.9258). Each atom's number in VASP's tables for this cell (a supercell has its own), its site and its fractional coordinates are:

(This output is printed above, under “NMR shieldings of Ba2Ge3Br16, polymorph S1”.)

(This table is printed above, under “NMR shieldings of Ba2Ge3Br16, polymorph S1”.)

Its holes are made in a supercell of 48 atoms, in which a hole's images lie at least 12.9 Å away. The electron leaves the cell, whose charge a uniform background cancels.

With this electronic permittivity, from r²SCAN for independent particles, the images' energy is 0.483 eV.

(This output is printed above, under “Core-level photoemission of Ba2Ge3Br16, polymorph S1”.)

A hole in Br1's 1s shell, on a 2×2×2 mesh. The settings with the hole are below, and then the last cycles without it and with it.

```
ENCUT = 450
LREAL = Auto
NBANDS = 200
ISMEAR = 0
SIGMA = 0.03
METAGGA = R2SCAN
ICORELEVEL = 2
CLNT = 1
CLN = 1
CLL = 0
CLZ = 1
NELECT = 384.0

       N       E                     dE             d eps       ncg     rms          rms(c)
DAV:   6    -0.968131016953E+03   -0.98046E-04   -0.99456E-04  2745   0.575E-02    0.334E-02
DAV:   7    -0.968131044409E+03   -0.27455E-04   -0.83315E-05  1800   0.232E-02
   1 F= -.96813104E+03 E0= -.96813104E+03  d E =-.156141E-25
the core state eigenenergies are
   1-  1s -13385.5898  2s  -1751.0981  2p  -1548.1065  3s   -241.2203  3p   -175.8691
       3d    -67.2854

       N       E                     dE             d eps       ncg     rms          rms(c)
DAV:  15    -0.675725160785E+03    0.78361E-04   -0.30898E-04  2475   0.268E-02    0.591E-02
DAV:  16    -0.675725162020E+03   -0.12347E-05   -0.20625E-05  1590   0.861E-03
   1 F= -.67572516E+03 E0= -.67572516E+03  d E =-.149758E-21
```

The transitions use 1140 bands on a 3×3×3 mesh, and are amplified 7e+06 times. These are VASP's rows round the strongest, with the energy in eV on its own scale and ε₂ along xx, yy and zz, cut of the off-diagonal columns, which aren't used:

```
  13322.484279041882      0.398490642861      0.313862768567      0.357608349901
  13322.508808923485      0.412474622587      0.241266884372      0.385233067518
  13322.533338805088      0.437277221195      0.198879613269      0.399072925676
  13322.557868686690      0.480116291218      0.190619412240      0.388865641984
  13322.582398568291      0.526910564814      0.206570900223      0.373971019469
  13322.606928449894      0.541641615835      0.246547387542      0.380150538101
  13322.631458331496      0.502822501634      0.284327499765      0.394506402479
  13322.655988213099      0.423794391131      0.277618442491      0.385425249821
  13322.680518094701      0.348280081126      0.243494202749      0.352230934700
  13322.705047976304      0.308637722582      0.233550707848      0.317297760113
  13322.729577857906      0.292078759217      0.251323831270      0.291418755146
  13322.754107739509      0.270828139301      0.264494392393      0.271622181582
  13322.778637621112      0.244390603280      0.255331232094      0.250817945216
```

In the strongest row the mean of xx, yy and zz is 0.394, so before any further broadening σ = 13322.6 eV × (0.394/7e+06) × 1615 Å³/(ħc = 1973.3 eV Å) = 0.0614 Mb, as 1 Å² is 100 Mb. The table's scale differs from the bands' by a constant, and on theirs that row is at 6.27 eV.

With the PAW file's arbitrary constant, the hole changes the energy by (-675.725) − (-968.131) = 292.406 eV, and the lowest empty level is at 4.696 eV. So on the scale with that constant, which isn't the photon's energy, the transitions begin at 297.102 eV. This site stands for Br1.

A hole in Br2's 1s shell, on a 2×2×2 mesh. The settings with the hole are below, and then the last cycles without it and with it.

```
ENCUT = 450
LREAL = Auto
NBANDS = 200
ISMEAR = 0
SIGMA = 0.03
METAGGA = R2SCAN
ICORELEVEL = 2
CLNT = 1
CLN = 1
CLL = 0
CLZ = 1
NELECT = 384.0

       N       E                     dE             d eps       ncg     rms          rms(c)
DAV:   6    -0.968131531776E+03   -0.84790E-04   -0.10168E-03  2760   0.583E-02    0.327E-02
DAV:   7    -0.968131560546E+03   -0.28770E-04   -0.86445E-05  1815   0.233E-02
   1 F= -.96813156E+03 E0= -.96813156E+03  d E =-.119552E-25
the core state eigenenergies are
   1-  1s -13385.5635  2s  -1751.0962  2p  -1548.1012  3s   -241.2625  3p   -175.9128
       3d    -67.3328

       N       E                     dE             d eps       ncg     rms          rms(c)
DAV:  15    -0.675695874273E+03    0.10208E-03   -0.27970E-04  2520   0.234E-02    0.691E-02
DAV:  16    -0.675695863269E+03    0.11004E-04   -0.27724E-05  1650   0.102E-02
   1 F= -.67569586E+03 E0= -.67569586E+03  d E =-.665181E-21
```

The transitions use 1140 bands on a 3×3×3 mesh, and are amplified 7e+06 times. These are VASP's rows round the strongest, with the energy in eV on its own scale and ε₂ along xx, yy and zz, cut of the off-diagonal columns, which aren't used:

```
  13322.956921572822      0.238856848643      0.215593314842      0.360470411169
  13322.981453373626      0.244096911607      0.182008487942      0.391032571908
  13323.005985174428      0.281692133983      0.173571472959      0.407625502854
  13323.030516975232      0.317661555487      0.211154950395      0.439846770678
  13323.055048776036      0.320852432496      0.294017000771      0.495199906000
  13323.079580576838      0.290954147082      0.385187761217      0.548050458969
  13323.104112377641      0.261525847255      0.422222735285      0.556429822260
  13323.128644178443      0.268063674375      0.392407811713      0.517736504487
  13323.153175979247      0.294984196874      0.359673496491      0.469218164951
  13323.177707780049      0.294241942579      0.380650177708      0.433647676346
  13323.202239580853      0.258961260420      0.427260282418      0.410468150559
  13323.226771381655      0.221507262901      0.431789310012      0.381345847650
  13323.251303182458      0.203970354731      0.396748446427      0.330375665162
```

In the strongest row the mean of xx, yy and zz is 0.413, so before any further broadening σ = 13323.1 eV × (0.413/7e+06) × 1615 Å³/(ħc = 1973.3 eV Å) = 0.0644 Mb, as 1 Å² is 100 Mb. The table's scale differs from the bands' by a constant, and on theirs that row is at 6.75 eV.

With the PAW file's arbitrary constant, the hole changes the energy by (-675.696) − (-968.132) = 292.436 eV, and the lowest empty level is at 4.672 eV. So on the scale with that constant, which isn't the photon's energy, the transitions begin at 297.108 eV. This site stands for Br2.

The K edge of Ba1 gave nothing, since the electrons didn't settle.

### The spectra

Each is the mean over directions and sites, broadened by a Gaussian of 0.7 eV and a Lorentzian of 0.4 eV. Energies are counted from where the reference's curve first reaches half its greatest height. Two crystals' maxima need not be the same features. So the reference's whole curve is moved, in steps of 0.01 eV up to 4 either way, and scaled, until it fits the other best by least squares, leaving out the last 4 eV. The misfit is the root mean square of what is left, as a share of the curve's own, and the shift is given only where that is under 15%. Transitions are kept up to 20 eV above the lowest empty level, or until bands run out, so an edge with weak low states ends soon after its main peak. A charged cell's images would raise a tightly bound final state by their energy and lower a free one by as much, so they aren't corrected for. The error bar is the largest of the difference between two crystals' image energies, the fit's own uncertainty, taken as half the range of shifts whose misfit is within a tenth of the best, and the spectra's step of 0.05 eV. Ba's edge in BaBr2 has no result. In S1 these sites' edges stand in for their element's other sites: Ge5 (of 6 sites); Br18, Br19, Br26 and Br27 (of 32 sites); Ba4 (of 4 sites).

#### Ge

The curves' zero, the half height of GeBr4's, lies at 329.15 eV on the scale with the file's constant. The cross-sections are in Mb per atom.

| Energy (eV) | Ba2Ge3Br16 (S1) | GeBr4 |
| --- | --- | --- |
| -5.05 | 0.000992 | 0.000937 |
| -4.80 | 0.00112 | 0.00107 |
| -4.55 | 0.00124 | 0.00118 |
| -4.30 | 0.00138 | 0.00131 |
| -4.05 | 0.00154 | 0.00147 |
| -3.80 | 0.00174 | 0.00164 |
| -3.55 | 0.00198 | 0.00186 |
| -3.30 | 0.00227 | 0.00212 |
| -3.05 | 0.00265 | 0.00244 |
| -2.80 | 0.00317 | 0.00284 |
| -2.55 | 0.0039 | 0.00336 |
| -2.30 | 0.00486 | 0.00402 |
| -2.05 | 0.00597 | 0.00489 |
| -1.80 | 0.00721 | 0.00607 |
| -1.55 | 0.009 | 0.00774 |
| -1.30 | 0.012 | 0.0103 |
| -1.05 | 0.0174 | 0.0144 |
| -0.80 | 0.0283 | 0.022 |
| -0.55 | 0.0542 | 0.0385 |
| -0.30 | 0.116 | 0.0794 |
| -0.05 | 0.227 | 0.171 |
| +0.20 | 0.341 | 0.304 |
| +0.45 | 0.361 | 0.384 |
| +0.70 | 0.267 | 0.327 |
| +0.95 | 0.148 | 0.195 |
| +1.20 | 0.0709 | 0.0941 |
| +1.45 | 0.0358 | 0.0451 |
| +1.70 | 0.0211 | 0.0251 |
| +1.95 | 0.0145 | 0.0165 |
| +2.20 | 0.0112 | 0.0122 |
| +2.45 | 0.00978 | 0.0102 |
| +2.70 | 0.00936 | 0.00967 |
| +2.95 | 0.00935 | 0.00998 |
| +3.20 | 0.00931 | 0.0101 |
| +3.45 | 0.00917 | 0.00955 |
| +3.70 | 0.00914 | 0.00832 |
| +3.95 | 0.00966 | 0.00719 |
| +4.20 | 0.0111 | 0.00698 |
| +4.45 | 0.014 | 0.00848 |
| +4.70 | 0.0197 | 0.0131 |
| +4.95 | 0.0309 | 0.0235 |
| +5.20 | 0.0479 | 0.0408 |
| +5.45 | 0.0626 | 0.0584 |
| +5.70 | 0.0636 | 0.0647 |
| +5.95 | 0.0517 | 0.0566 |
| +6.20 | 0.0368 | 0.0431 |
| +6.45 | 0.0257 | 0.0319 |
| +6.70 | 0.0196 | 0.0249 |
| +6.95 | 0.0167 | 0.0207 |
| +7.20 | 0.0154 | 0.0177 |
| +7.45 | 0.0148 | 0.0155 |
| +7.70 | 0.0142 | 0.0141 |
| +7.95 | 0.0136 | 0.0135 |
| +8.20 | 0.0135 | 0.0135 |
| +8.45 | 0.0141 | 0.0137 |
| +8.70 | 0.0154 | 0.0142 |
| +8.95 | 0.0172 | 0.0155 |
| +9.20 | 0.019 | 0.0181 |
| +9.45 | 0.0204 | 0.0211 |
| +9.70 | 0.0213 | 0.0236 |
| +9.95 | 0.0221 | 0.0252 |
| +10.20 | 0.0227 | 0.0263 |
| +10.45 | 0.0231 | 0.0266 |
| +10.70 | 0.0234 | 0.0262 |
| +10.95 | 0.024 | 0.025 |
| +11.20 | 0.0249 | 0.0237 |
| +11.45 | 0.026 | 0.0229 |
| +11.70 | 0.0271 | 0.0232 |
| +11.95 | 0.028 | 0.0245 |
| +12.20 | 0.0284 | 0.0257 |
| +12.45 | 0.0284 | 0.0258 |
| +12.70 | 0.0282 | 0.025 |
| +12.95 | 0.0279 | 0.0242 |
| +13.20 | 0.0276 | 0.0239 |
| +13.45 | 0.0276 | 0.0241 |
| +13.70 | 0.028 | 0.0244 |
| +13.95 | 0.0286 | 0.0251 |
| +14.20 | 0.0287 | 0.0263 |
| +14.45 | 0.0278 | 0.0275 |
| +14.70 | 0.0261 | 0.0283 |
| +14.95 | 0.0245 | 0.0282 |
| +15.20 | 0.0234 | 0.0274 |
| +15.45 | 0.0229 | 0.0262 |
| +15.70 | 0.0227 | 0.025 |
| +15.95 | 0.0228 | 0.0241 |
| +16.20 | 0.0228 | 0.0235 |
| +16.45 | 0.0222 | 0.0228 |
| +16.70 | 0.0214 | 0.0221 |

#### Br

The curves' zero, the half height of GeBr4's, lies at 294.36 eV on the scale with the file's constant. The cross-sections are in Mb per atom.

| Energy (eV) | Ba2Ge3Br16 (S1) | GeBr4 | BaBr2 |
| --- | --- | --- | --- |
| -2.70 | 0.000244 | 0.000318 | 0 |
| -2.45 | 0.000302 | 0.000377 | 0 |
| -2.20 | 0.00039 | 0.000485 | 0 |
| -1.95 | 0.000491 | 0.000617 | 0 |
| -1.70 | 0.000621 | 0.000774 | 0.0000527 |
| -1.45 | 0.000807 | 0.000993 | 0.0000779 |
| -1.20 | 0.0011 | 0.00133 | 0.000107 |
| -0.95 | 0.00162 | 0.0019 | 0.000138 |
| -0.70 | 0.00269 | 0.00301 | 0.000167 |
| -0.45 | 0.00531 | 0.00559 | 0.000196 |
| -0.20 | 0.0113 | 0.012 | 0.000227 |
| +0.05 | 0.021 | 0.0243 | 0.000261 |
| +0.30 | 0.0282 | 0.0376 | 0.000301 |
| +0.55 | 0.0255 | 0.0395 | 0.000349 |
| +0.80 | 0.0161 | 0.0279 | 0.000409 |
| +1.05 | 0.00811 | 0.0145 | 0.000488 |
| +1.30 | 0.00423 | 0.00696 | 0.000587 |
| +1.55 | 0.00285 | 0.00393 | 0.000715 |
| +1.80 | 0.00259 | 0.0029 | 0.000893 |
| +2.05 | 0.00297 | 0.00272 | 0.00115 |
| +2.30 | 0.00374 | 0.00295 | 0.00158 |
| +2.55 | 0.00492 | 0.00349 | 0.00236 |
| +2.80 | 0.00717 | 0.00497 | 0.00389 |
| +3.05 | 0.0119 | 0.00907 | 0.00683 |
| +3.30 | 0.0192 | 0.0172 | 0.0117 |
| +3.55 | 0.0252 | 0.0261 | 0.018 |
| +3.80 | 0.0249 | 0.0279 | 0.0245 |
| +4.05 | 0.0194 | 0.0209 | 0.0301 |
| +4.30 | 0.0142 | 0.0123 | 0.0338 |
| +4.55 | 0.0118 | 0.00777 | 0.0349 |
| +4.80 | 0.0113 | 0.00656 | 0.0332 |
| +5.05 | 0.0111 | 0.00636 | 0.0288 |
| +5.30 | 0.0105 | 0.0058 | 0.0235 |
| +5.55 | 0.00965 | 0.00478 | 0.0189 |
| +5.80 | 0.00915 | 0.004 | 0.0158 |
| +6.05 | 0.00928 | 0.00406 | 0.0144 |
| +6.30 | 0.0101 | 0.00501 | 0.0146 |
| +6.55 | 0.0115 | 0.00683 | 0.0161 |
| +6.80 | 0.0137 | 0.00962 | 0.018 |
| +7.05 | 0.0171 | 0.0133 | 0.0192 |
| +7.30 | 0.0213 | 0.0182 | 0.0199 |
| +7.55 | 0.0258 | 0.0243 | 0.0204 |
| +7.80 | 0.0287 | 0.0297 | 0.0212 |
| +8.05 | 0.0285 | 0.0323 | 0.0223 |
| +8.30 | 0.0259 | 0.032 | 0.0232 |
| +8.55 | 0.0231 | 0.0298 | 0.0235 |
| +8.80 | 0.0212 | 0.0269 | 0.0232 |
| +9.05 | 0.0199 | 0.024 | 0.0225 |
| +9.30 | 0.0189 | 0.0218 | 0.0215 |
| +9.55 | 0.018 | 0.021 | 0.0204 |
| +9.80 | 0.0171 | 0.0206 | 0.0191 |
| +10.05 | 0.0165 | 0.0196 | 0.0176 |
| +10.30 | 0.016 | 0.0176 | 0.0161 |
| +10.55 | 0.0155 | 0.0157 | 0.0148 |
| +10.80 | 0.0149 | 0.0144 | 0.0138 |
| +11.05 | 0.0143 | 0.0137 | 0.0132 |
| +11.30 | 0.0136 | 0.0136 | 0.0125 |
| +11.55 | 0.013 | 0.0137 | 0.0118 |
| +11.80 | 0.0125 | 0.0136 | 0.0115 |
| +12.05 | 0.0123 | 0.0129 | 0.0116 |
| +12.30 | 0.0122 | 0.012 | 0.0117 |
| +12.55 | 0.0122 | 0.0112 | 0.0119 |
| +12.80 | 0.0124 | 0.0109 | 0.012 |
| +13.05 | 0.0128 | 0.011 | 0.0122 |
| +13.30 | 0.0134 | 0.0114 | 0.0123 |
| +13.55 | 0.0139 | 0.012 | 0.0126 |
| +13.80 | 0.0141 | 0.0125 | 0.0131 |
| +14.05 | 0.0145 | 0.0129 | 0.0139 |
| +14.30 | 0.015 | 0.0131 | 0.0147 |
| +14.55 | 0.0156 | 0.0135 | 0.0158 |
| +14.80 | 0.0162 | 0.014 | 0.0172 |
| +15.05 | 0.0169 | 0.0146 | 0.0188 |
| +15.30 | 0.0178 | 0.0149 | 0.0203 |
| +15.55 | 0.0188 | 0.015 | 0.0216 |
| +15.80 | 0.0196 | 0.0152 | 0.0221 |
| +16.05 | 0.0201 | 0.0158 | 0.0222 |
| +16.30 | 0.0203 | 0.0169 | 0.0224 |
| +16.55 | 0.0206 | 0.0178 | 0.0227 |
| +16.80 | 0.0209 | 0.0187 | 0.0228 |
| +17.05 | 0.0213 | 0.0196 | 0.0226 |
| +17.30 | 0.0217 | 0.0206 | 0.0222 |
| +17.55 | 0.0219 | 0.0215 | 0.0219 |
| +17.80 | 0.0221 | 0.0224 | 0.0216 |
| +18.05 | 0.0224 | 0.0227 | 0.0216 |
| +18.30 | 0.0227 | 0.0221 | 0.022 |
| +18.55 | 0.0229 | 0.0214 | 0.0228 |
| +18.80 | 0.0232 | 0.0214 | 0.0234 |
| +19.05 | 0.0234 | 0.0223 | 0.0235 |
| +19.30 |  | 0.0229 | 0.0234 |
| +19.55 |  |  | 0.0232 |
| +19.80 |  |  | 0.0229 |
| +20.05 |  |  | 0.0225 |
| +20.30 |  |  | 0.0222 |
| +20.55 |  |  | 0.0219 |
| +20.80 |  |  | 0.0218 |
| +21.05 |  |  | 0.0218 |
| +21.30 |  |  | 0.0218 |
| +21.55 |  |  | 0.0215 |

#### Ba

The curves' zero, the half height of Ba2Ge3Br16 (S1)'s, lies at 582.79 eV on the scale with the file's constant. The cross-sections are in Mb per atom.

| Energy (eV) | Ba2Ge3Br16 (S1) |
| --- | --- |
| -10.30 | 0 |
| -10.05 | 0 |
| -9.80 | 0 |
| -9.55 | 0 |
| -9.30 | 0 |
| -9.05 | 0 |
| -8.80 | 0 |
| -8.55 | 0 |
| -8.30 | 0.0000111 |
| -8.05 | 0.0000209 |
| -7.80 | 0.0000413 |
| -7.55 | 0.0000727 |
| -7.30 | 0.0000962 |
| -7.05 | 0.0000894 |
| -6.80 | 0.0000618 |
| -6.55 | 0.00004 |
| -6.30 | 0.0000315 |
| -6.05 | 0.0000311 |
| -5.80 | 0.0000357 |
| -5.55 | 0.0000459 |
| -5.30 | 0.0000643 |
| -5.05 | 0.0000915 |
| -4.80 | 0.000122 |
| -4.55 | 0.000151 |
| -4.30 | 0.000193 |
| -4.05 | 0.000274 |
| -3.80 | 0.000394 |
| -3.55 | 0.000504 |
| -3.30 | 0.000573 |
| -3.05 | 0.000647 |
| -2.80 | 0.000806 |
| -2.55 | 0.00112 |
| -2.30 | 0.00157 |
| -2.05 | 0.002 |
| -1.80 | 0.00233 |
| -1.55 | 0.00259 |
| -1.30 | 0.00279 |
| -1.05 | 0.00291 |
| -0.80 | 0.00301 |
| -0.55 | 0.0032 |
| -0.30 | 0.00361 |
| -0.05 | 0.00439 |
| +0.20 | 0.00551 |
| +0.45 | 0.00663 |
| +0.70 | 0.00737 |
| +0.95 | 0.00776 |
| +1.20 | 0.00808 |
| +1.45 | 0.00844 |
| +1.70 | 0.00874 |
| +1.95 | 0.00895 |
| +2.20 | 0.00903 |
| +2.45 | 0.00898 |
| +2.70 | 0.00889 |
| +2.95 | 0.00882 |
| +3.20 | 0.0087 |
| +3.45 | 0.00841 |
| +3.70 | 0.00794 |
| +3.95 | 0.00739 |
| +4.20 | 0.00687 |
| +4.45 | 0.00647 |
| +4.70 | 0.0062 |
| +4.95 | 0.00595 |
| +5.20 | 0.00565 |
| +5.45 | 0.00537 |
| +5.70 | 0.0052 |
| +5.95 | 0.00515 |
| +6.20 | 0.00514 |
| +6.45 | 0.00509 |
| +6.70 | 0.00496 |
| +6.95 | 0.00476 |
| +7.20 | 0.00458 |
| +7.45 | 0.00447 |
| +7.70 | 0.00445 |
| +7.95 | 0.00446 |
| +8.20 | 0.00439 |
| +8.45 | 0.00424 |
| +8.70 | 0.00416 |
| +8.95 | 0.00416 |
| +9.20 | 0.00417 |
| +9.45 | 0.00415 |
| +9.70 | 0.00415 |
| +9.95 | 0.00421 |
| +10.20 | 0.00431 |
| +10.45 | 0.00442 |
| +10.70 | 0.00448 |
| +10.95 | 0.00446 |
| +11.20 | 0.00437 |
| +11.45 | 0.00431 |

| Element | Phase | Fitted shift (eV) | The fit's uncertainty (eV) | Difference of image energies (eV) |
| --- | --- | --- | --- | --- |
| Ge | Ba2Ge3Br16 (S1) | -0.11 | 0.00 | 0.17 |

| Element | Phase | Reference | Up to five most prominent maxima, in eV (height in Mb) | Misfit to the reference (%) | Shift that aligns them (eV) |
| --- | --- | --- | --- | --- | --- |
| Ge | Ba2Ge3Br16 (S1) | GeBr4 | +0.4 (0.369), +5.6 (0.0652) | 3.0 | -0.11 ± 0.17 |
| Ge | GeBr4 | GeBr4 | +0.5 (0.384), +5.7 (0.0647) | the reference |  |
| Br | Ba2Ge3Br16 (S1) | GeBr4 | +0.4 (0.0286), +3.6 (0.026), +7.9 (0.029) | 20.2 | shapes differ |
| Br | GeBr4 | GeBr4 | +0.4 (0.0407), +3.7 (0.0284), +8.1 (0.0325), +18.0 (0.0227) | the reference |  |
| Br | BaBr2 | GeBr4 | +4.5 (0.0349), +8.5 (0.0235), +16.7 (0.0228), +19.0 (0.0235) | 46.6 | shapes differ |
| Ba | Ba2Ge3Br16 (S1) | Ba2Ge3Br16 (S1) | +2.2 (0.00903) | the reference |  |

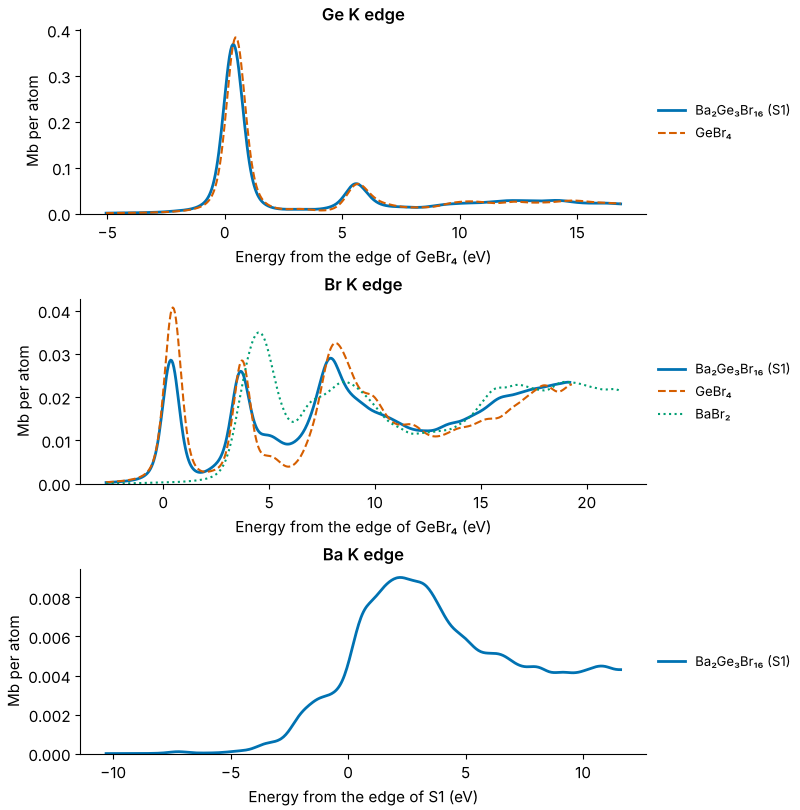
The K edges of a powder of Ba2Ge3Br16 (S1) and of its competing phases, with a whole core hole, in r²SCAN. Lines are broadened by a Gaussian of 0.7 eV and a Lorentzian of 0.4 eV. The hole's lifetime isn't included, and would blur a heavy element's edge much more.

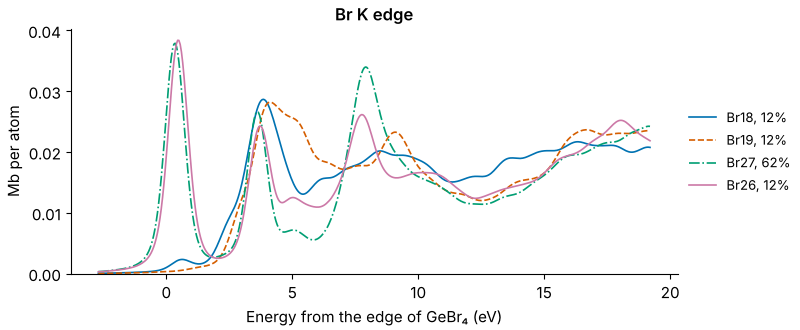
The K edges of single sites of Ba2Ge3Br16 (S1), each with the share of the element's atoms that it stands for.

Each is the whole time from the start to the converged result. Like runs can differ several times over from one machine to another.

```
```

## Surface energies, cleavage and equilibrium shape of Ba₂Ge₃Br₁₆, polymorph S1

### Set-up

The slabs are cut from polymorph S1, as DFT relaxed it. Miller indices refer to the conventional P1 cell with a = 8.233, b = 8.304 and c = 22.267 Å, α = 95.3°, β = 99.0° and γ = 90.0°.

A face's energy γ is what it costs to make a unit of its area, found from a slab with two faces: γ = (E_slab − N e_crystal)/2A, where the slab has N atoms and A is the area of one side. It sets which faces a crystal shows, where it cleaves, and how much small particles or thin films pay for their surface.

The many faces and cuts are ranked first in PET-MAD, an open machine-learned potential trained on r²SCAN, with the D3 dispersion correction added. The faces tried are the lattice's densest planes and those whose planes of atoms lie furthest apart. Each is cut between every two planes of atoms, through a plane whose atoms can be shared between the two sides, and along the path that breaks the weakest bonds, which needn't be flat. Every slab has the crystal's own composition. The lowest cuts are relaxed with their middle held, first in their own symmetry and then after a random shake of 0.1 Å.

### The ranking in PET-MAD

| Face | Spacing of lattice planes (Å) | Widest empty space between planes of atoms (Å) | Faces of its kind, with their opposites |
| --- | --- | --- | --- |
| (001) | 21.90 | 2.60 | 2 |
| (010) | 8.27 | 0.84 | 2 |
| (100) | 8.13 | 0.64 | 2 |
| (1 0 −1) | 8.04 | 0.62 | 2 |
| (0 1 −1) | 7.98 | 0.82 | 2 |
| (011) | 7.51 | 0.54 | 2 |
| (101) | 7.26 | 0.43 | 2 |
| (1 0 −2) | 7.08 | 0.39 | 2 |
| (0 1 −2) | 6.91 | 0.62 | 2 |
| (012) | 6.32 | 0.81 | 2 |
| (203) | 3.34 | 1.15 | 2 |
| (1 −1 0) | 5.84 | 0.94 | 2 |
| (1 1 −1) | 5.82 | 0.90 | 2 |
| (2 0 −5) | 3.24 | 0.85 | 2 |

For the cuts that were relaxed the program returned the following, with energies in J/m². Each relaxation has at most 90 steps, and a shake is kept only if it gains over 0.02 J/m² and 4%. A result is rejected if an atom moves over 3 Å, atoms come too close, the slab swells by 2.4 Å or its surface energy falls below −0.03 J/m², which may also drop a real reconstruction. Broken bonds are counted for one surface cell, whose area is given. A bond's cutoff is put in the widest gap among that pair's distances in the crystal, between 1.15 and 1.4 times the shortest, which gives 4.03 Å for Ba–Br and 2.90 Å for Ge–Br.

| Face | Atoms | Area (Å²) | Like sides | Broken bonds | Largest move (Å) | As cut | Relaxed | Shaken |
| --- | --- | --- | --- | --- | --- | --- | --- | --- |
| (001) | 42 | 68.4 | no | none | 0.17 | 0.090 | 0.087 | 0.087 |
| (001) | 42 | 68.4 | no | none | 0.13 | 0.103 | 0.101 | 0.101 |
| (001) | 42 | 68.4 | no | 2 Ba–Br | 0.12 | 0.129 | 0.122 | 0.122 |
| (001) | 42 | 68.4 | no | 2 Ba–Br | 0.13 | 0.130 | 0.123 | 0.123 |
| (1 −1 0) | 84 | 256.4 | no | 8 Ba–Br | 0.94 | 0.172 | 0.156 | 0.156 |
| (1 1 −1) | 84 | 257.1 | no | 8 Ba–Br | 0.91 | 0.177 | 0.161 | 0.161 |
| (1 1 −1) | 84 | 257.1 | no | 8 Ba–Br | 0.74 | 0.177 | 0.162 | 0.162 |
| (010) | 84 | 181.1 | no | 6 Ba–Br | 1.20 | 0.207 | 0.171 | 0.170 |
| (011) | 84 | 199.4 | no | 6 Ba–Br | 0.33 | 0.203 | 0.175 | 0.175 |
| (0 1 −1) | 84 | 187.5 | no | 6 Ba–Br | 1.07 | 0.208 | 0.175 | 0.175 |
| (100) | 84 | 184.1 | no | 6 Ba–Br | 0.86 | 0.210 | 0.176 | 0.176 |
| (0 1 −1) | 84 | 187.5 | no | 6 Ba–Br | 0.49 | 0.207 | 0.177 | 0.177 |
| (0 1 −2) | 84 | 216.5 | no | 6 Ba–Br | 0.49 | 0.198 | 0.177 | 0.177 |
| (101) | 84 | 206.2 | no | 7 Ba–Br | 0.56 | 0.215 | 0.182 | 0.182 |
| (101) | 84 | 206.2 | no | 6 Ba–Br | 0.64 | 0.211 | 0.183 | 0.183 |
| (010) | 84 | 181.1 | no | 6 Ba–Br | 0.51 | 0.215 | 0.184 | 0.184 |
| (203) | 126 | 448.7 | no | 16 Ba–Br | 0.59 | 0.216 | 0.184 | 0.184 |
| (1 0 −2) | 84 | 211.5 | no | 8 Ba–Br | 0.82 | 0.211 | 0.184 | 0.184 |
| (1 −1 0) | 84 | 256.4 | no | 6 Ba–Br | 0.44 | 0.207 | 0.185 | 0.185 |
| (1 0 −1) | 84 | 186.1 | no | 6 Ba–Br | 0.77 | 0.217 | 0.186 | 0.186 |
| (1 0 −1) | 84 | 186.1 | no | 7 Ba–Br | 1.26 | 0.218 | 0.186 | 0.186 |
| (1 1 −1) | 84 | 257.1 | no | 6 Ba–Br | 0.53 | 0.213 | 0.191 | 0.191 |
| (1 0 −2) | 84 | 211.5 | no | 8 Ba–Br | 0.32 | 0.229 | 0.207 | 0.207 |
| (2 0 −5) | 126 | 461.6 | no | 20 Ba–Br | 0.91 | 0.257 | 0.219 | 0.219 |
| (1 −1 0) | 84 | 256.4 | no | 10 Ba–Br | 0.88 | 0.280 | 0.222 | 0.222 |
| (101) | 84 | 206.2 | no | 7 Ba–Br | 2.20 | 0.309 | 0.224 | 0.224 |
| (100) | 84 | 184.1 | no | 6 Ba–Br | 1.77 | 0.292 | 0.225 | 0.225 |
| (010) | 84 | 181.1 | no | 8 Ba–Br | 1.46 | 0.317 | 0.238 | 0.238 |
| (0 1 −1) | 84 | 187.5 | no | 8 Ba–Br | 1.39 | 0.315 | 0.240 | 0.240 |
| (1 0 −1) | 84 | 186.1 | no | 7 Ba–Br | 1.96 | 0.321 | 0.241 | 0.241 |
| (0 1 −2) | 84 | 216.5 | no | 1 Ge–Br, 8 Ba–Br | 2.28 | 0.431 | 0.312 | 0.307 |
| (0 1 −1) | 84 | 187.5 | no | 1 Ge–Br, 6 Ba–Br | 0.92 | 0.352 | 0.315 | 0.315 |
| (012) | 84 | 236.8 | no | 4 Ge–Br, 6 Ba–Br | 1.48 | 0.503 | 0.316 | 0.317 |
| (1 −1 0) | 84 | 256.4 | no | 1 Ge–Br, 10 Ba–Br | 2.20 | 0.382 | 0.317 | 0.317 |
| (1 1 −1) | 84 | 257.1 | no | 4 Ge–Br, 6 Ba–Br | 2.78 | 0.497 | 0.321 | 0.320 |
| (100) | 84 | 184.1 | no | 6 Ba–Br, 1 Ge–Br | 1.32 | 0.363 | 0.322 | 0.322 |
| (100) | 84 | 184.1 | no | 6 Ba–Br, 1 Ge–Br | 1.41 | 0.363 | 0.323 | 0.323 |
| (1 0 −1) | 84 | 186.1 | no | 1 Ge–Br, 7 Ba–Br | 2.73 | 0.552 | 0.326 (cut to 40 steps, as more were rejected) | rejected |
| (1 0 −1) | 168 | 372.2 | no | 2 Ge–Br, 14 Ba–Br | 2.70 | 0.552 | 0.327 (cut to 40 steps, as more were rejected) | rejected |
| (1 0 −1) | 84 | 186.1 | no | 1 Ge–Br, 7 Ba–Br | 2.70 | 0.552 | 0.327 (cut to 40 steps, as more were rejected) | rejected |
| (1 1 −1) | 84 | 257.1 | no | 6 Ba–Br, 4 Ge–Br | 2.49 | 0.498 | 0.328 (cut to 40 steps, as more were rejected) | rejected |
| (0 1 −2) | 168 | 433.1 | no | 18 Ba–Br, 2 Ge–Br | 2.32 | 0.410 | 0.333 (cut to 40 steps, as more were rejected) | rejected |
| (0 1 −1) | 84 | 187.5 | no | 8 Ba–Br, 1 Ge–Br | 0.96 | 0.392 | 0.340 | 0.340 |
| (010) | 168 | 362.2 | no | 2 Ge–Br, 12 Ba–Br | 1.60 | 0.455 | 0.348 | 0.336 |
| (010) | 84 | 181.1 | no | 1 Ge–Br, 6 Ba–Br | 1.60 | 0.455 | 0.348 | 0.348 |
| (011) | 168 | 398.8 | no | 5 Ge–Br, 12 Ba–Br | 2.20 | 0.522 | 0.360 (cut to 40 steps, as more were rejected) | rejected |
| (101) | 84 | 206.2 | no | 8 Ba–Br, 2 Ge–Br | 2.97 | 0.517 | 0.387 | 0.387 |
| (100) | 168 | 368.3 | no | 3 Ge–Br, 12 Ba–Br | 2.10 | 0.508 | 0.390 | rejected |
| (2 0 −5) | 126 | 461.6 | no | 5 Ge–Br, 20 Ba–Br | 1.18 | 0.573 | 0.403 (cut to 15 steps, as more were rejected) | rejected |
| (2 0 −5) | 126 | 461.6 | no | 5 Ge–Br, 20 Ba–Br | 1.14 | 0.573 | 0.403 (cut to 15 steps, as more were rejected) | rejected |
| (011) | 84 | 199.4 | no | 2 Ge–Br, 7 Ba–Br | 1.56 | 0.567 | 0.406 | 0.406 |
| (011) | 168 | 398.8 | no | 5 Ge–Br, 12 Ba–Br | 1.19 | 0.516 | 0.410 | 0.410 |
| (101) | 84 | 206.2 | no | 2 Ge–Br, 8 Ba–Br | 1.27 | 0.458 | 0.410 (cut to 15 steps, as more were rejected) | rejected |
| (101) | 84 | 206.2 | no | 2 Ge–Br, 8 Ba–Br | 1.27 | 0.459 | 0.410 (cut to 15 steps, as more were rejected) | rejected |
| (1 0 −2) | 84 | 211.5 | no | 8 Ba–Br, 2 Ge–Br | 2.12 | 0.552 | 0.417 | 0.415 |
| (1 0 −2) | 84 | 211.5 | no | 8 Ba–Br, 2 Ge–Br | 2.31 | 0.552 | 0.418 | 0.418 |
| (011) | 84 | 199.4 | no | 2 Ge–Br, 6 Ba–Br | 0.88 | 0.457 | 0.420 | 0.420 |
| (012) | 84 | 236.8 | no | 9 Ba–Br, 3 Ge–Br | 2.41 | 0.596 | 0.442 (cut to 40 steps, as more were rejected) | rejected |
| (012) | 168 | 473.6 | no | 18 Ba–Br, 6 Ge–Br | 1.52 | 0.592 | 0.455 (cut to 15 steps, as more were rejected) | rejected |
| (012) | 168 | 473.6 | no | 18 Ba–Br, 6 Ge–Br | 1.47 | 0.592 | 0.459 (cut to 15 steps, as more were rejected) | rejected |
| (203) | 126 | 448.7 | no | 16 Ba–Br, 6 Ge–Br | 2.67 | 0.574 | 0.464 (cut to 40 steps, as more were rejected) | rejected |
| (203) | 126 | 448.7 | no | 16 Ba–Br, 6 Ge–Br | 2.74 | 0.546 | 0.468 (cut to 40 steps, as more were rejected) | rejected |
| (1 0 −2) | 84 | 211.5 | no | 6 Ba–Br, 3 Ge–Br | 2.01 | 0.564 | 0.506 (cut to 40 steps, as more were rejected) | rejected |
| (1 0 −2) | 84 | 211.5 | no | 6 Ba–Br, 3 Ge–Br | 1.96 | 0.565 | 0.507 (cut to 40 steps, as more were rejected) | rejected |

A face's best cut is its lowest, though a tie within 5% goes to one with like sides, and then to the one with fewest atoms.

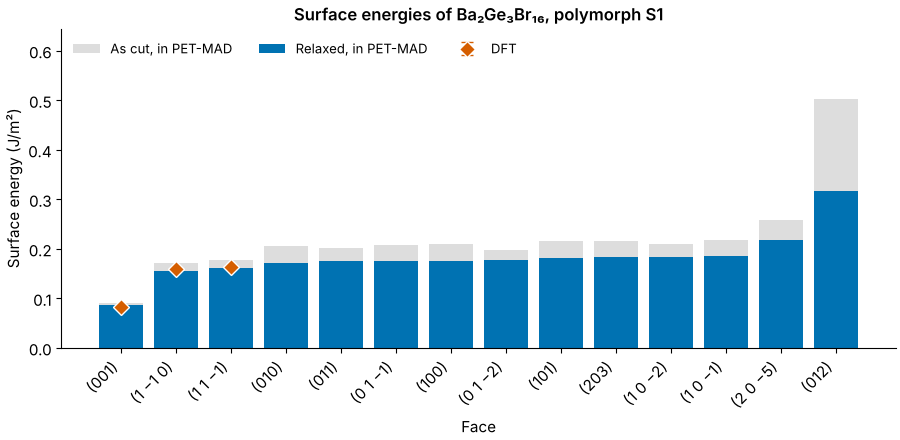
The energy of each face's best cut, before and after relaxing in PET-MAD, and in DFT for the faces that were run there, with their numerical errors where those are larger than the markers.

### The equilibrium shape

By Wulff's construction, the shape of least surface energy for its volume has each face at a distance from the centre in proportion to its γ. A face whose plane lies outside the others' doesn't appear. Where a slab's sides differ, both get their mean energy.

| Face | γ (J/m²) | Share of the area |
| --- | --- | --- |
| (001) | 0.087 | 46% |
| (1 −1 0) | 0.156 | 16% |
| (1 1 −1) | 0.161 | 16% |
| (010) | 0.171 | 5% |
| (011) | 0.175 | 3% |
| (0 1 −1) | 0.175 | 3% |
| (100) | 0.176 | 6% |
| (0 1 −2) | 0.177 | under 1% |
| (101) | 0.182 | 1% |
| (203) | 0.184 | none |
| (1 0 −2) | 0.184 | 2% |
| (1 0 −1) | 0.186 | 2% |
| (2 0 −5) | 0.219 | none |
| (012) | 0.316 | none |

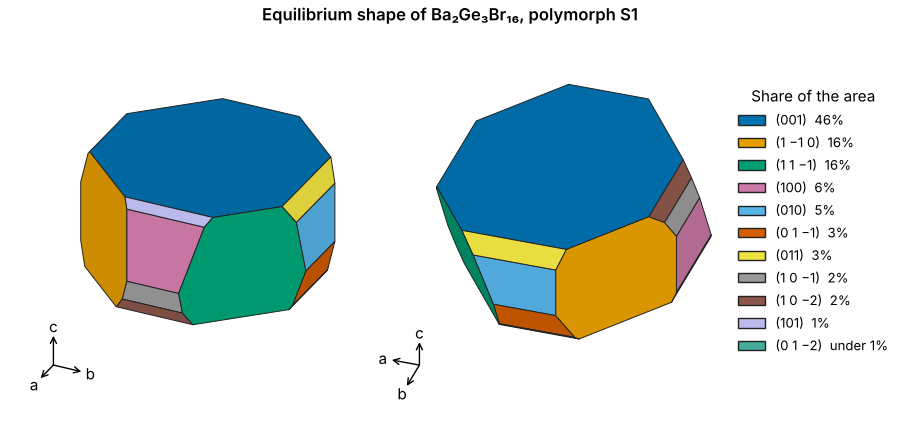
The equilibrium shape by Wulff's construction from PET-MAD's surface energies, seen from two directions. Faces that symmetry makes equal share a colour with their opposites, and the arrows are the cell's edges.

The mean over the area is Σ share × γ = 0.129 J/m², and the faces' spread about it is 31% of that. With the distances in units of γ, the shape has an area of 0.3584 and a volume of 0.01547, so its shape factor A/V^(2/3) is 5.77, against (36π)^(1/3) = 4.84 for a sphere. The crystal has 35.65 Å³ an atom, so a particle whose volume is that of a cube of side L has a surface energy per atom of 8.08 meV/Å² × 5.77 × 35.65 Å³/L, which is 33 meV for 5 nm, 8 meV for 20 nm and 2 meV for 100 nm.

### Slabs in DFT

The faces (001), (1 −1 0) and (1 1 −1) are calculated in r²SCAN+rVV10, in VASP with a 600 eV cutoff. Each run starts from PET-MAD's slab. After each DFT point, the next geometry is the least of PET-MAD's energy with its slope corrected to DFT's forces, within 0.2 Å.

#### The (001) face

The slab has 42 atoms in 1 repeat of the crystal, and as cut is 19.3 Å thick between its outermost atoms, with 15.8 Å of vacuum. Its surface cell is 8.233 by 8.304 Å at 90.0°, with an area of 68.37 Å², and its k-mesh is 2×2×1. The cut breaks no bond of the crystal's first shells. Its two sides differ, so a dipole correction is applied, and the energy is the mean of the two. The 16 atoms nearest the middle are held.

The crystal itself is calculated first, in a cell with the same surface vectors and a 2×2×1 mesh, so that errors of the mesh cancel. VASP printed:

```
  FREE ENERGIE OF THE ION-ELECTRON SYSTEM (eV)
  ---------------------------------------------------
  free  energy   TOTEN  =      -657.28345408 eV

  energy  without entropy=     -657.28345408  energy(sigma->0) =     -657.28345408

 POSITION                                       TOTAL-FORCE (eV/Angst)
 -----------------------------------------------------------------------------------
      2.83258      7.04433     14.16202        -0.000676     -0.007824     -0.005776
      1.28516      2.93377      2.61782         0.001871     -0.035169     -0.003768
     11.00653      2.88465     19.29064        -0.007272     -0.026045      0.010431
      6.95238      2.87024     14.15499        -0.004304     -0.003940      0.006769
      5.39509      7.05680      2.61683         0.011542      0.007314     -0.011750
      6.88608      7.04146     19.29772        -0.000653     -0.011373     -0.010139
      2.78959      3.75313     10.41241         0.000867      0.007242      0.001802
      8.20557      4.62466      7.36268         0.004936      0.004497      0.001312
      4.09022      5.28765      7.36568         0.003735      0.000219      0.001261
      6.90494      6.15657     10.41420         0.000241     -0.006751      0.002357
      8.76691      2.97456     12.78399        -0.015624     -0.000381      0.014065
      5.06005      2.84597     12.83388         0.000939      0.003311     -0.003121
      2.74728      5.19747     15.50680        -0.005892     -0.000753     -0.003750
      2.85720      8.92264     15.46399        -0.005424      0.000154     -0.004582
      3.58550      7.11856      3.99718         0.013728     -0.001940     -0.014123
      7.29378      7.08044      3.92857        -0.004724      0.000182      0.005194
      1.20134      4.82771      1.33658         0.008892     -0.002197      0.006465
      1.41546      1.05641      1.31519         0.008295      0.002349      0.002477
      8.75657      7.06468     17.98780         0.005660      0.001303     -0.005285
      5.03776      6.99415     17.95747        -0.007783      0.003529     -0.004620
     11.05879      9.29254     20.56603         0.005008     -0.003329      0.011821
     10.92766      4.76755     20.58318         0.005369      0.003498      0.004950
      1.32679      7.90473      6.35886        -0.001623      0.012118      0.000965
      5.43799      2.00345      6.35059        -0.000286     -0.005960      0.000942
      8.25620      1.13603      9.40541        -0.003773     -0.000132     -0.001243
      4.13949      8.77561      9.40473        -0.004399      0.002667     -0.000882
      4.64531      6.93644     12.78880        -0.010427      0.003600      0.012839
      9.17454      7.07089     12.83872        -0.003853      0.002742     -0.003275
      6.97189      9.29548     15.45716        -0.008823      0.004420     -0.004516
      6.87188      4.71602     15.50205        -0.005103      0.005094     -0.006304
      7.70776      2.78890      3.99217         0.016894      0.011146     -0.018508
      3.17701      3.00114      3.93729        -0.011900      0.003495      0.004821
      5.40878      0.62483      1.30159         0.006715      0.007037      0.003617
      5.42497      5.15057      1.35181         0.006286      0.011036      0.004294
      4.64145      2.94168     17.97838         0.004750     -0.000346     -0.004998
      9.15313      2.83971     17.95744        -0.006094      0.002861     -0.005881
      6.91573      5.16266     20.59868         0.001931     -0.003098      0.012555
      6.82259      8.93892     20.56901         0.005582      0.001925      0.006969
      1.80410      6.58082      9.40429         0.010259      0.005835      0.000574
      2.30802      2.43067      7.36792        -0.008306      0.003243     -0.006412
      5.92176      3.32973      9.39693         0.006643     -0.001075      0.005500
      6.42509      7.48265      7.36862        -0.013204     -0.000505     -0.003048
 -----------------------------------------------------------------------------------
    total drift:                                0.041135     -0.050081      0.016166
```

Its 42 atoms have −657.2835 eV, or −15.64961 eV each, and its largest force is 0.035 eV/Å. Those leftover forces are taken off the slab's, and the work that they do is added back to its energy, so that only the face moves the atoms.

The slab's point 1:

```
       N       E                     dE             d eps       ncg     rms          rms(c)
DAV:   1    -0.657276775858E+03   -0.65728E+03   -0.96815E+00  2536   0.124E+01    0.338E+00
DAV:   2    -0.657102667994E+03    0.17411E+00   -0.31897E+00  2744   0.552E+00    0.280E+00
DAV:   3    -0.656900467410E+03    0.20220E+00   -0.22979E-01  3184   0.230E+00    0.249E+00
DAV:   4    -0.656657127638E+03    0.24334E+00   -0.31545E-01  2664   0.177E+00    0.110E+00
DAV:   5    -0.656608109462E+03    0.49018E-01   -0.26475E-01  2880   0.137E+00    0.434E-01
DAV:   6    -0.656606428426E+03    0.16810E-02   -0.47454E-02  2808   0.632E-01    0.484E-01
DAV:   7    -0.656593507017E+03    0.12921E-01   -0.20411E-02  2856   0.622E-01    0.336E-01
DAV:   8    -0.656579372631E+03    0.14134E-01   -0.12576E-02  2752   0.700E-01    0.258E-01
DAV:   9    -0.656578565252E+03    0.80738E-03   -0.15614E-02  2672   0.356E-01    0.203E-01
DAV:  10    -0.656578346781E+03    0.21847E-03   -0.31041E-03  2872   0.144E-01    0.176E-01
DAV:  11    -0.656578296991E+03    0.49790E-04   -0.29175E-04  2736   0.890E-02    0.122E-01
DAV:  12    -0.656578307016E+03   -0.10025E-04   -0.32981E-03  2152   0.306E-01    0.335E-01
DAV:  13    -0.656578339026E+03   -0.32010E-04   -0.27753E-03  2528   0.154E-01    0.189E-01
DAV:  14    -0.656578321516E+03    0.17510E-04   -0.90983E-04  2392   0.710E-02    0.163E-01
DAV:  15    -0.656578432122E+03   -0.11061E-03   -0.70405E-05  1984   0.413E-02    0.177E-01
DAV:  16    -0.656579093689E+03   -0.66157E-03   -0.37373E-04  2080   0.829E-02    0.144E-01
DAV:  17    -0.656579325896E+03   -0.23221E-03   -0.30174E-04  2592   0.573E-02    0.764E-02
DAV:  18    -0.656579315533E+03    0.10362E-04   -0.65619E-05  2016   0.215E-02
   1 F= -.65657932E+03 E0= -.65657932E+03  d E =-.390091E-20

  FREE ENERGIE OF THE ION-ELECTRON SYSTEM (eV)
  ---------------------------------------------------
  free  energy   TOTEN  =      -656.57931553 eV

  energy  without entropy=     -656.57931553  energy(sigma->0) =     -656.57931553

 dipolmoment           0.000000      0.000000      0.008520 electrons x Angstroem

 POSITION                                       TOTAL-FORCE (eV/Angst)
 -----------------------------------------------------------------------------------
      5.37171      7.02092      9.16333         0.013453     -0.014588     -0.042358
      1.26031      2.94588      9.16883         0.005131     -0.022756     -0.028381
      6.95238      2.87024     20.75340         0.007909     -0.003536      0.015168
      2.83258      7.04433     20.76043         0.009213     -0.011681     -0.000729
      2.78993      2.89660     25.96311        -0.012626     -0.031561     -0.098912
      6.90383      7.04532     25.97179        -0.013389     -0.015095     -0.101303
      5.47397      0.53115      7.77642        -0.000478     -0.025313      0.021756
      1.37241      1.13615      7.77539        -0.004485      0.032557      0.018994
      1.19964      4.85691      7.91729         0.014944     -0.030921      0.022948
      5.33343      5.11189      7.90425         0.006946      0.046786      0.028394
      7.25660      7.01935     10.49342        -0.003528     -0.004847      0.024503
      3.14823      2.95232     10.49437        -0.008419      0.007162      0.026584
      7.68386      2.77668     10.54061         0.018595      0.015429     -0.008764
      3.55856      7.15890     10.53181         0.013287      0.002558     -0.002548
      5.42869      1.99910     12.93007        -0.003162     -0.008670      0.035490
      1.31315      7.91130     12.93445        -0.003253      0.012331      0.035824
      8.20557      4.62466     13.96110         0.003974     -0.000426     -0.000035
      4.09022      5.28765     13.96410        -0.000304      0.008803     -0.008427
      4.14011      0.47153     16.00314        -0.004851      0.008363     -0.010460
      0.02340      1.13603     16.00382        -0.003033     -0.005589     -0.010137
      2.78959      3.75313     17.01082         0.003540      0.011771     -0.002467
      6.90494      6.15657     17.01261         0.002539     -0.009977     -0.002745
      0.53411      2.97456     19.38240        -0.022726      0.002795      0.013274
      4.64531      6.93644     19.38722        -0.016874      0.004621      0.010720
      5.06005      2.84597     19.43229         0.010083     -0.000656     -0.000466
      0.94174      7.07089     19.43713         0.005138     -0.001271     -0.000260
      6.97966      0.99587     22.06022        -0.008823     -0.004746      0.006381
      2.85983      0.61650     22.06446        -0.003226      0.010729      0.006871
      6.87100      4.71355     22.10270        -0.005260      0.016331      0.006559
      2.75194      5.20226     22.11025        -0.007721     -0.010579      0.007647
      0.94160      2.89608     24.61586         0.016141      0.007601      0.028542
      5.05877      7.03162     24.62023         0.013864      0.008998      0.029285
      4.64592      2.90614     24.62678        -0.017478     -0.001311      0.031619
      0.52734      7.04907     24.63560        -0.016735     -0.002692      0.032888
      2.78345      1.02037     27.25998         0.004961      0.020993      0.010873
      6.88710      0.61311     27.27501         0.005662     -0.020221      0.002755
      2.78024      4.75864     27.27953         0.005013     -0.015582      0.004880
      6.90285      5.17898     27.28224         0.005816      0.016990      0.009545
      2.30802      2.43067     13.96633        -0.008782     -0.012606     -0.033636
      6.42509      7.48265     13.96703        -0.012240      0.012310     -0.029150
      5.92176      3.32973     15.99535         0.004287     -0.004476     -0.020522
      1.80410      6.58082     16.00271         0.006896      0.011971     -0.030199
 -----------------------------------------------------------------------------------
    total drift:                                0.025709     -0.063886     -0.055880
```

The slab's point 2, which is its lowest:

```
       N       E                     dE             d eps       ncg     rms          rms(c)
DAV:   1    -0.656262390241E+03   -0.65626E+03   -0.71948E+01  2272   0.177E+01    0.168E+00
DAV:   2    -0.656569466793E+03   -0.30708E+00   -0.20445E+00  2248   0.346E+00    0.586E-01
DAV:   3    -0.656581554940E+03   -0.12088E-01   -0.12091E-01  2984   0.144E+00    0.403E-01
DAV:   4    -0.656582027131E+03   -0.47219E-03   -0.64437E-03  2920   0.282E-01    0.343E-01
DAV:   5    -0.656582594839E+03   -0.56771E-03   -0.25003E-03  2696   0.153E-01    0.173E-01
DAV:   6    -0.656583488551E+03   -0.89371E-03   -0.26085E-03  2432   0.126E-01    0.606E-02
DAV:   7    -0.656583535807E+03   -0.47257E-04   -0.56424E-04  2656   0.880E-02    0.287E-02
DAV:   8    -0.656583561966E+03   -0.26158E-04   -0.74978E-05  2376   0.271E-02    0.215E-02
DAV:   9    -0.656583613879E+03   -0.51913E-04   -0.13143E-05  1400   0.171E-02    0.119E-02
DAV:  10    -0.656583672931E+03   -0.59052E-04   -0.39012E-05  1888   0.203E-02    0.476E-03
DAV:  11    -0.656583691322E+03   -0.18391E-04   -0.86020E-06  1384   0.144E-02    0.436E-03
DAV:  12    -0.656583727002E+03   -0.35680E-04   -0.50438E-06  1256   0.175E-02    0.302E-03
DAV:  13    -0.656583784187E+03   -0.57185E-04   -0.14861E-05  1488   0.198E-02    0.385E-03
DAV:  14    -0.656583798218E+03   -0.14031E-04   -0.18927E-05  1672   0.146E-02    0.333E-03
DAV:  15    -0.656583805635E+03   -0.74171E-05   -0.39756E-06  1256   0.119E-02
   1 F= -.65658381E+03 E0= -.65658381E+03  d E =-.653421E-21

  FREE ENERGIE OF THE ION-ELECTRON SYSTEM (eV)
  ---------------------------------------------------
  free  energy   TOTEN  =      -656.58380564 eV

  energy  without entropy=     -656.58380564  energy(sigma->0) =     -656.58380564

 dipolmoment           0.000000      0.000000     -0.005917 electrons x Angstroem

 POSITION                                       TOTAL-FORCE (eV/Angst)
 -----------------------------------------------------------------------------------
      5.37228      7.00729      9.19733         0.012100      0.022830     -0.026670
      1.26349      2.96201      9.20077        -0.002613     -0.050461     -0.021644
      6.95238      2.87024     20.75340         0.005866     -0.001436      0.019649
      2.83258      7.04433     20.76043         0.007464     -0.011720      0.003545
      2.78462      2.89767     25.92429        -0.007122     -0.023314     -0.002206
      6.89466      7.04199     25.94280         0.006228     -0.001755     -0.020068
      5.46947      0.51112      7.80524         0.006362      0.003421      0.003928
      1.35876      1.15508      7.80582         0.009326      0.005824      0.003426
      1.21479      4.87110      7.94992         0.009646     -0.003684      0.011060
      5.33621      5.09832      7.94395         0.005616      0.010948      0.010256
      7.25971      7.00993     10.52567        -0.000279     -0.000951      0.011296
      3.15300      2.95758     10.52611        -0.008247      0.003946      0.010623
      7.68784      2.79396     10.57385         0.015288      0.012656     -0.009074
      3.56130      7.15738     10.56788         0.012997     -0.003189     -0.004023
      5.43245      2.00181     12.94755        -0.000834     -0.002686      0.001471
      1.31649      7.90820     12.95253        -0.001482      0.007937      0.001752
      8.20557      4.62466     13.96110         0.005251      0.000840      0.005282
      4.09022      5.28765     13.96410         0.000920      0.007153     -0.004916
      4.14011      0.47153     16.00314        -0.007506      0.003093      0.000358
      0.02340      1.13603     16.00382        -0.005619     -0.000637      0.000865
      2.78959      3.75313     17.01082         0.002361      0.008315      0.002083
      6.90494      6.15657     17.01261         0.001411     -0.007315      0.001890
      0.53411      2.97456     19.38240        -0.017976      0.002504      0.012100
      4.64531      6.93644     19.38722        -0.012211      0.003428      0.009260
      5.06005      2.84597     19.43229         0.004942     -0.001409     -0.000541
      0.94174      7.07089     19.43713         0.000011     -0.000117     -0.000927
      6.97943      0.99513     22.06062        -0.009313      0.001831     -0.000650
      2.86073      0.61723     22.06496        -0.005620      0.002576     -0.000824
      6.87045      4.71544     22.10196        -0.005080      0.007126     -0.002533
      2.74990      5.20111     22.10987        -0.006182     -0.003739      0.000070
      0.93250      2.90105     24.58976        -0.009859      0.002832     -0.010619
      5.04661      7.03436     24.60265        -0.011827      0.003451     -0.009091
      4.64751      2.90395     24.60452         0.007156     -0.001007     -0.010054
      0.52376      7.04442     24.62080         0.008327      0.000287     -0.010719
      2.77459      1.02888     27.23097         0.003145     -0.009450      0.013160
      6.88140      0.60380     27.25400         0.003168      0.004964      0.005958
      2.77760      4.75389     27.24903         0.002963      0.008529      0.003533
      6.89537      5.17992     27.25867         0.000287     -0.007259      0.010610
      2.30802      2.43067     13.96633        -0.015315     -0.000457     -0.002354
      6.42509      7.48265     13.96703        -0.019811     -0.000633      0.002527
      5.92176      3.32973     15.99535         0.006808     -0.001438      0.000571
      1.80410      6.58082     16.00271         0.009252      0.008167     -0.008359
 -----------------------------------------------------------------------------------
    total drift:                                0.033545     -0.050442      0.008245
```

For each point the relaxation's driver returned the following. Its force is the largest on a free atom, after the crystal's are taken off.

| Point | Energy (eV) | Work added back (eV) | Largest force (eV/Å) | Surface energy (J/m²) | Expected further fall (J/m²) | Electronic cycles |
| --- | --- | --- | --- | --- | --- | --- |
| 1 | −656.5793 | 0.0001 | 0.109 | 0.0825 | 0.0006 | 18 |
| 2 | −656.5838 | −0.0019 | 0.024 | 0.0818 | 0.0001 | 15 |

At the lowest point, γ = (E_slab + W − N e_crystal)/2A = (−656.5838 + (−0.0019) − 42 × (−15.64961))/(2 × 68.37) = 0.00510 eV/Å², or 0.082 J/m². PET-MAD gave 0.087. The largest force on a held atom is 0.02 eV/Å. The relaxation ends here, since the forces on free atoms are under 0.04 eV/Å.

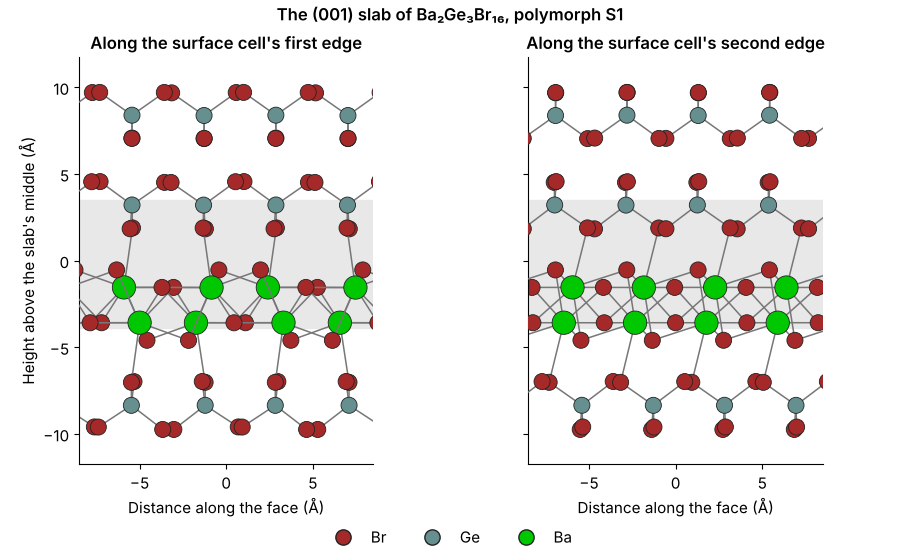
The (001) slab at its lowest point in DFT, seen edge on from two directions, with vacuum above and below. The grey band spans the atoms that were held where the crystal has them.

To test the thickness, the same cut is relaxed in PET-MAD with more repeats and a deeper skin of free atoms, in the cut's own symmetry. It returned:

| Atoms | Thickness (Å) | Energy (eV) | Crystal's energy per atom (eV) | γ (J/m²) |
| --- | --- | --- | --- | --- |
| 42 | 19.30 | −149.0801 | −3.567197 | 0.0870 |
| 84 | 41.20 | −298.9036 | −3.567197 | 0.0868 |
| 126 | 63.10 | −448.7258 | −3.567197 | 0.0868 |

To test the mesh, the first point is run again on 3×3×1, with the crystal on 3×3×2. The crystal's energy and then the slab's:

```
  FREE ENERGIE OF THE ION-ELECTRON SYSTEM (eV)
  ---------------------------------------------------
  free  energy   TOTEN  =      -657.29625189 eV

  energy  without entropy=     -657.29625189  energy(sigma->0) =     -657.29625189

  FREE ENERGIE OF THE ION-ELECTRON SYSTEM (eV)
  ---------------------------------------------------
  free  energy   TOTEN  =      -656.59210408 eV

  energy  without entropy=     -656.59210408  energy(sigma->0) =     -656.59210408
```

With −0.0002 eV of work added back, they give 0.0825 J/m² against 0.0825, a change of 0.0000.

Once relaxed it has Br outermost. The atom that moved most is Br 7, by 0.16 Å. The atoms are numbered in the order of VASP's output. In the table x and y lie in the face and z is the height above the slab's middle, all in Å. The move is from the atom's place in the crystal, and a positive outward move is away from the middle. Neighbours are counted out to the bonds' cutoffs.

| Atom | x | y | z | Move | Outward | Neighbours in the crystal, as cut and relaxed |
| --- | --- | --- | --- | --- | --- | --- |
| Ge 1 | 5.372 | 7.007 | −8.351 | 0.057 | +0.018 | 4, 4, 4 |
| Ge 2 | 1.263 | 2.962 | −8.348 | 0.039 | +0.015 | 4, 4, 4 |
| Ge 3 | 6.952 | 2.870 | 3.205 | held |  | 4, 4, 4 |
| Ge 4 | 2.833 | 7.044 | 3.212 | held |  | 4, 4, 4 |
| Ge 5 | 2.785 | 2.898 | 8.376 | 0.039 | +0.035 | 4, 4, 4 |
| Ge 6 | 6.895 | 7.042 | 8.394 | 0.047 | +0.047 | 4, 4, 4 |
| Br 7 | 5.469 | 0.511 | −9.743 | 0.160 | +0.095 | 1, 1, 1 |
| Br 8 | 1.359 | 1.155 | −9.743 | 0.157 | +0.108 | 1, 1, 1 |
| Br 9 | 1.215 | 4.871 | −9.599 | 0.048 | −0.015 | 1, 1, 1 |
| Br 10 | 5.336 | 5.098 | −9.605 | 0.103 | +0.006 | 1, 1, 1 |
| Br 11 | 7.260 | 7.010 | −7.023 | 0.078 | +0.001 | 2, 2, 2 |
| Br 12 | 3.153 | 2.958 | −7.022 | 0.051 | +0.010 | 2, 2, 2 |
| Br 13 | 7.688 | 2.794 | −6.975 | 0.026 | +0.017 | 1, 1, 1 |
| Br 14 | 3.561 | 7.157 | −6.981 | 0.053 | +0.028 | 1, 1, 1 |
| Br 15 | 5.432 | 2.002 | −4.601 | 0.006 | +0.001 | 3, 3, 3 |
| Br 16 | 1.316 | 7.908 | −4.596 | 0.012 | +0.005 | 3, 3, 3 |
| Br 17 | 8.206 | 4.625 | −3.587 | held |  | 4, 4, 4 |
| Br 18 | 4.090 | 5.288 | −3.584 | held |  | 4, 4, 4 |
| Br 19 | 4.140 | 0.472 | −1.545 | held |  | 4, 4, 4 |
| Br 20 | 0.023 | 1.136 | −1.545 | held |  | 4, 4, 4 |
| Br 21 | 2.790 | 3.753 | −0.538 | held |  | 3, 3, 3 |
| Br 22 | 6.905 | 6.157 | −0.536 | held |  | 3, 3, 3 |
| Br 23 | 0.534 | 2.975 | 1.834 | held |  | 1, 1, 1 |
| Br 24 | 4.645 | 6.936 | 1.839 | held |  | 1, 1, 1 |
| Br 25 | 5.060 | 2.846 | 1.884 | held |  | 2, 2, 2 |
| Br 26 | 0.942 | 7.071 | 1.889 | held |  | 2, 2, 2 |
| Br 27 | 6.979 | 0.995 | 4.512 | 0.009 | +0.005 | 1, 1, 1 |
| Br 28 | 2.861 | 0.617 | 4.516 | 0.004 | +0.003 | 1, 1, 1 |
| Br 29 | 6.870 | 4.715 | 4.553 | 0.002 | +0.001 | 1, 1, 1 |
| Br 30 | 2.750 | 5.201 | 4.561 | 0.006 | +0.005 | 1, 1, 1 |
| Br 31 | 0.932 | 2.901 | 7.041 | 0.071 | +0.034 | 1, 1, 1 |
| Br 32 | 5.047 | 7.034 | 7.054 | 0.062 | +0.047 | 1, 1, 1 |
| Br 33 | 4.648 | 2.904 | 7.056 | 0.047 | +0.028 | 1, 1, 1 |
| Br 34 | 0.524 | 7.044 | 7.072 | 0.040 | +0.035 | 1, 1, 1 |
| Br 35 | 2.775 | 1.029 | 9.682 | 0.094 | +0.067 | 1, 1, 1 |
| Br 36 | 6.881 | 0.604 | 9.705 | 0.109 | +0.087 | 1, 1, 1 |
| Br 37 | 2.778 | 4.754 | 9.700 | 0.108 | +0.067 | 1, 1, 1 |
| Br 38 | 6.895 | 5.180 | 9.710 | 0.067 | +0.062 | 1, 1, 1 |
| Ba 39 | 2.308 | 2.431 | −3.582 | held |  | 8, 8, 8 |
| Ba 40 | 6.425 | 7.483 | −3.582 | held |  | 8, 8, 8 |
| Ba 41 | 5.922 | 3.330 | −1.553 | held |  | 8, 8, 8 |
| Ba 42 | 1.804 | 6.581 | −1.546 | held |  | 8, 8, 8 |

These are the cut slab's bonds that have an atom within 2 Å of the outermost ones, with the same pairs of atoms after relaxing.

| Bond | Count | Mean and range as cut (Å) | Relaxed (Å) |
| --- | --- | --- | --- |
| Ge–Br | 16 | 2.287 (2.28 to 2.31) | 2.285 (2.28 to 2.31) |

The surface stress f is the face's pull on the crystal along it. VASP printed these stresses for the slab's lowest point and then for the crystal, where a negative one is tension. x and y are those of the coordinates above, in which the surface cell's edges are (8.233, 0.000) and (−0.001, 8.304) Å.

```
  Direction    XX          YY          ZZ          XY          YZ          ZX
  in kB      -0.31182     0.41126    -0.29277    -0.00516    -0.01757    -0.23418

  Direction    XX          YY          ZZ          XY          YZ          ZX
  in kB      -0.25425    -0.36627    -0.47179    -0.01347     0.02678    -0.11339
```

With the slab's cell of 2399.4 Å³, and the 1497.2 Å³ that its atoms fill in the crystal, f = −0.01 (σ_slab V_slab − σ_crystal V_crystal)/2A in N/m. So f_xx = −0.01 × (−0.312 × 2399.4 − (−0.254) × 1497.2)/(2 × 68.37) = 0.03 N/m, and likewise f_yy = −0.11 and f_xy = 0.00. Its principal values are −0.11 and 0.03 N/m. A positive value means that the face would shrink, and each is the mean of the slab's two sides.

At point 1, one step from the lowest, the slab's stress was:

```
  Direction    XX          YY          ZZ          XY          YZ          ZX
  in kB      -0.48481     0.10817    -0.77554    -0.01364    -0.02564    -0.20353
```

That step changes a principal value by at most 0.05 N/m.

At the starting geometry the slab's stress and the crystal's on the finer mesh were:

```
  Direction    XX          YY          ZZ          XY          YZ          ZX
  in kB      -0.63541     0.00212    -0.79601    -0.01358    -0.02580    -0.20293

  Direction    XX          YY          ZZ          XY          YZ          ZX
  in kB      -0.37921    -0.46456    -0.42167    -0.01321     0.02886    -0.11036
```

There f_xx, f_yy and f_xy are 0.06, −0.06 and 0.00 N/m on the usual mesh, and 0.07, −0.05 and 0.00 on the finer. The largest change of a principal value is 0.01 N/m.

The error bar of this face's principal stresses, in N/m, is 0.053 for the last step and 0.013 for the mesh, which combine as √(0.053² + 0.013²) = 0.055. It leaves out the thickness and the held atoms.

By Tersoff and Hamann's rule, an STM's current follows the density of the states between the Fermi level and the bias, at the tip. The tip is set to follow the density that those states have on average 2.5 Å above the outermost atom, or 8 times their largest near 5 Å if that is more. From VASP's partial densities the program returned:

| States | Window on the slab's zero (eV) | Levels in it | Density followed (e/Å³) | Lowest and highest tip (Å) | Corrugation (Å) |
| --- | --- | --- | --- | --- | --- |
| filled | −3.52 to −3.01 | 34 | 6.22e−07 | 0.87 and 2.81 | 1.94 |
| empty | −0.22 to 0.29 | 24 | 1.83e−04 | 0.68 and 2.97 | at least 2.29 |

The tip is kept between −2.0 and 5 Å. An image that rests on few levels depends on the k-mesh. A crystal with a gap would have to be doped, or be a thin film on a conductor, to be imaged.

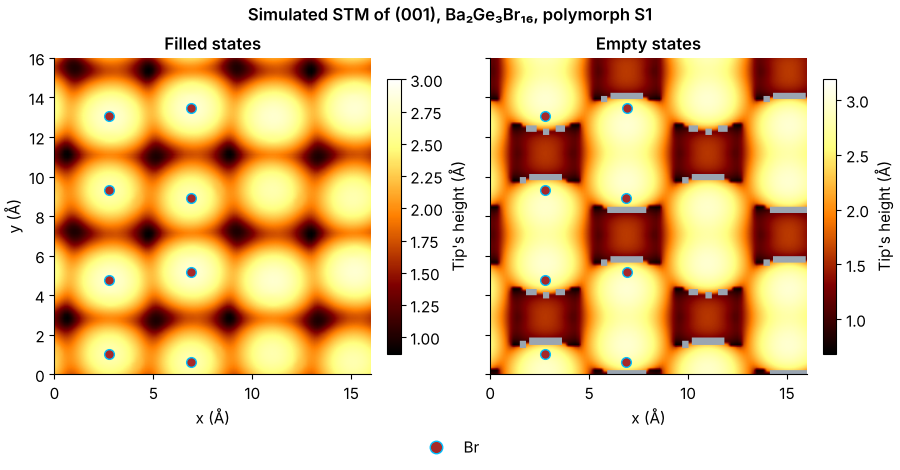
The (001) slab's upper side in a simulated constant-current STM, from its filled and empty states within 0.5 eV of the gap. Heights are from the outermost atom, and the atoms within 1.2 Å of that are marked in the left half. In the grey areas the tip came within 1.5 Å of an atom, or within 0.15 Å of its lowest allowed height, before it reached that current, and gaps of under about 1 Å between such areas are grey too.

#### The (1 −1 0) face

The slab has 84 atoms in 2 repeats of the crystal, and as cut is 12.5 Å thick between its outermost atoms, with 15.8 Å of vacuum. Its surface cell is 11.693 by 22.267 Å at 79.9°, with an area of 256.36 Å², and its k-mesh is 2×1×1. The cut breaks 8 Ba–Br bonds in each surface cell. For speed the projectors are applied in real space, here and in the crystal's run. Its two sides differ, so a dipole correction is applied, and the energy is the mean of the two. The 30 atoms nearest the middle are held.

The crystal itself is calculated first, in a cell with the same surface vectors and a 2×1×3 mesh, so that errors of the mesh cancel. VASP printed:

```
  FREE ENERGIE OF THE ION-ELECTRON SYSTEM (eV)
  ---------------------------------------------------
  free  energy   TOTEN  =      -657.32674048 eV

  energy  without entropy=     -657.32674048  energy(sigma->0) =     -657.32674048

 POSITION                                       TOTAL-FORCE (eV/Angst)
 -----------------------------------------------------------------------------------
     18.58911     17.00338      5.35229         0.005885     -0.012193     -0.007375
      8.78438      5.28208      1.84571        -0.020197      0.004483      0.007951
      9.79749     21.98774      2.15533        -0.009861      0.001457     -0.000702
     12.72913     16.99719      5.37032         0.001209     -0.000759      0.006589
      2.91294      5.28184      1.86179        -0.006735     -0.001118      0.000356
     15.64475     21.99453      2.14900         0.004257     -0.008105     -0.007015
     10.42543     13.09114      1.97166         0.004523      0.002578     -0.010724
     14.85735     10.19617      5.34366         0.014985     -0.009486     -0.002989
     12.43088     10.04042      1.95786         0.003990      0.009616     -0.003278
     15.02960     13.15057      3.20076        -0.007370     -0.005181      0.004263
      8.28459     15.41076      0.80809        -0.006871      0.010745     -0.006807
     11.37964     15.61538      4.10686        -0.001081     -0.003904      0.001927
     11.42136     18.13091      0.68730        -0.012002     -0.000790     -0.002166
      8.24737     18.24280      3.98785        -0.006051     -0.005954     -0.008056
      1.68281      6.59845      0.46999         0.006289     -0.018755      0.019542
      4.26645      6.65452      3.13065        -0.001723      0.013319     -0.002302
     10.07040      3.93701      0.51434         0.007308      0.001939      0.011926
      7.54285      4.04712      3.31942         0.011305     -0.001943     -0.003817
     16.97811     20.74749      3.52094         0.009307     -0.008772      0.016484
     14.30988     20.59582      0.93385        -0.003435     -0.001073     -0.002159
      4.59429      1.40168      3.46661        -0.006068      0.012682      0.006378
      7.18534      1.28981      0.71469         0.004780      0.003183     -0.002388
      6.44703      9.13033      4.04449         0.014168      0.008311     -0.007757
     11.04739      9.17956      5.27113         0.007048     -0.001225      0.001864
      6.61936     12.07953      1.89698        -0.005191      0.001060      0.000888
      9.04572     12.23770      5.28470         0.005879      0.002313     -0.004883
     13.99261     15.42168      0.93811        -0.008024      0.014224     -0.003657
     17.27678     15.61776      4.05424        -0.001128     -0.007822      0.005854
      5.61290     18.08671      0.80460        -0.011087      0.004034     -0.004681
     13.98328     18.27923      3.95207         0.004362      0.001179     -0.010208
      7.40707      6.59949      0.59907         0.021400     -0.017911      0.001581
     10.16414      6.66080      3.07860        -0.012393      0.001145     -0.008480
      4.25166      3.90675      0.61610         0.004799     -0.000147      0.004150
     13.27323      4.08206      3.28280         0.011312      0.003903     -0.003581
     11.15291     20.73716      3.50165        -0.003125     -0.006483      0.010581
      8.46073     20.59584      0.93459        -0.003710     -0.001566     -0.004645
     10.43754      1.43267      3.43037        -0.002625      0.018902      0.006792
      1.36077      1.27541      0.71001        -0.004694      0.005951      0.007923
     17.53586     12.23195      5.17150         0.008642      0.001039      0.003559
      9.14721     10.07758      2.70265        -0.006310     -0.009006     -0.007761
     12.32986     12.19492      4.53893         0.000426      0.006073      0.005658
      3.94051     10.04864      2.07043        -0.012193     -0.005941     -0.008838
 -----------------------------------------------------------------------------------
    total drift:                                0.110367      0.050050      0.044092
```

Its 42 atoms have −657.3267 eV, or −15.65064 eV each, and its largest force is 0.028 eV/Å. Those leftover forces are taken off the slab's, and the work that they do is added back to its energy, so that only the face moves the atoms.

The slab's point 1:

```
       N       E                     dE             d eps       ncg     rms          rms(c)
DAV:   1    -0.130963374359E+04   -0.13096E+04   -0.14741E+01  2072   0.124E+01    0.277E+00
DAV:   2    -0.130970490074E+04   -0.71157E-01   -0.20100E+00  2768   0.370E+00    0.226E+00
DAV:   3    -0.130963207191E+04    0.72829E-01   -0.16607E-01  2688   0.169E+00    0.158E+00
DAV:   4    -0.130957199450E+04    0.60077E-01   -0.22932E-01  2440   0.145E+00    0.520E-01
DAV:   5    -0.130957520357E+04   -0.32091E-02   -0.86576E-02  2880   0.847E-01    0.703E-01
DAV:   6    -0.130957583840E+04   -0.63484E-03   -0.50970E-03  2880   0.177E-01    0.716E-01
DAV:   7    -0.130957490521E+04    0.93319E-03   -0.27211E-04  2296   0.668E-02    0.676E-01
DAV:   8    -0.130956520596E+04    0.96992E-02   -0.12435E-02  2592   0.488E-01    0.427E-01
DAV:   9    -0.130956594623E+04   -0.74026E-03   -0.21680E-02  2376   0.202E-01    0.422E-01
DAV:  10    -0.130956548567E+04    0.46055E-03   -0.14802E-03  2552   0.895E-02    0.407E-01
DAV:  11    -0.130956419105E+04    0.12946E-02   -0.87281E-04  2192   0.491E-02    0.323E-01
DAV:  12    -0.130956314274E+04    0.10483E-02   -0.99030E-03  2000   0.148E-01    0.734E-02
DAV:  13    -0.130956335077E+04   -0.20803E-03   -0.28109E-03  2672   0.114E-01    0.856E-02
DAV:  14    -0.130956345345E+04   -0.10269E-03   -0.61272E-04  2488   0.684E-02    0.141E-01
DAV:  15    -0.130956302567E+04    0.42779E-03   -0.50407E-04  2296   0.742E-02    0.119E-01
DAV:  16    -0.130956313569E+04   -0.11002E-03   -0.25135E-03  1896   0.818E-02    0.609E-02
DAV:  17    -0.130956333007E+04   -0.19438E-03   -0.78171E-04  2408   0.573E-02    0.532E-02
DAV:  18    -0.130956336521E+04   -0.35144E-04   -0.23502E-05  1280   0.215E-02    0.499E-02
DAV:  19    -0.130956343344E+04   -0.68221E-04   -0.11924E-05  1312   0.160E-02    0.443E-02
DAV:  20    -0.130956383971E+04   -0.40628E-03   -0.16713E-04  1584   0.292E-02    0.255E-02
DAV:  21    -0.130956386287E+04   -0.23159E-04   -0.39402E-05  1560   0.203E-02
   1 F= -.13095639E+04 E0= -.13095639E+04  d E =-.144128E-16

  FREE ENERGIE OF THE ION-ELECTRON SYSTEM (eV)
  ---------------------------------------------------
  free  energy   TOTEN  =     -1309.56386287 eV

  energy  without entropy=    -1309.56386287  energy(sigma->0) =    -1309.56386287

 dipolmoment           0.000000      0.000000     -0.023739 electrons x Angstroem

 POSITION                                       TOTAL-FORCE (eV/Angst)
 -----------------------------------------------------------------------------------
      6.81647     17.03274     10.07198        -0.007533     -0.020391     -0.057293
     12.55132     16.78753     10.14881         0.016800     -0.030390     -0.038263
      2.88748      5.55592     12.38526        -0.064568      0.052660     -0.013380
      8.70904      5.55569     12.40134        -0.028968      0.060720      0.088173
      5.85404      0.34404     12.68854        -0.037300     -0.062132      0.003751
     11.69979      0.33725     12.69488        -0.068201     -0.081940      0.012850
     12.69221     17.27722     15.89184         0.010457     -0.055315     -0.069434
      6.83223     17.27103     15.90986         0.044350     -0.049283      0.006285
      8.97422      6.03094     18.04191         0.013423      0.052856     -0.038542
      3.01625      5.78654     18.10721         0.018356      0.055749     -0.001569
      0.11889      0.56703     18.52326         0.020579      0.011671     -0.028532
      6.01107      0.65950     18.58461        -0.000558      0.022531     -0.022084
      3.28417     13.23841      7.94751        -0.018226     -0.040054      0.076989
     13.53697     17.80883      8.36583        -0.006257      0.013899     -0.008497
      8.26617     18.16678      8.71368        -0.027921     -0.026216      0.002560
      5.47142     15.64864      8.79373         0.016640      0.030084      0.005700
     11.07139     15.16696      9.40463         0.004965     -0.013430     -0.004284
     11.15085      9.09314     10.03601        -0.007620      0.023425      0.021676
      9.03980     12.16941      9.81133        -0.007994      0.025871     -0.009432
      3.41625     10.14816     10.07974         0.024346     -0.044911      0.009479
      7.43506      6.87921     11.04772         0.013536     -0.032440      0.019691
      4.14718      4.20127     11.04121         0.005063      0.007823     -0.008300
      1.50631      6.91520     11.19423         0.012478     -0.014702     -0.005763
     10.01487      4.19305     11.12593        -0.001083      0.016965     -0.008360
      5.45173     18.51934     11.13474        -0.003664      0.022022      0.017880
      7.13179      1.54591     11.22960         0.001980     -0.020291      0.025820
      1.25646      1.55664     11.22790        -0.008329     -0.015071      0.020971
     11.35198     18.32038     11.33965        -0.018408      0.011994      0.011331
     14.10809     15.75275     11.43134         0.012051      0.003124      0.025957
      8.40839     20.85943     11.48621         0.011884      0.037301      0.005196
     14.23636     20.85181     11.50359         0.017259      0.029605      0.011633
      7.92652     15.70970     11.55418         0.001472     -0.014202      0.020034
     12.41546     12.35338     12.43653         0.040896      0.029086     -0.020557
      6.53397     10.31426     12.49741         0.060627      0.015304     -0.099481
      4.52852     13.36498     12.51120         0.018139      0.001385      0.030520
      4.26723      6.93465     13.61815         0.089306      0.004718      0.019656
     10.06255      6.92836     13.67019        -0.032163      0.002193     -0.074870
      9.13269     13.42441     13.74031         0.014383     -0.010828     -0.040083
      7.37633      4.35590     13.82235         0.044246      0.002339     -0.061381
      1.64595      4.32096     13.85896        -0.020489     -0.073791      0.083465
      4.54064      1.70651     13.96992         0.017813      0.020996      0.025496
     10.39039      1.67552     14.00616         0.010846      0.006418      0.020910
      5.25601     21.01100     14.04119         0.004328      0.025828     -0.028167
     11.08121     21.02134     14.06048         0.019843      0.021010      0.011026
      8.08638     18.55307     14.49162         0.026122      0.061174     -0.049520
     14.04347     18.51665     14.52740        -0.019543     -0.030640      0.038741
     12.24314      9.40418     14.58404        -0.032952      0.021804      0.061134
     11.37988     15.89160     14.59379         0.031790      0.017203      0.043850
      5.48274     15.88923     14.64641        -0.106717      0.021254     -0.023863
      5.15048      9.45340     15.81068         0.045566     -0.038283     -0.040863
      3.14882     12.51154     15.82425        -0.054647     -0.056363      0.122636
      8.96045     10.47002     15.88320        -0.032378     -0.017318      0.030295
      1.86014      7.18659     16.72996         0.000421     -0.003249      0.009830
     10.19752      4.55301     16.79791         0.041073     -0.008544      0.006455
      7.34632      7.01321     16.80656        -0.014142     -0.006932     -0.023000
      4.29267      4.35238     16.86859         0.019132     -0.034485     -0.005857
     11.34118     18.67691     17.07985         0.013209     -0.014414     -0.000053
      1.40978      1.72239     17.03239        -0.001865     -0.008754      0.006558
      7.30203      1.91884     17.17471        -0.003588     -0.015577      0.013509
      5.54536     18.65834     17.19102        -0.017492     -0.007165      0.003761
      8.18086     15.91499     17.13969        -0.004287      0.035699     -0.010187
     14.32477     21.08023     17.37992         0.009579      0.020735     -0.002208
      8.54549     21.22257     17.35612         0.002318      0.007286     -0.001116
     13.92741     15.96867     17.29371        -0.007467      0.045468     -0.013806
      6.27939     12.67800     18.23786        -0.030611      0.029747     -0.005374
     12.36488     10.66795     18.53993        -0.008780      0.000198     -0.006125
     10.24005     13.73907     18.29194         0.012441     -0.037275     -0.014874
     10.41205      7.70739     18.73710        -0.007050     -0.012706     -0.012482
      4.41829      7.10590     19.38725        -0.008877     -0.004399     -0.007688
      1.61147      4.64601     19.49939        -0.001951     -0.002111      0.013960
      8.08869      4.98826     19.86259        -0.037332     -0.042575      0.051895
     10.55705      2.01129     19.77109         0.010344     -0.026160     -0.018996
      4.75352      2.02493     19.91500         0.007468     -0.033852     -0.001837
     11.24465     21.29214     19.90797        -0.024405      0.033972      0.002472
      5.36166     21.28397     19.91568        -0.026372      0.007284     -0.002794
      6.43309      9.59737     20.37468         0.001204      0.029841     -0.053485
     12.43874     11.87538      9.33702         0.059643      0.050980     -0.046904
      5.78954     12.31567      9.87941        -0.044019      0.029222     -0.050284
      9.73661     10.32248     12.60997         0.028772      0.001220     -0.288363
      3.25031     10.35142     13.24219         0.001326     -0.082268     -0.008256
      6.43296     12.46877     15.07847        -0.002978      0.086252      0.011181
     11.63896     12.50579     15.71104        -0.016176      0.008715      0.282542
      3.91697     10.49129     18.45154         0.047281     -0.011124      0.027740
      8.96278     10.95112     18.98715        -0.060840     -0.016050      0.022601
 -----------------------------------------------------------------------------------
    total drift:                               -0.019672     -0.091659      0.002144
```

The slab's point 2, which is its lowest:

```
       N       E                     dE             d eps       ncg     rms          rms(c)
DAV:   1    -0.130886547126E+04   -0.13089E+04   -0.12150E+02  2184   0.151E+01    0.267E+00
DAV:   2    -0.130954376623E+04   -0.67829E+00   -0.50347E+00  2360   0.457E+00    0.671E-01
DAV:   3    -0.130957049833E+04   -0.26732E-01   -0.25253E-01  2880   0.147E+00    0.597E-01
DAV:   4    -0.130957130510E+04   -0.80677E-03   -0.14852E-02  2840   0.321E-01    0.508E-01
DAV:   5    -0.130957194659E+04   -0.64149E-03   -0.85711E-03  2616   0.177E-01    0.190E-01
DAV:   6    -0.130957309268E+04   -0.11461E-02   -0.48901E-03  2616   0.112E-01    0.828E-02
DAV:   7    -0.130957305790E+04    0.34785E-04   -0.66794E-04  2776   0.665E-02    0.547E-02
DAV:   8    -0.130957310284E+04   -0.44937E-04   -0.15031E-04  2024   0.220E-02    0.332E-02
DAV:   9    -0.130957316690E+04   -0.64060E-04   -0.12952E-04  1832   0.206E-02    0.122E-02
DAV:  10    -0.130957326921E+04   -0.10231E-03   -0.43259E-05  1472   0.167E-02    0.702E-03
DAV:  11    -0.130957335675E+04   -0.87543E-04   -0.18714E-05  1320   0.194E-02    0.590E-03
DAV:  12    -0.130957345498E+04   -0.98231E-04   -0.26488E-05  1416   0.146E-02    0.529E-03
DAV:  13    -0.130957354324E+04   -0.88259E-04   -0.20773E-05  1416   0.166E-02    0.330E-03
DAV:  14    -0.130957360902E+04   -0.65778E-04   -0.20505E-05  1440   0.141E-02    0.313E-03
DAV:  15    -0.130957363006E+04   -0.21037E-04   -0.95061E-06  1312   0.139E-02
   1 F= -.13095736E+04 E0= -.13095736E+04  d E =-.969219E-16

  FREE ENERGIE OF THE ION-ELECTRON SYSTEM (eV)
  ---------------------------------------------------
  free  energy   TOTEN  =     -1309.57363006 eV

  energy  without entropy=    -1309.57363006  energy(sigma->0) =    -1309.57363006

 dipolmoment           0.000000      0.000000      0.003255 electrons x Angstroem

 POSITION                                       TOTAL-FORCE (eV/Angst)
 -----------------------------------------------------------------------------------
      6.82145     17.03303     10.07423         0.002876     -0.009741     -0.003372
     12.56205     16.77880     10.14839         0.001531      0.004482      0.010320
      2.88748      5.55592     12.38526        -0.077942      0.059505     -0.027569
      8.70904      5.55569     12.40134        -0.032374      0.064319      0.084302
      5.85404      0.34404     12.68854        -0.002097     -0.037502      0.024430
     11.69979      0.33725     12.69488        -0.064786     -0.066240      0.045827
     12.69221     17.27722     15.89184         0.035323     -0.050898     -0.076786
      6.83223     17.27103     15.90986         0.036698     -0.039917      0.004511
      8.96263      6.02552     18.00773        -0.003446     -0.003492     -0.001464
      3.02028      5.79423     18.09676        -0.008805     -0.007120     -0.007701
      0.12485      0.57739     18.46607         0.009253      0.001278     -0.009547
      6.00881      0.66405     18.55837        -0.014883     -0.002221      0.002143
      3.27574     13.24988      7.98933         0.001364     -0.016385     -0.007835
     13.52475     17.81328      8.36006         0.007956     -0.002346     -0.005535
      8.28275     18.15529      8.72216        -0.010782     -0.014882     -0.006843
      5.46292     15.68484      8.78004         0.004982     -0.009160      0.015066
     11.08578     15.14952      9.41513        -0.006281     -0.000149      0.002681
     11.14615      9.10745     10.04294         0.001472      0.002890     -0.010558
      9.03049     12.18889      9.80104         0.007497     -0.002032     -0.006344
      3.42717     10.12948     10.07997         0.003414     -0.020951     -0.002041
      7.43295      6.87637     11.04781         0.004462     -0.026826      0.023127
      4.14077      4.20610     11.02923         0.008410      0.007338      0.016488
      1.50222      6.91477     11.19655         0.017850     -0.014711     -0.001356
     10.01403      4.20192     11.11603         0.000997     -0.004046      0.002519
      5.48609     18.53195     11.15967        -0.003799     -0.015128     -0.004266
      7.15129      1.53690     11.24100         0.004674      0.017184      0.000581
      1.26012      1.55613     11.23415         0.008746     -0.000219     -0.002012
     11.35623     18.30518     11.34591        -0.008402      0.006320      0.004097
     14.12786     15.76350     11.43791        -0.010126      0.003690     -0.017771
      8.40714     20.87632     11.47520        -0.003975     -0.013323     -0.003978
     14.23825     20.85803     11.50069        -0.004401      0.008972     -0.017935
      7.91328     15.67972     11.54681        -0.004722      0.024806     -0.006544
     12.41546     12.35338     12.43653         0.045392      0.032709     -0.029924
      6.53397     10.31426     12.49741         0.060843      0.024790     -0.106926
      4.52852     13.36498     12.51120         0.019247     -0.004278      0.030944
      4.26723      6.93465     13.61815         0.090169     -0.002612      0.012601
     10.06255      6.92836     13.67019        -0.031710      0.001908     -0.079273
      9.13269     13.42441     13.74031         0.015414     -0.009736     -0.038268
      7.37633      4.35590     13.82235         0.049655     -0.006670     -0.071585
      1.64595      4.32096     13.85896        -0.014867     -0.074202      0.079739
      4.54064      1.70651     13.96992         0.018303      0.028829      0.020200
     10.39039      1.67552     14.00616         0.010986      0.014367      0.014219
      5.25601     21.01100     14.04119         0.006729      0.017656     -0.027747
     11.08121     21.02134     14.06048         0.009961      0.002553      0.015874
      8.08638     18.55307     14.49162         0.022878      0.069466     -0.055182
     14.04347     18.51665     14.52740        -0.023779     -0.025716      0.022514
     12.24314      9.40418     14.58404        -0.037486      0.023748      0.055066
     11.37988     15.89160     14.59379         0.033438      0.021805      0.054091
      5.48274     15.88923     14.64641        -0.094266      0.017000     -0.017325
      5.15048      9.45340     15.81068         0.037712     -0.024375     -0.027165
      3.14882     12.51154     15.82425        -0.064309     -0.054089      0.116314
      8.96045     10.47002     15.88320        -0.045974     -0.017832      0.033793
      1.86368      7.19775     16.72346         0.005479     -0.012061      0.025283
     10.21646      4.55664     16.78002        -0.010419      0.002918      0.007823
      7.32817      6.99213     16.76573         0.016398     -0.006104      0.004169
      4.28982      4.34565     16.86302         0.007090      0.009055      0.002022
     11.35334     18.67491     17.09162        -0.018020     -0.004531     -0.003919
      1.44186      1.73221     17.00069        -0.002779     -0.000669      0.006714
      7.28978      1.93311     17.15203         0.000495      0.006579     -0.009341
      5.54039     18.64793     17.19647        -0.013057      0.012458     -0.008921
      8.19114     15.92812     17.14044        -0.008815      0.009562     -0.004712
     14.33053     21.10955     17.30394        -0.015071     -0.005965     -0.033371
      8.55850     21.21087     17.33296         0.001092      0.008171     -0.002448
     13.93971     15.97873     17.29010        -0.015970      0.006755     -0.012102
      6.25197     12.71096     18.23513         0.006726     -0.004113      0.006015
     12.35053     10.65241     18.53427         0.012349     -0.006208     -0.005051
     10.23443     13.72135     18.29179         0.008279     -0.002975     -0.011061
     10.38656      7.71078     18.70484        -0.009021     -0.002222      0.015471
      4.42552      7.10389     19.37765         0.006122      0.006487      0.001010
      1.61195      4.65723     19.49203         0.013942      0.004305     -0.017600
      8.07074      4.97422     19.82863         0.005752      0.002485     -0.023761
     10.55582      2.00788     19.71664        -0.000124      0.021709      0.019080
      4.72846      1.99682     19.89625         0.008245      0.021027      0.011171
     11.25922     21.32480     19.88850        -0.001452      0.007747      0.018072
      5.33464     21.27562     19.87081         0.007941      0.010067      0.014961
      6.40470      9.61694     20.36219         0.006395      0.015509     -0.003461
     12.44844     11.87930      9.33414         0.001197      0.007540      0.003067
      5.77743     12.32674      9.86865         0.005198      0.005988      0.003593
      9.73661     10.32248     12.60997         0.011093      0.020662     -0.285127
      3.25031     10.35142     13.24219         0.007442     -0.082367     -0.010974
      6.43296     12.46877     15.07847        -0.008521      0.083879      0.000772
     11.63896     12.50579     15.71104        -0.016190     -0.006422      0.289097
      3.91270     10.49847     18.45371        -0.009716     -0.004302     -0.011096
      8.92859     10.95538     18.98611        -0.011100     -0.003781     -0.003971
 -----------------------------------------------------------------------------------
    total drift:                               -0.013631     -0.104995      0.034428
```

For each point the relaxation's driver returned the following. Its force is the largest on a free atom, after the crystal's are taken off.

| Point | Energy (eV) | Work added back (eV) | Largest force (eV/Å) | Surface energy (J/m²) | Expected further fall (J/m²) | Electronic cycles |
| --- | --- | --- | --- | --- | --- | --- |
| 1 | −1309.5639 | 0.0038 | 0.092 | 0.1592 | 0.0005 | 21 |
| 2 | −1309.5736 | 0.0004 | 0.034 | 0.1587 | 0.0001 | 15 |

At the lowest point, γ = (E_slab + W − N e_crystal)/2A = (−1309.5736 + (0.0004) − 84 × (−15.65064))/(2 × 256.36) = 0.00991 eV/Å², or 0.159 J/m². PET-MAD gave 0.156. The largest force on a held atom is 0.29 eV/Å. The relaxation ends here, since the forces on free atoms are under 0.04 eV/Å.

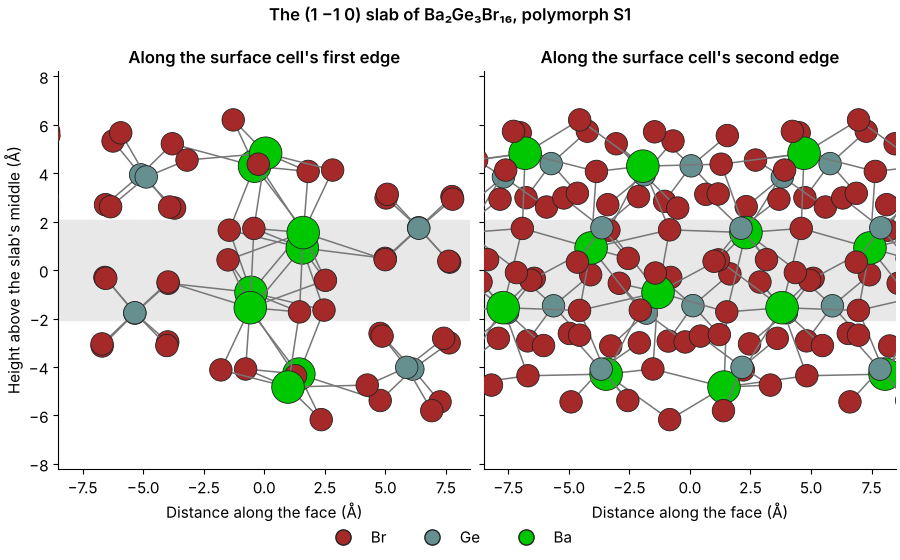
The (1 −1 0) slab at its lowest point in DFT, seen edge on from two directions, with vacuum above and below. The grey band spans the atoms that were held where the crystal has them.

To test the thickness, the same cut is relaxed in PET-MAD with more repeats and a deeper skin of free atoms, in the cut's own symmetry. It returned:

| Atoms | Thickness (Å) | Energy (eV) | Crystal's energy per atom (eV) | γ (J/m²) |
| --- | --- | --- | --- | --- |
| 84 | 12.52 | −294.6807 | −3.567605 | 0.1562 |
| 126 | 18.36 | −444.5724 | −3.567605 | 0.1546 |

Once relaxed it has Br outermost. The atom that moved most is Br 68, by 0.96 Å. The atoms are numbered in the order of VASP's output. In the table x and y lie in the face and z is the height above the slab's middle, all in Å. The move is from the atom's place in the crystal, and a positive outward move is away from the middle. Neighbours are counted out to the bonds' cutoffs.

| Atom | x | y | z | Move | Outward | Neighbours in the crystal, as cut and relaxed |
| --- | --- | --- | --- | --- | --- | --- |
| Ge 1 | 6.821 | 17.033 | −4.088 | 0.083 | −0.023 | 4, 4, 4 |
| Ge 2 | 12.562 | 16.779 | −4.014 | 0.286 | −0.079 | 4, 4, 4 |
| Ge 3 | 2.887 | 5.556 | −1.777 | held |  | 4, 4, 4 |
| Ge 4 | 8.709 | 5.556 | −1.761 | held |  | 4, 4, 4 |
| Ge 5 | 5.854 | 0.344 | −1.474 | held |  | 4, 4, 4 |
| Ge 6 | 11.700 | 0.337 | −1.467 | held |  | 4, 4, 4 |
| Ge 7 | 12.692 | 17.277 | 1.730 | held |  | 4, 4, 4 |
| Ge 8 | 6.832 | 17.271 | 1.748 | held |  | 4, 4, 4 |
| Ge 9 | 8.963 | 6.026 | 3.846 | 0.405 | −0.218 | 4, 4, 4 |
| Ge 10 | 3.020 | 5.794 | 3.935 | 0.256 | −0.145 | 4, 4, 4 |
| Ge 11 | 11.818 | 0.577 | 4.304 | 0.184 | −0.063 | 4, 4, 4 |
| Ge 12 | 6.009 | 0.664 | 4.396 | 0.214 | +0.023 | 4, 4, 4 |
| Br 13 | 3.276 | 13.250 | −6.173 | 0.147 | −0.089 | 3, 2, 2 |
| Br 14 | 13.525 | 17.813 | −5.802 | 0.716 | +0.291 | 1, 1, 1 |
| Br 15 | 8.283 | 18.155 | −5.440 | 0.101 | −0.035 | 1, 1, 1 |
| Br 16 | 5.463 | 15.685 | −5.382 | 0.141 | −0.027 | 2, 2, 2 |
| Br 17 | 11.086 | 15.150 | −4.747 | 0.821 | −0.609 | 2, 2, 2 |
| Br 18 | 11.146 | 9.107 | −4.119 | 0.142 | −0.073 | 3, 2, 2 |
| Br 19 | 9.030 | 12.189 | −4.361 | 0.190 | +0.183 | 4, 3, 3 |
| Br 20 | 3.427 | 10.129 | −4.082 | 0.274 | −0.037 | 4, 3, 3 |
| Br 21 | 7.433 | 6.876 | −3.114 | 0.060 | −0.038 | 1, 1, 1 |
| Br 22 | 4.141 | 4.206 | −3.133 | 0.041 | +0.025 | 1, 1, 1 |
| Br 23 | 1.502 | 6.915 | −2.966 | 0.072 | −0.058 | 1, 1, 1 |
| Br 24 | 10.014 | 4.202 | −3.046 | 0.056 | +0.040 | 1, 1, 1 |
| Br 25 | 5.486 | 18.532 | −3.003 | 0.149 | +0.067 | 1, 1, 1 |
| Br 26 | 7.151 | 1.537 | −2.921 | 0.016 | +0.009 | 1, 1, 1 |
| Br 27 | 1.260 | 1.556 | −2.928 | 0.036 | +0.020 | 1, 1, 1 |
| Br 28 | 11.356 | 18.305 | −2.816 | 0.077 | −0.002 | 1, 1, 1 |
| Br 29 | 14.128 | 15.764 | −2.724 | 0.129 | −0.090 | 1, 1, 1 |
| Br 30 | 8.407 | 20.876 | −2.687 | 0.009 | −0.002 | 1, 1, 1 |
| Br 31 | 14.238 | 20.858 | −2.661 | 0.034 | −0.027 | 1, 1, 1 |
| Br 32 | 7.913 | 15.680 | −2.615 | 0.196 | −0.069 | 1, 1, 1 |
| Br 33 | 12.415 | 12.353 | −1.726 | held |  | 4, 4, 4 |
| Br 34 | 6.534 | 10.314 | −1.665 | held |  | 4, 4, 4 |
| Br 35 | 4.529 | 13.365 | −1.651 | held |  | 3, 3, 3 |
| Br 36 | 4.267 | 6.935 | −0.544 | held |  | 2, 2, 2 |
| Br 37 | 10.063 | 6.928 | −0.492 | held |  | 2, 2, 2 |
| Br 38 | 9.133 | 13.424 | −0.422 | held |  | 3, 3, 3 |
| Br 39 | 7.376 | 4.356 | −0.340 | held |  | 1, 1, 1 |
| Br 40 | 1.646 | 4.321 | −0.303 | held |  | 1, 1, 1 |
| Br 41 | 4.541 | 1.707 | −0.192 | held |  | 1, 1, 1 |
| Br 42 | 10.390 | 1.676 | −0.156 | held |  | 1, 1, 1 |
| Br 43 | 5.256 | 21.011 | −0.121 | held |  | 1, 1, 1 |
| Br 44 | 11.081 | 21.021 | −0.102 | held |  | 1, 1, 1 |
| Br 45 | 8.086 | 18.553 | 0.329 | held |  | 1, 1, 1 |
| Br 46 | 14.043 | 18.517 | 0.365 | held |  | 1, 1, 1 |
| Br 47 | 12.243 | 9.404 | 0.422 | held |  | 3, 3, 3 |
| Br 48 | 11.380 | 15.892 | 0.432 | held |  | 2, 2, 2 |
| Br 49 | 5.483 | 15.889 | 0.484 | held |  | 2, 2, 2 |
| Br 50 | 5.150 | 9.453 | 1.649 | held |  | 3, 3, 3 |
| Br 51 | 3.149 | 12.512 | 1.662 | held |  | 4, 4, 4 |
| Br 52 | 8.960 | 10.470 | 1.721 | held |  | 4, 4, 4 |
| Br 53 | 1.864 | 7.198 | 2.561 | 0.313 | −0.126 | 1, 1, 1 |
| Br 54 | 10.216 | 4.557 | 2.618 | 0.281 | −0.114 | 1, 1, 1 |
| Br 55 | 7.328 | 6.992 | 2.604 | 0.265 | −0.213 | 1, 1, 1 |
| Br 56 | 4.290 | 4.346 | 2.701 | 0.221 | −0.133 | 1, 1, 1 |
| Br 57 | 11.353 | 18.675 | 2.929 | 0.041 | +0.024 | 1, 1, 1 |
| Br 58 | 1.442 | 1.732 | 2.839 | 0.222 | −0.089 | 1, 1, 1 |
| Br 59 | 7.290 | 1.933 | 2.990 | 0.234 | +0.057 | 1, 1, 1 |
| Br 60 | 5.540 | 18.648 | 3.034 | 0.034 | +0.012 | 1, 1, 1 |
| Br 61 | 8.191 | 15.928 | 2.978 | 0.057 | −0.048 | 1, 1, 1 |
| Br 62 | 14.331 | 21.110 | 3.142 | 0.126 | −0.010 | 1, 1, 1 |
| Br 63 | 8.559 | 21.211 | 3.171 | 0.210 | +0.019 | 1, 1, 1 |
| Br 64 | 13.940 | 15.979 | 3.128 | 0.056 | −0.028 | 1, 1, 1 |
| Br 65 | 6.252 | 12.711 | 4.073 | 0.283 | −0.042 | 4, 3, 3 |
| Br 66 | 12.351 | 10.652 | 4.372 | 0.208 | +0.197 | 4, 3, 3 |
| Br 67 | 10.234 | 13.721 | 4.130 | 0.136 | −0.060 | 3, 2, 2 |
| Br 68 | 10.387 | 7.711 | 4.543 | 0.962 | −0.754 | 2, 2, 2 |
| Br 69 | 4.426 | 7.104 | 5.215 | 0.308 | −0.133 | 2, 2, 2 |
| Br 70 | 1.612 | 4.657 | 5.330 | 0.218 | −0.171 | 1, 1, 1 |
| Br 71 | 8.071 | 4.974 | 5.666 | 0.746 | +0.129 | 1, 1, 1 |
| Br 72 | 10.556 | 2.008 | 5.554 | 0.240 | −0.094 | 1, 1, 1 |
| Br 73 | 4.728 | 1.997 | 5.734 | 0.245 | +0.050 | 1, 1, 1 |
| Br 74 | 11.259 | 21.325 | 5.726 | 0.211 | +0.007 | 1, 1, 1 |
| Br 75 | 5.335 | 21.276 | 5.709 | 0.155 | −0.030 | 1, 1, 1 |
| Br 76 | 6.405 | 9.617 | 6.200 | 0.105 | −0.062 | 3, 2, 2 |
| Ba 77 | 12.448 | 11.879 | −4.828 | 0.351 | −0.096 | 8, 6, 6 |
| Ba 78 | 5.777 | 12.327 | −4.294 | 0.115 | +0.002 | 8, 6, 6 |
| Ba 79 | 9.737 | 10.322 | −1.552 | held |  | 8, 8, 8 |
| Ba 80 | 3.250 | 10.351 | −0.920 | held |  | 8, 8, 8 |
| Ba 81 | 6.433 | 12.469 | 0.916 | held |  | 8, 8, 8 |
| Ba 82 | 11.639 | 12.506 | 1.549 | held |  | 8, 8, 8 |
| Ba 83 | 3.913 | 10.498 | 4.292 | 0.122 | +0.003 | 8, 6, 6 |
| Ba 84 | 8.929 | 10.955 | 4.824 | 0.364 | −0.096 | 8, 6, 6 |

These are the cut slab's bonds that have an atom within 2 Å of the outermost ones, with the same pairs of atoms after relaxing.

| Bond | Count | Mean and range as cut (Å) | Relaxed (Å) |
| --- | --- | --- | --- |
| Ba–Br | 26 | 3.328 (3.16 to 3.58) | 3.307 (3.10 to 3.57) |
| Ge–Br | 16 | 2.291 (2.28 to 2.31) | 2.290 (2.28 to 2.32) |

The surface stress f is the face's pull on the crystal along it. VASP printed these stresses for the slab's lowest point and then for the crystal, where a negative one is tension. x and y are those of the coordinates above, in which the surface cell's edges are (11.693, 0.000) and (3.894, 21.924) Å.

```
  Direction    XX          YY          ZZ          XY          YZ          ZX
  in kB      -1.23833    -0.09442     0.01209    -0.09863     0.03725    -0.02711

  Direction    XX          YY          ZZ          XY          YZ          ZX
  in kB      -0.46867    -0.33012    -0.42554    -0.05939    -0.10091     0.03743
```

With the slab's cell of 7261.3 Å³, and the 2994.5 Å³ that its atoms fill in the crystal, f = −0.01 (σ_slab V_slab − σ_crystal V_crystal)/2A in N/m. So f_xx = −0.01 × (−1.238 × 7261.3 − (−0.469) × 2994.5)/(2 × 256.36) = 0.15 N/m, and likewise f_yy = −0.01 and f_xy = 0.01. Its principal values are −0.01 and 0.15 N/m. A positive value means that the face would shrink, and each is the mean of the slab's two sides.

At point 1, one step from the lowest, the slab's stress was:

```
  Direction    XX          YY          ZZ          XY          YZ          ZX
  in kB      -1.33027    -0.25719    -0.04885    -0.15736     0.00683    -0.06133
```

That step changes a principal value by at most 0.02 N/m.

The error bar of this face's principal stresses, in N/m, is 0.021 for the last step and 0.013 for the mesh, as tested on (001), which combine as √(0.021² + 0.013²) = 0.025. It leaves out the thickness and the held atoms.

By Tersoff and Hamann's rule, an STM's current follows the density of the states between the Fermi level and the bias, at the tip. The tip is set to follow the density that those states have on average 2.5 Å above the outermost atom, or 8 times their largest near 5 Å if that is more. From VASP's partial densities the program returned:

| States | Window on the slab's zero (eV) | Levels in it | Density followed (e/Å³) | Lowest and highest tip (Å) | Corrugation (Å) |
| --- | --- | --- | --- | --- | --- |
| filled | −4.43 to −3.92 | 18 | 3.69e−05 | −1.85 and 3.68 | at least 5.53 |
| empty | −1.52 to −1.01 | 24 | 2.41e−05 | −1.84 and 3.37 | at least 5.21 |

The tip is kept between −2.0 and 5 Å. An image that rests on few levels depends on the k-mesh. A crystal with a gap would have to be doped, or be a thin film on a conductor, to be imaged.

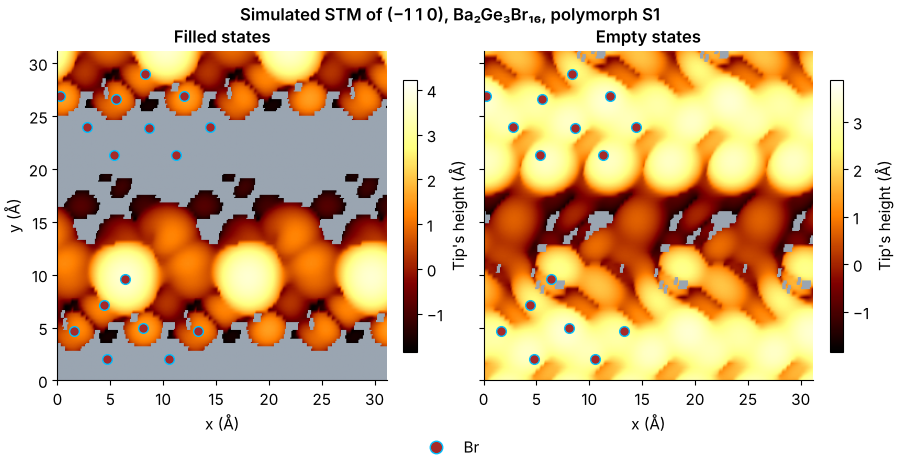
The (1 −1 0) slab's upper side, which is (−1 1 0), in a simulated constant-current STM, from its filled and empty states within 0.5 eV of the gap. Heights are from the outermost atom, and the atoms within 1.2 Å of that are marked in the left half. In the grey areas the tip came within 1.5 Å of an atom, or within 0.15 Å of its lowest allowed height, before it reached that current, and gaps of under about 1 Å between such areas are grey too.

#### The (1 1 −1) face

The slab has 84 atoms in 2 repeats of the crystal, and as cut is 13.2 Å thick between its outermost atoms, with 15.8 Å of vacuum. Its surface cell is 11.694 by 22.505 Å at 77.7°, with an area of 257.11 Å², and its k-mesh is 2×1×1. The cut breaks 8 Ba–Br bonds in each surface cell. For speed the projectors are applied in real space, here and in the crystal's run. Its two sides differ, so a dipole correction is applied, and the energy is the mean of the two. The 37 atoms nearest the middle are held.

The crystal itself is calculated first, in a cell with the same surface vectors and a 2×1×3 mesh, so that errors of the mesh cancel. VASP printed:

```
  FREE ENERGIE OF THE ION-ELECTRON SYSTEM (eV)
  ---------------------------------------------------
  free  energy   TOTEN  =      -657.32716470 eV

  energy  without entropy=     -657.32716470  energy(sigma->0) =     -657.32716470

 POSITION                                       TOTAL-FORCE (eV/Angst)
 -----------------------------------------------------------------------------------
      8.80451     16.44749      1.93460         0.017414     -0.001275     -0.003507
      1.17848      4.78464      2.76001        -0.018303     -0.012080     -0.015590
      0.09553     21.30179      5.25251         0.008735      0.015397     -0.018319
      2.93974     16.44166      1.92070        -0.001012      0.012907     -0.009841
      7.00916      4.78585      2.73523        -0.011058     -0.016597      0.008123
      5.94849     21.30878      5.25384         0.014295     -0.001632     -0.003549
      0.70108     12.40326      5.08790         0.005587     -0.008801      0.005755
      3.30324      9.48807      3.43705         0.002699     -0.003688      0.010724
      6.67158      9.70816      0.99133        -0.002918     -0.002225      0.005836
      5.30682     12.51394      3.86121        -0.006775      0.001380      0.001965
      1.73624     14.95562      3.15615         0.006839      0.016440     -0.007779
      4.25485     15.24604      0.44836         0.001821     -0.000551      0.000830
      7.55308     17.90732      0.69791         0.002921     -0.008052      0.004211
     10.12100     17.62590      3.38442         0.002710      0.004561     -0.003365
      8.32711      6.27056      1.62059        -0.018319     -0.016138      0.004939
      5.68912      5.97179      4.21079        -0.003887      0.008006     -0.007574
      2.58242      3.39580      3.91572        -0.005801     -0.002309      0.007762
     -0.24642      3.59580      1.42038         0.002365     -0.001740      0.004436
     10.44455     20.40197      0.65400        -0.004964      0.003899      0.000626
      7.21626     20.09275      3.79477         0.000016     -0.001261      0.001265
      5.60238      0.70053      4.07283        -0.002682      0.012044     -0.002101
      2.48142      1.00751      0.80812         0.004855      0.004949      0.007908
     10.47569      8.71587      0.78305         0.012118     -0.001998      0.008004
     -2.40609      8.29999      5.37503        -0.013052     -0.006943     -0.006824
     12.48413     11.73678      1.20681        -0.002375      0.003126     -0.007578
      9.11376     11.51901      3.65264         0.004462      0.007538     -0.003383
      7.45159     14.97256      3.01976         0.007904      0.018090     -0.003844
     10.15468     15.24642      0.49877         0.007984     -0.004947     -0.008479
     13.28525     17.85442      0.73240         0.004417     -0.002162     -0.003389
      4.30714     17.67361      3.27734         0.014608      0.001018      0.004158
      2.35013      6.27628      1.49949        -0.007844     -0.026385      0.008779
     -0.10569      5.97598      4.26210         0.011107     -0.000531     -0.012417
      8.32938      3.35841      3.94114        -0.000849     -0.000486      0.019021
      5.63446      3.64256      1.30765        -0.009719      0.004578      0.012154
      4.61754     20.39072      0.67421        -0.012615      0.003765      0.000606
      1.36855     20.09297      3.79214        -0.003226     -0.002281     -0.004999
     -0.20985      0.73337      4.07218        -0.005030      0.011100     -0.006090
      8.33389      0.99146      0.82866        -0.004107     -0.001254      0.010468
      9.19950     11.80181      0.46142        -0.005276      0.000145      0.011299
      0.10105      9.48325      3.55064         0.006498     -0.008068     -0.004888
      3.99166     11.73834      1.09330        -0.006944      0.006002      0.004520
      6.58636      9.42787      4.18254         0.007399     -0.003541     -0.009874
 -----------------------------------------------------------------------------------
    total drift:                                0.013362      0.025427     -0.002190
```

Its 42 atoms have −657.3272 eV, or −15.65065 eV each, and its largest force is 0.029 eV/Å. Those leftover forces are taken off the slab's, and the work that they do is added back to its energy, so that only the face moves the atoms.

The slab's point 1:

```
       N       E                     dE             d eps       ncg     rms          rms(c)
DAV:   1    -0.130954738246E+04   -0.13095E+04   -0.15547E+01  1992   0.122E+01    0.283E+00
DAV:   2    -0.130960186208E+04   -0.54480E-01   -0.20845E+00  2768   0.367E+00    0.241E+00
DAV:   3    -0.130950397117E+04    0.97891E-01   -0.17399E-01  2696   0.169E+00    0.172E+00
DAV:   4    -0.130941924243E+04    0.84729E-01   -0.33631E-01  2424   0.148E+00    0.546E-01
DAV:   5    -0.130942454977E+04   -0.53073E-02   -0.99785E-02  2840   0.844E-01    0.673E-01
DAV:   6    -0.130942540796E+04   -0.85818E-03   -0.56388E-03  2920   0.188E-01    0.701E-01
DAV:   7    -0.130942243928E+04    0.29687E-02   -0.78755E-04  2496   0.115E-01    0.589E-01
DAV:   8    -0.130941207564E+04    0.10364E-01   -0.94524E-03  2464   0.400E-01    0.242E-01
DAV:   9    -0.130941196601E+04    0.10963E-03   -0.13693E-02  2544   0.171E-01    0.194E-01
DAV:  10    -0.130941162469E+04    0.34132E-03   -0.13443E-03  2536   0.825E-02    0.133E-01
DAV:  11    -0.130941135561E+04    0.26908E-03   -0.13035E-03  1960   0.732E-02    0.460E-02
DAV:  12    -0.130941158717E+04   -0.23156E-03   -0.11374E-03  2320   0.840E-02    0.846E-02
DAV:  13    -0.130941190601E+04   -0.31883E-03   -0.78394E-04  2160   0.794E-02    0.401E-02
DAV:  14    -0.130941217827E+04   -0.27227E-03   -0.88683E-04  2216   0.460E-02    0.385E-02
DAV:  15    -0.130941223099E+04   -0.52715E-04   -0.41936E-05  1384   0.239E-02    0.368E-02
DAV:  16    -0.130941243696E+04   -0.20597E-03   -0.30258E-05  1248   0.242E-02    0.288E-02
DAV:  17    -0.130941287045E+04   -0.43349E-03   -0.13155E-04  1768   0.282E-02    0.168E-02
DAV:  18    -0.130941291118E+04   -0.40735E-04   -0.27622E-05  1448   0.202E-02    0.941E-03
DAV:  19    -0.130941296099E+04   -0.49808E-04   -0.18418E-05  1240   0.180E-02    0.717E-03
DAV:  20    -0.130941315338E+04   -0.19239E-03   -0.85410E-05  1592   0.234E-02    0.975E-03
DAV:  21    -0.130941325324E+04   -0.99855E-04   -0.28015E-05  1448   0.178E-02    0.814E-03
DAV:  22    -0.130941329788E+04   -0.44644E-04   -0.11832E-05  1352   0.178E-02    0.684E-03
DAV:  23    -0.130941338249E+04   -0.84612E-04   -0.16381E-05  1232   0.134E-02    0.450E-03
DAV:  24    -0.130941343239E+04   -0.49893E-04   -0.12317E-05  1384   0.157E-02    0.320E-03
DAV:  25    -0.130941345327E+04   -0.20883E-04   -0.91068E-06  1240   0.118E-02
   1 F= -.13094135E+04 E0= -.13094135E+04  d E =-.303621E-11

  FREE ENERGIE OF THE ION-ELECTRON SYSTEM (eV)
  ---------------------------------------------------
  free  energy   TOTEN  =     -1309.41345327 eV

  energy  without entropy=    -1309.41345327  energy(sigma->0) =    -1309.41345327

 dipolmoment           0.000000      0.000000     -0.005386 electrons x Angstroem

 POSITION                                       TOTAL-FORCE (eV/Angst)
 -----------------------------------------------------------------------------------
      6.18440     21.74394      9.38305         0.006647     -0.019598      0.014311
     12.01557     21.81531      9.35147         0.010661     -0.014589     -0.007062
     14.63841     16.44003     11.85893         0.022625     -0.061457     -0.018223
      8.93315     16.30827     11.86547         0.028516     -0.052357      0.030136
      7.00916      4.78585     12.66648         0.039643      0.000721     -0.028199
      1.17848      4.78464     12.69127         0.004996     -0.011355      0.059852
     11.78941     21.30179     15.18376         0.033983      0.013768     -0.046520
      5.94849     21.30878     15.18509        -0.010935     -0.030461     -0.025588
      8.82793     15.91754     17.66924         0.028900      0.014730     -0.026889
     14.70564     15.94055     17.68772         0.012804     -0.045588      0.013114
     12.67577      4.51229     18.46455         0.001635      0.045346      0.068835
      6.88656      4.22667     18.41272        -0.007687      0.024393      0.035770
      7.47707     20.53107      7.93829        -0.016900      0.035252      0.016801
     13.28513     20.57824      7.90987        -0.026985      0.022092     -0.000687
      5.95015      1.31194      8.16055         0.022455     -0.015985     -0.014053
     11.79168      1.22381      8.19480         0.020167     -0.002589     -0.014010
      6.52452     13.01060      9.24069        -0.006548     -0.063641      0.075349
      4.31173     15.24342     10.42271        -0.017287      0.036462      0.013761
     10.40157     14.89591     10.75729        -0.009861      0.012711      0.012162
     10.63795     20.41065     10.50945        -0.008869      0.014375      0.005988
      4.84216     20.30769     10.53978         0.000620      0.015422      0.012086
      7.88463     17.65653     10.35666        -0.021302      0.028950     -0.004429
     13.30153     17.84704     10.65608         0.010876     -0.005971     -0.008121
     10.36021      8.64995     10.76089         0.010128      0.035106      0.007294
      2.71849      0.92256     10.82262        -0.004164     -0.017682     -0.000542
      8.57313      0.95183     10.80098        -0.005748     -0.007846      0.015777
      6.42161      9.66641     10.95243        -0.026224     -0.018654      0.004277
     12.47176     11.71533     10.97032         0.008005      0.015290     -0.020074
      5.66761      3.59719     11.24347        -0.016780     -0.011737      0.013598
     11.49587      3.56902     11.33828         0.012184      0.012339      0.017417
      2.36267      6.27894     11.43826         0.006220     -0.042780      0.039316
      8.31989      6.30118     11.59317         0.000618     -0.016974     -0.004882
      7.45159     14.97256     12.95101        -0.020393      0.046677      0.040476
     13.43012     14.95562     13.08740         0.051086     -0.021480      0.031648
      4.30714     17.67361     13.20859         0.052018      0.054207      0.071529
     10.12100     17.62590     13.31567        -0.002070     -0.090446     -0.081499
      3.30324      9.48807     13.36831        -0.049326      0.033638     -0.101103
      9.11376     11.51901     13.58389        -0.037318      0.037029      0.006020
     13.06243     20.09297     13.72339         0.007366      0.002266      0.006177
      7.21626     20.09275     13.72603         0.039297     -0.020878      0.015219
      5.30682     12.51394     13.79246        -0.007825      0.023957      0.010079
      2.58242      3.39580     13.84697        -0.008218      0.082449     -0.027745
      8.32938      3.35841     13.87239         0.036061     -0.032414      0.076609
     11.48404      0.73337     14.00343         0.000899      0.008492     -0.003441
      5.60238      0.70053     14.00408         0.008069     -0.020227     -0.027788
      5.68912      5.97179     14.14204        -0.119007     -0.001916      0.006405
     11.58819      5.97598     14.19335         0.040527     -0.022695     -0.071388
     12.39497     12.40326     15.01916        -0.029146     -0.019239     -0.039307
      9.28779      8.29999     15.30628         0.019275     -0.005386      0.067755
     10.15219     14.72918     16.20301        -0.028453     -0.007298      0.028343
      4.35813     14.72956     16.25342         0.063386      0.038185     -0.056914
      4.64800     19.88511     16.40864         0.026163      0.023728     -0.007846
     10.51488     19.87386     16.42885         0.004425     -0.004235      0.005753
     13.45041     17.39046     16.45256        -0.052030      0.079547     -0.074308
      7.48870     17.33756     16.48704         0.011094     -0.025205      0.032508
      4.67915      8.19901     16.53770        -0.004996     -0.019263     -0.033147
      8.37875      0.49065     16.56276        -0.040087      0.008828     -0.032336
      2.53734      0.47460     16.58330        -0.010309     -0.006420     -0.009173
     12.56891      9.19130     16.74598         0.031656     -0.026675      0.024590
      6.68758     11.21992     16.96145         0.041454     -0.050496      0.094250
     11.53180      3.12570     17.06229        -0.113416      0.019455     -0.041631
      5.47715      2.99461     17.10472        -0.012459     -0.010410     -0.004079
      8.03300      5.75592     17.17408         0.003408      0.000399      0.000443
      2.52830      5.72954     17.33837         0.014992      0.005997     -0.011109
     13.36019     14.43756     18.73522         0.002812      0.019113     -0.000450
      7.59125     14.42745     18.87185         0.011058      0.026723     -0.007055
     10.17307     17.12700     19.05978        -0.034378     -0.032115     -0.025572
      4.32451     17.13894     19.12899         0.000960     -0.018466     -0.000499
      9.17586      9.02691     19.39414         0.003091     -0.014001      0.005441
      3.56976     11.05465     19.37412         0.007678      0.038857     -0.004714
     11.30822     12.09944     19.55878        -0.014219     -0.021732     -0.012035
      8.32609      2.86054     19.54751        -0.026705     -0.002183      0.024353
      1.96296      3.29398     20.12145        -0.004145     -0.026495      0.010616
     11.16366      6.00939     19.38679         0.014129     -0.010267     -0.000809
      5.58944      5.40475     19.92311         0.021496     -0.009193     -0.014455
      3.42973      7.72266     21.08957        -0.004144      0.055707     -0.064455
      9.08146     11.51478     10.45256        -0.049281      0.033361     -0.026600
      4.03172     11.82424     11.04208         0.047265      0.009241     -0.039661
     11.79493      9.48325     13.48189        -0.054847      0.045781     -0.313355
      6.58636      9.42787     14.11379         0.011641     -0.075285     -0.043756
      3.40295     11.28495     16.21607        -0.001123      0.085152      0.029548
      9.88900     11.22148     16.84795         0.027134     -0.030197      0.279845
      5.93482      8.86770     19.29155        -0.053566     -0.004966      0.038554
     12.57980      9.24291     19.88397         0.076630     -0.036897      0.033502
 -----------------------------------------------------------------------------------
    total drift:                               -0.045792     -0.012517      0.119456
```

The slab's point 2, which is its lowest:

```
       N       E                     dE             d eps       ncg     rms          rms(c)
DAV:   1    -0.130899518865E+04   -0.13090E+04   -0.73747E+01  2144   0.119E+01    0.159E+00
DAV:   2    -0.130940528941E+04   -0.41010E+00   -0.30827E+00  2304   0.381E+00    0.520E-01
DAV:   3    -0.130942149153E+04   -0.16202E-01   -0.15241E-01  2896   0.118E+00    0.422E-01
DAV:   4    -0.130942174242E+04   -0.25089E-03   -0.84018E-03  2888   0.266E-01    0.361E-01
DAV:   5    -0.130942158286E+04    0.15956E-03   -0.48903E-03  2624   0.136E-01    0.156E-01
DAV:   6    -0.130942230865E+04   -0.72579E-03   -0.43944E-03  2416   0.103E-01    0.715E-02
DAV:   7    -0.130942230700E+04    0.16537E-05   -0.78231E-04  2696   0.670E-02    0.506E-02
DAV:   8    -0.130942233725E+04   -0.30249E-04   -0.47016E-05  1392   0.205E-02    0.408E-02
DAV:   9    -0.130942237677E+04   -0.39529E-04   -0.30879E-04  2000   0.339E-02    0.116E-02
DAV:  10    -0.130942239612E+04   -0.19342E-04   -0.66820E-05  1720   0.175E-02
   1 F= -.13094224E+04 E0= -.13094224E+04  d E =-.499878E-29

  FREE ENERGIE OF THE ION-ELECTRON SYSTEM (eV)
  ---------------------------------------------------
  free  energy   TOTEN  =     -1309.42239612 eV

  energy  without entropy=    -1309.42239612  energy(sigma->0) =    -1309.42239612

 dipolmoment           0.000000      0.000000     -0.010407 electrons x Angstroem

 POSITION                                       TOTAL-FORCE (eV/Angst)
 -----------------------------------------------------------------------------------
      6.18372     21.73355      9.41342        -0.001339      0.014161     -0.034744
     12.01476     21.80499      9.35498         0.010117     -0.019890      0.004440
     14.64410     16.43146     11.85886        -0.001539      0.021596     -0.001858
      8.92902     16.31104     11.86952         0.014153      0.004050      0.001327
      7.00916      4.78585     12.66648         0.049333     -0.014626     -0.035716
      1.17848      4.78464     12.69127         0.037172     -0.001601      0.095557
     11.78941     21.30179     15.18376         0.031718      0.015961     -0.043107
      5.94849     21.30878     15.18509        -0.006019     -0.029363     -0.020277
      8.82172     15.91070     17.66431        -0.006374      0.005386     -0.005207
     14.69127     15.92374     17.68758         0.014095      0.003491     -0.014017
      0.98599      4.51102     18.47335        -0.006496     -0.020615      0.007098
      6.89056      4.25002     18.43690        -0.005972      0.006070     -0.025278
      7.48128     20.52932      7.96979         0.005645     -0.010432     -0.024206
     13.27137     20.56455      7.90748         0.026061      0.009688      0.011070
      5.96524      1.30167      8.15024        -0.009054      0.012919      0.015198
     11.80798      1.21085      8.20373        -0.009370      0.011134      0.004819
      6.50943     12.98247      9.26776         0.005544     -0.008453     -0.000808
      4.31591     15.24481     10.42190        -0.007356     -0.001759      0.002826
     10.39424     14.90469     10.75405         0.007448      0.003357     -0.007442
     10.63009     20.41462     10.52035         0.011666      0.004714     -0.001375
      4.83404     20.30735     10.56979        -0.010312      0.008205      0.000197
      7.87063     17.67255     10.37515         0.009024     -0.003372      0.011888
     13.30992     17.83827     10.65073        -0.010755     -0.006169     -0.000654
     10.35429      8.66933     10.75979         0.005118     -0.012521      0.011675
      2.71644      0.90996     10.85340         0.001251      0.001034      0.022051
      8.57570      0.93713     10.80455        -0.004862      0.012964      0.002995
      6.41075      9.63953     10.95189        -0.004990     -0.008605      0.002321
     12.47563     11.72706     10.95752         0.010049      0.009691     -0.021258
      5.66671      3.58765     11.25065         0.004352      0.014632      0.006902
     11.50006      3.57895     11.32942         0.008773      0.000203      0.009990
      2.38399      6.27832     11.46036        -0.015808     -0.018706     -0.006513
      8.32700      6.29241     11.58742        -0.032640     -0.021747     -0.003452
      7.45159     14.97256     12.95101        -0.047915      0.020870      0.067666
     13.43012     14.95562     13.08740         0.045146     -0.040294      0.042496
      4.30714     17.67361     13.20859         0.046658      0.038110      0.073891
     10.12100     17.62590     13.31567         0.013074     -0.079215     -0.055621
      3.30324      9.48807     13.36831        -0.054503      0.032299     -0.093766
      9.11376     11.51901     13.58389        -0.040178      0.039184      0.005847
     13.06243     20.09297     13.72339         0.008024      0.000008      0.011126
      7.21626     20.09275     13.72603         0.039615     -0.023881      0.025737
      5.30682     12.51394     13.79246        -0.010841      0.016089     -0.005711
      2.58242      3.39580     13.84697        -0.017562      0.068543     -0.013568
      8.32938      3.35841     13.87239         0.038888     -0.031031      0.087703
     11.48404      0.73337     14.00343        -0.001548      0.009541      0.002143
      5.60238      0.70053     14.00408         0.009871     -0.017574     -0.016518
      5.68912      5.97179     14.14204        -0.103560      0.000666      0.001696
     11.58819      5.97598     14.19335         0.035462     -0.025435     -0.067335
     12.39497     12.40326     15.01916        -0.031351     -0.019818     -0.037685
      9.28779      8.29999     15.30628         0.021924     -0.004416      0.065476
     10.15219     14.72918     16.20301        -0.016698     -0.025335      0.006157
      4.35813     14.72956     16.25342         0.045692      0.020241     -0.052467
      4.64800     19.88511     16.40864         0.023620      0.021226     -0.005051
     10.51488     19.87386     16.42885         0.003450     -0.005255      0.008787
     13.45041     17.39046     16.45256        -0.035040      0.059201     -0.050289
      7.48870     17.33756     16.48704        -0.011637     -0.015971      0.013075
      4.67915      8.19901     16.53770         0.001341     -0.009440      0.001357
      8.37875      0.49065     16.56276        -0.042076      0.014528     -0.026539
      2.53734      0.47460     16.58330        -0.010661     -0.006697     -0.008565
     12.56891      9.19130     16.74598         0.038519     -0.027799      0.037784
      6.68758     11.21992     16.96145         0.041846     -0.040835      0.088418
     11.53180      3.12570     17.06229        -0.074971      0.082218      0.009091
      5.48078      3.01642     17.12633         0.003690      0.012760      0.003063
      8.04173      5.77102     17.19151        -0.008664     -0.020546      0.011645
      2.54331      5.72782     17.35599        -0.021764     -0.030163      0.002396
     13.33261     14.42414     18.72044         0.018114      0.018060      0.000038
      7.58228     14.42098     18.86352         0.002388      0.016686     -0.007491
     10.15282     17.11634     19.06475         0.021184     -0.000460      0.020794
      4.30981     17.10098     19.14608        -0.010535     -0.008191      0.006422
      9.17644      9.01775     19.38772         0.002275     -0.010242      0.006801
      3.57273     11.10091     19.37243        -0.002320      0.011330      0.004545
     11.29657     12.08718     19.56277        -0.008589     -0.013092      0.002188
      8.30987      2.87297     19.58372        -0.007613      0.000907     -0.007288
      1.94693      3.27214     20.12924        -0.001183     -0.006412     -0.023662
     11.17588      6.01354     19.39526         0.006090     -0.011747      0.002495
      5.59853      5.43227     19.94465        -0.002754     -0.002068     -0.024889
      3.45493      7.78300     21.08944        -0.010654     -0.016759     -0.013503
      9.06842     11.52212     10.45163        -0.003529      0.001023      0.009161
      4.03717     11.80931     11.03515        -0.002128      0.006366      0.005556
     11.79493      9.48325     13.48189        -0.054472      0.059680     -0.322961
      6.58636      9.42787     14.11379         0.009384     -0.076018     -0.040452
      3.40295     11.28495     16.21607         0.000255      0.093690      0.006623
      9.88900     11.22148     16.84795         0.022916     -0.045646      0.281319
      5.92858      8.89934     19.29877         0.004832     -0.005588     -0.000995
     12.60342      9.24862     19.88649         0.009854     -0.004700     -0.001579
 -----------------------------------------------------------------------------------
    total drift:                               -0.037528     -0.033526     -0.100005
```

For each point the relaxation's driver returned the following. Its force is the largest on a free atom, after the crystal's are taken off.

| Point | Energy (eV) | Work added back (eV) | Largest force (eV/Å) | Surface energy (J/m²) | Expected further fall (J/m²) | Electronic cycles |
| --- | --- | --- | --- | --- | --- | --- |
| 1 | −1309.4135 | 0.0160 | 0.090 | 0.1638 | 0.0004 | 25 |
| 2 | −1309.4224 | 0.0129 | 0.030 | 0.1634 | 0.0002 | 10 |

At the lowest point, γ = (E_slab + W − N e_crystal)/2A = (−1309.4224 + (0.0129) − 84 × (−15.65065))/(2 × 257.11) = 0.01020 eV/Å², or 0.163 J/m². PET-MAD gave 0.161. The largest force on a held atom is 0.33 eV/Å. The relaxation ends here, since the forces on free atoms are under 0.04 eV/Å.

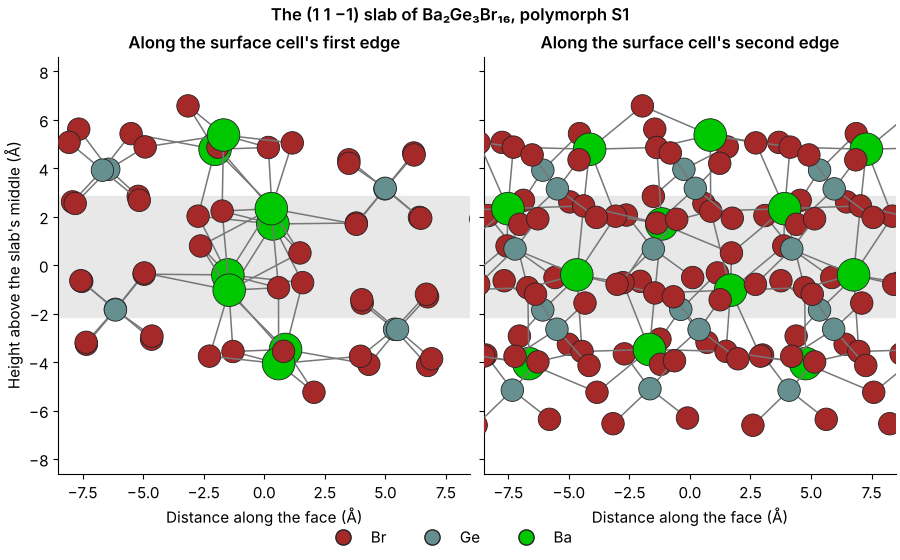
The (1 1 −1) slab at its lowest point in DFT, seen edge on from two directions, with vacuum above and below. The grey band spans the atoms that were held where the crystal has them.

To test the thickness, the same cut is relaxed in PET-MAD with more repeats and a deeper skin of free atoms, in the cut's own symmetry. It returned:

| Atoms | Thickness (Å) | Energy (eV) | Crystal's energy per atom (eV) | γ (J/m²) |
| --- | --- | --- | --- | --- |
| 84 | 13.23 | −294.5057 | −3.567419 | 0.1607 |
| 126 | 19.05 | −444.4485 | −3.567419 | 0.1572 |

Once relaxed it has Br outermost. The atom that moved most is Br 74, by 0.90 Å. The atoms are numbered in the order of VASP's output. In the table x and y lie in the face and z is the height above the slab's middle, all in Å. The move is from the atom's place in the crystal, and a positive outward move is away from the middle. Neighbours are counted out to the bonds' cutoffs.

| Atom | x | y | z | Move | Outward | Neighbours in the crystal, as cut and relaxed |
| --- | --- | --- | --- | --- | --- | --- |
| Ge 1 | 6.184 | 21.734 | −5.101 | 0.308 | −0.053 | 4, 4, 4 |
| Ge 2 | 12.015 | 21.805 | −5.160 | 0.271 | +0.007 | 4, 4, 4 |
| Ge 3 | 14.644 | 16.431 | −2.656 | 0.016 | −0.007 | 4, 4, 4 |
| Ge 4 | 8.929 | 16.311 | −2.645 | 0.185 | −0.004 | 4, 4, 4 |
| Ge 5 | 7.009 | 4.786 | −1.848 | held |  | 4, 4, 4 |
| Ge 6 | 1.178 | 4.785 | −1.824 | held |  | 4, 4, 4 |
| Ge 7 | 11.789 | 21.302 | 0.669 | held |  | 4, 4, 4 |
| Ge 8 | 5.948 | 21.309 | 0.670 | held |  | 4, 4, 4 |
| Ge 9 | 8.822 | 15.911 | 3.149 | 0.024 | −0.011 | 4, 4, 4 |
| Ge 10 | 14.691 | 15.924 | 3.173 | 0.013 | −0.002 | 4, 4, 4 |
| Ge 11 | 0.986 | 4.511 | 3.959 | 0.332 | −0.017 | 4, 4, 4 |
| Ge 12 | 6.891 | 4.250 | 3.922 | 0.202 | −0.078 | 4, 4, 4 |
| Br 13 | 7.481 | 20.529 | −6.545 | 0.334 | −0.070 | 1, 1, 1 |
| Br 14 | 13.271 | 20.565 | −6.607 | 0.263 | −0.005 | 1, 1, 1 |
| Br 15 | 5.965 | 1.302 | −6.365 | 0.383 | +0.030 | 1, 1, 1 |
| Br 16 | 11.808 | 1.211 | −6.311 | 0.410 | −0.023 | 1, 1, 1 |
| Br 17 | 6.509 | 12.982 | −5.247 | 0.096 | −0.072 | 3, 2, 2 |
| Br 18 | 4.316 | 15.245 | −4.093 | 0.074 | −0.042 | 2, 2, 2 |
| Br 19 | 10.394 | 14.905 | −3.761 | 0.528 | −0.324 | 2, 2, 2 |
| Br 20 | 10.630 | 20.415 | −3.994 | 0.197 | +0.065 | 1, 1, 1 |
| Br 21 | 4.834 | 20.307 | −3.945 | 0.235 | +0.036 | 1, 1, 1 |
| Br 22 | 7.871 | 17.673 | −4.140 | 0.470 | +0.254 | 1, 1, 1 |
| Br 23 | 13.310 | 17.838 | −3.864 | 0.032 | +0.013 | 1, 1, 1 |
| Br 24 | 10.354 | 8.669 | −3.755 | 0.138 | −0.045 | 3, 2, 2 |
| Br 25 | 2.716 | 0.910 | −3.661 | 0.279 | −0.114 | 1, 1, 1 |
| Br 26 | 8.576 | 0.937 | −3.710 | 0.252 | −0.045 | 1, 1, 1 |
| Br 27 | 6.411 | 9.640 | −3.563 | 0.271 | −0.029 | 4, 3, 3 |
| Br 28 | 12.476 | 11.727 | −3.557 | 0.181 | +0.181 | 4, 3, 3 |
| Br 29 | 5.667 | 3.588 | −3.264 | 0.065 | −0.012 | 1, 1, 1 |
| Br 30 | 11.500 | 3.579 | −3.185 | 0.060 | +0.022 | 1, 1, 1 |
| Br 31 | 2.384 | 6.278 | −3.054 | 0.045 | −0.030 | 1, 1, 1 |
| Br 32 | 8.327 | 6.292 | −2.927 | 0.042 | −0.036 | 1, 1, 1 |
| Br 33 | 7.452 | 14.973 | −1.564 | held |  | 1, 1, 1 |
| Br 34 | 13.430 | 14.956 | −1.427 | held |  | 1, 1, 1 |
| Br 35 | 4.307 | 17.674 | −1.306 | held |  | 1, 1, 1 |
| Br 36 | 10.121 | 17.626 | −1.199 | held |  | 1, 1, 1 |
| Br 37 | 3.303 | 9.488 | −1.147 | held |  | 4, 4, 4 |
| Br 38 | 9.114 | 11.519 | −0.931 | held |  | 4, 4, 4 |
| Br 39 | 13.062 | 20.093 | −0.791 | held |  | 1, 1, 1 |
| Br 40 | 7.216 | 20.093 | −0.789 | held |  | 1, 1, 1 |
| Br 41 | 5.307 | 12.514 | −0.722 | held |  | 3, 3, 3 |
| Br 42 | 2.582 | 3.396 | −0.668 | held |  | 1, 1, 1 |
| Br 43 | 8.329 | 3.358 | −0.642 | held |  | 1, 1, 1 |
| Br 44 | 11.484 | 0.733 | −0.511 | held |  | 1, 1, 1 |
| Br 45 | 5.602 | 0.701 | −0.511 | held |  | 1, 1, 1 |
| Br 46 | 5.689 | 5.972 | −0.373 | held |  | 2, 2, 2 |
| Br 47 | 11.588 | 5.976 | −0.321 | held |  | 2, 2, 2 |
| Br 48 | 12.395 | 12.403 | 0.504 | held |  | 3, 3, 3 |
| Br 49 | 9.288 | 8.300 | 0.791 | held |  | 3, 3, 3 |
| Br 50 | 10.152 | 14.729 | 1.688 | held |  | 2, 2, 2 |
| Br 51 | 4.358 | 14.730 | 1.739 | held |  | 2, 2, 2 |
| Br 52 | 4.648 | 19.885 | 1.894 | held |  | 1, 1, 1 |
| Br 53 | 10.515 | 19.874 | 1.914 | held |  | 1, 1, 1 |
| Br 54 | 13.450 | 17.390 | 1.938 | held |  | 1, 1, 1 |
| Br 55 | 7.489 | 17.338 | 1.972 | held |  | 1, 1, 1 |
| Br 56 | 4.679 | 8.199 | 2.023 | held |  | 3, 3, 3 |
| Br 57 | 8.379 | 0.491 | 2.048 | held |  | 1, 1, 1 |
| Br 58 | 2.537 | 0.475 | 2.068 | held |  | 1, 1, 1 |
| Br 59 | 12.569 | 9.191 | 2.231 | held |  | 4, 4, 4 |
| Br 60 | 6.688 | 11.220 | 2.447 | held |  | 4, 4, 4 |
| Br 61 | 11.532 | 3.126 | 2.547 | held |  | 1, 1, 1 |
| Br 62 | 5.481 | 3.016 | 2.611 | 0.188 | −0.049 | 1, 1, 1 |
| Br 63 | 8.042 | 5.771 | 2.677 | 0.215 | −0.063 | 1, 1, 1 |
| Br 64 | 2.543 | 5.728 | 2.841 | 0.035 | −0.019 | 1, 1, 1 |
| Br 65 | 13.333 | 14.424 | 4.206 | 0.065 | −0.054 | 1, 1, 1 |
| Br 66 | 7.582 | 14.421 | 4.349 | 0.072 | −0.047 | 1, 1, 1 |
| Br 67 | 10.153 | 17.116 | 4.550 | 0.073 | +0.033 | 1, 1, 1 |
| Br 68 | 4.310 | 17.101 | 4.631 | 0.018 | +0.007 | 1, 1, 1 |
| Br 69 | 9.176 | 9.018 | 4.873 | 0.203 | +0.196 | 4, 3, 3 |
| Br 70 | 3.573 | 11.101 | 4.858 | 0.276 | −0.035 | 4, 3, 3 |
| Br 71 | 11.297 | 12.087 | 5.048 | 0.140 | −0.053 | 3, 2, 2 |
| Br 72 | 8.310 | 2.873 | 5.069 | 0.191 | −0.087 | 1, 1, 1 |
| Br 73 | 1.947 | 3.272 | 5.614 | 0.847 | +0.433 | 1, 1, 1 |
| Br 74 | 11.176 | 6.014 | 4.880 | 0.898 | −0.570 | 2, 2, 2 |
| Br 75 | 5.599 | 5.432 | 5.430 | 0.208 | −0.072 | 2, 2, 2 |
| Br 76 | 3.455 | 7.783 | 6.575 | 0.054 | −0.040 | 3, 2, 2 |
| Ba 77 | 9.068 | 11.522 | −4.063 | 0.314 | −0.059 | 8, 6, 6 |
| Ba 78 | 4.037 | 11.809 | −3.480 | 0.085 | −0.011 | 8, 6, 6 |
| Ba 79 | 11.795 | 9.483 | −1.033 | held |  | 8, 8, 8 |
| Ba 80 | 6.586 | 9.428 | −0.401 | held |  | 8, 8, 8 |
| Ba 81 | 3.403 | 11.285 | 1.701 | held |  | 8, 8, 8 |
| Ba 82 | 9.889 | 11.221 | 2.333 | held |  | 8, 8, 8 |
| Ba 83 | 5.929 | 8.899 | 4.784 | 0.097 | −0.007 | 8, 6, 6 |
| Ba 84 | 12.603 | 9.249 | 5.372 | 0.362 | −0.051 | 8, 6, 6 |

These are the cut slab's bonds that have an atom within 2 Å of the outermost ones, with the same pairs of atoms after relaxing.

| Bond | Count | Mean and range as cut (Å) | Relaxed (Å) |
| --- | --- | --- | --- |
| Ba–Br | 17 | 3.301 (3.16 to 3.58) | 3.280 (3.11 to 3.57) |
| Ge–Br | 13 | 2.289 (2.28 to 2.31) | 2.288 (2.28 to 2.32) |

The surface stress f is the face's pull on the crystal along it. VASP printed these stresses for the slab's lowest point and then for the crystal, where a negative one is tension. x and y are those of the coordinates above, in which the surface cell's edges are (11.694, 0.000) and (4.803, 21.986) Å.

```
  Direction    XX          YY          ZZ          XY          YZ          ZX
  in kB      -1.29511    -0.22517    -0.02047    -0.05975    -0.08673    -0.02678

  Direction    XX          YY          ZZ          XY          YZ          ZX
  in kB      -0.48653    -0.39132    -0.49270     0.07123    -0.01478    -0.02495
```

With the slab's cell of 7463.7 Å³, and the 2994.5 Å³ that its atoms fill in the crystal, f = −0.01 (σ_slab V_slab − σ_crystal V_crystal)/2A in N/m. So f_xx = −0.01 × (−1.295 × 7463.7 − (−0.487) × 2994.5)/(2 × 257.11) = 0.16 N/m, and likewise f_yy = 0.01 and f_xy = 0.01. Its principal values are 0.01 and 0.16 N/m. A positive value means that the face would shrink, and each is the mean of the slab's two sides.

At point 1, one step from the lowest, the slab's stress was:

```
  Direction    XX          YY          ZZ          XY          YZ          ZX
  in kB      -1.42923    -0.32873    -0.05357     0.02827    -0.08622     0.00879
```

That step changes a principal value by at most 0.02 N/m.

The error bar of this face's principal stresses, in N/m, is 0.018 for the last step and 0.013 for the mesh, as tested on (001), which combine as √(0.018² + 0.013²) = 0.022. It leaves out the thickness and the held atoms.

By Tersoff and Hamann's rule, an STM's current follows the density of the states between the Fermi level and the bias, at the tip. The tip is set to follow the density that those states have on average 2.5 Å above the outermost atom, or 8 times their largest near 5 Å if that is more. From VASP's partial densities the program returned:

| States | Window on the slab's zero (eV) | Levels in it | Density followed (e/Å³) | Lowest and highest tip (Å) | Corrugation (Å) |
| --- | --- | --- | --- | --- | --- |
| filled | −4.46 to −3.95 | 15 | 3.96e−05 | −1.84 and 3.69 | at least 5.53 |
| empty | −1.65 to −1.14 | 24 | 3.88e−06 | −0.59 and 3.55 | 4.14 |

The tip is kept between −2.0 and 5 Å. An image that rests on few levels depends on the k-mesh. A crystal with a gap would have to be doped, or be a thin film on a conductor, to be imaged.

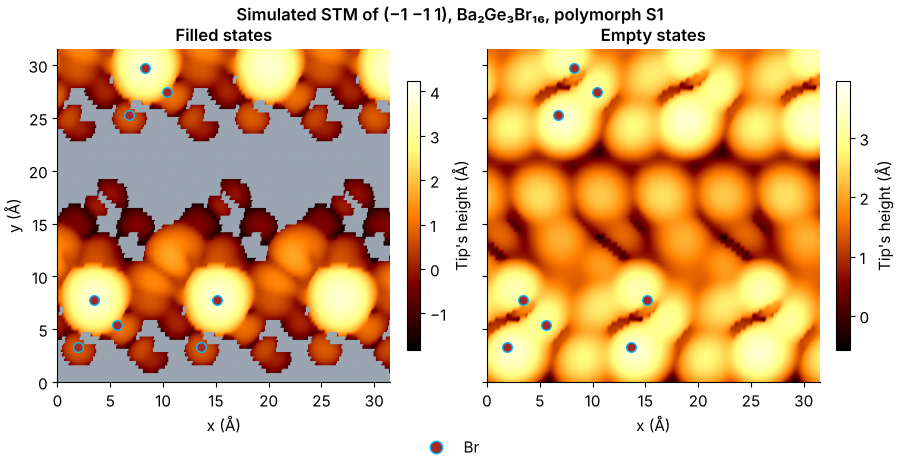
The (1 1 −1) slab's upper side, which is (−1 −1 1), in a simulated constant-current STM, from its filled and empty states within 0.5 eV of the gap. Heights are from the outermost atom, and the atoms within 1.2 Å of that are marked in the left half. In the grey areas the tip came within 1.5 Å of an atom, or within 0.15 Å of its lowest allowed height, before it reached that current, and gaps of under about 1 Å between such areas are grey too.

### What the slabs give

| Face | DFT (J/m²) | PET-MAD (J/m²) | Ratio | 2γ in DFT (meV/Å²) |
| --- | --- | --- | --- | --- |
| (001) | 0.082 | 0.087 | 0.94 | 10.2 |
| (1 −1 0) | 0.159 | 0.156 | 1.02 | 19.8 |
| (1 1 −1) | 0.163 | 0.161 | 1.02 | 20.4 |

The errors of (001) in J/m² are 0.000 for further relaxation, 0.000 for the thickness and 0.000 for the mesh, which combine as √(0.000² + 0.000² + 0.000²) = 0.000 (rounded up to 0.01). The errors of (1 −1 0) in J/m² are 0.000 for further relaxation, 0.002 for the thickness and 0.000 for the mesh, which combine as √(0.000² + 0.002² + 0.000²) = 0.002 (rounded up to 0.01). The errors of (1 1 −1) in J/m² are 0.000 for further relaxation, 0.004 for the thickness and 0.000 for the mesh, which combine as √(0.000² + 0.004² + 0.000²) = 0.004 (rounded up to 0.01). The mesh's was found on (001), and is taken for every face. The error bars cover further relaxation, the thickness and the mesh. They don't cover the functional's own error.

The least work that parts the crystal along (001) is that of making two faces, 2γ = 0.164 J/m². A real crack takes more. Since that cut breaks no bond of the first shells, it is also the energy of peeling thick flakes apart there.

### Result

Of the 3 faces calculated in r²SCAN+rVV10, the lowest is (001) at 0.08 ± 0.01 J/m², with Br outermost. Its cut breaks no bond of the crystal's first shells. Making two such faces takes 2γ = 0.16 J/m², or 10 meV/Å². Next come (1 −1 0) at 0.16 ± 0.01 and (1 1 −1) at 0.16 ± 0.01 J/m². PET-MAD gives 0.09, 0.16 and 0.16 for these. The error bars cover further relaxation, the thickness and the mesh. They don't cover the functional's own error. In PET-MAD the 14 faces run from 0.09 to 0.32 J/m².

By PET-MAD's energies the equilibrium crystal has the most area on (001) (46% of its area), (1 −1 0) (16%) and (1 1 −1) (16%), with a mean of 0.13 J/m².

### Limits

The faces are clean, in vacuum and at 0 K, and have the crystal's own composition. A rearrangement that one shake missed, a reconstruction in a larger cell, another termination or adsorbed molecules could lower them. The two sides of (001) differ, so its energy is their mean. The two sides of (1 −1 0) differ, so its energy is their mean. The two sides of (1 1 −1) differ, so its energy is their mean.

## Band edges against the vacuum of Ba₂Ge₃Br₁₆, polymorph S1

### Set-up

The slabs are cut from polymorph S1, as DFT relaxed it. The slabs are those of the surface energies, with the same indices.

A crystal's levels have no zero of their own, so a slab ties them to the vacuum. A thin slab's own levels are moved by its faces and by confinement, so the crystal's edges are carried into it instead, by the potential at the cores of the atoms in its middle. The ionisation energy runs from the valence top to the vacuum, and the electron affinity from the conduction bottom. Both depend on the face, through its dipole.

### The crystal

In r²SCAN+rVV10 on a 3×3×1 mesh, VASP printed the potential at each atom's core, and the levels at the k-points of the two edges:

```
 average (electrostatic) potential at core
       1 -40.4866       2 -40.5138       3 -40.5468       4 -40.4840       5 -40.4982
       6 -40.5434       7 -68.6099       8 -68.7976       9 -68.7977      10 -68.6070
      11 -70.0792      12 -70.2164      13 -70.0713      14 -70.0874      15 -70.0727
      16 -70.2132      17 -70.1003      18 -70.0616      19 -70.0755      20 -70.0715
      21 -70.0761      22 -70.0822      23 -68.6154      24 -68.6061      25 -68.7983
      26 -68.7953      27 -70.0791      28 -70.2165      29 -70.0832      30 -70.0690
      31 -70.0799      32 -70.2193      33 -70.0593      34 -70.0798      35 -70.0804
      36 -70.0739      37 -70.0840      38 -70.0765      39 -91.6561      40 -91.6567
      41 -91.6517      42 -91.6539

 k-point     1 :       0.0000    0.0000    0.0000
  band No.  band energies     occupation 
    172      -0.8251      2.00000
    173      -0.7555      2.00000
    174      -0.7371      2.00000
    175       1.9151      0.00000
    176       2.0457      0.00000
    177       2.0845      0.00000
```

The highest filled level is −0.737 eV and the lowest empty one 1.915, on the crystal's own zero. The band structure of this state, which has more k-points and is given with its DFT results, found its top 0.000 eV above the mesh's, so at −0.737 eV, and a gap of 2.652.

### The (001) face

The slab has 42 atoms in 1 repeat of the crystal, and as cut is 19.3 Å thick. No thicker one was run in DFT.

This is VASP's electrostatic energy of an electron, averaged over planes, on the slab's own zero. Each pair is a height above the slab's middle in Å and the energy in eV.

```
−17.05 3.797; −16.55 3.797; −16.05 3.797; −15.55 3.797; −15.05 3.797; −14.55 3.798; −14.05 3.798; −13.55 3.798; −13.05 3.798; −12.55 3.796; −12.05 3.785; −11.55 3.724; −11.05 3.406; −10.55 1.777; −10.05 −3.605; −9.55 −5.234; −9.05 −2.988; −8.55 −0.052; −8.05 −0.272; −7.55 −3.461; −7.05 −5.183; −6.55 −2.893; −6.05 2.260; −5.55 2.692; −5.05 −0.307; −4.55 −3.183; −4.05 −7.262; −3.55 −7.848; −3.05 −4.912; −2.55 −1.596; −2.05 −5.253; −1.55 −7.888; −1.05 −7.091; −0.55 −2.967; −0.05 −0.056; 0.45 2.737; 0.95 2.041; 1.45 −3.316; 1.95 −5.204; 2.45 −3.152; 2.95 −0.157; 3.45 −0.163; 3.95 −3.298; 4.45 −5.275; 4.95 −3.331; 5.45 1.973; 5.95 2.575; 6.45 −1.192; 6.95 −5.023; 7.45 −4.504; 7.95 −0.838; 8.45 0.220; 8.95 −1.924; 9.45 −5.106; 9.95 −4.526; 10.45 0.646; 10.95 3.200; 11.45 3.670; 11.95 3.759; 12.45 3.776; 12.95 3.779; 13.45 3.779; 13.95 3.779; 14.45 3.779; 14.95 3.779; 15.45 3.779; 15.95 3.779; 16.45 3.779; 16.95 3.779
```

The vacuum level, read 1.5 Å from the cell's edge, is 3.797 eV below the slab and 3.779 above it. It changes by 0.000 eV over the next 0.7 Å inward.

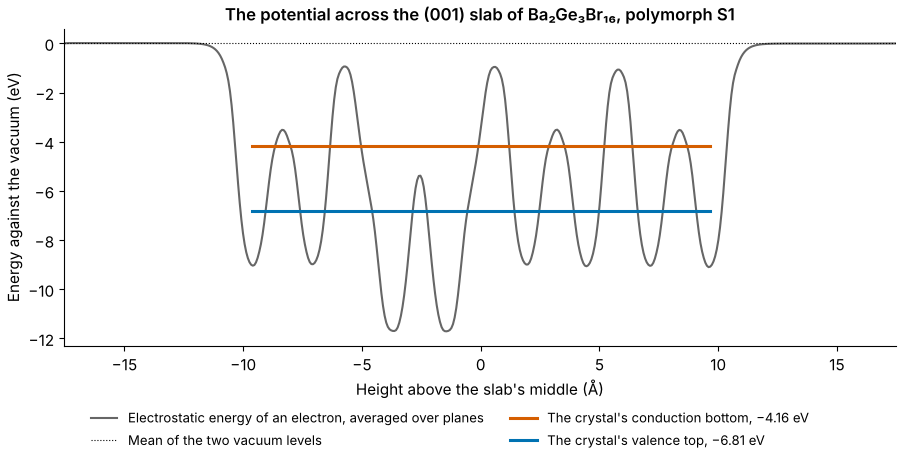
The potential across the (001) slab in r²SCAN+rVV10, with the crystal's band edges placed on it.

VASP printed the potential at each atom's core, and the levels at the k-points of the slab's highest filled one and its lowest empty one:

```
 average (electrostatic) potential at core
       1 -42.7737       2 -42.7755       3 -42.7701       4 -42.7712       5 -42.8258
       6 -42.8268       7 -72.2972       8 -72.2907       9 -72.3261      10 -72.3176
      11 -72.4912      12 -72.4925      13 -72.3477      14 -72.3507      15 -70.8875
      16 -70.8909      17 -71.0784      18 -71.0785      19 -71.0780      20 -71.0802
      21 -70.8955      22 -70.8919      23 -72.3635      24 -72.3629      25 -72.5041
      26 -72.5036      27 -72.3642      28 -72.3674      29 -72.3483      30 -72.3513
      31 -72.3590      32 -72.3573      33 -72.3612      34 -72.3544      35 -72.3218
      36 -72.3289      37 -72.3280      38 -72.3315      39 -93.9355      40 -93.9310
      41 -93.9375      42 -93.9432

 k-point     1 :       0.0000    0.0000    0.0000
  band No.  band energies     occupation 
    172      -3.1117      2.00000
    173      -3.0400      2.00000
    174      -3.0204      2.00000
    175      -0.2067      0.00000
    176      -0.2045      0.00000
    177      -0.1563      0.00000
```

The potential at each atom's core, in eV, is compared with that at the same site of the crystal. The atoms marked as inner give the shift between the two zeros, and the others show how far the face's influence reaches.

| Atom | Height (Å) | In the slab | In the crystal | Shift | Inner |
| --- | --- | --- | --- | --- | --- |
| Br 7 | −9.74 | −72.297 | −70.059 | −2.238 |  |
| Br 8 | −9.74 | −72.291 | −70.062 | −2.229 |  |
| Br 10 | −9.60 | −72.318 | −70.080 | −2.238 |  |
| Br 9 | −9.60 | −72.326 | −70.100 | −2.226 |  |
| Ge 1 | −8.35 | −42.774 | −40.498 | −2.276 |  |
| Ge 2 | −8.35 | −42.776 | −40.514 | −2.262 |  |
| Br 11 | −7.02 | −72.491 | −70.213 | −2.278 |  |
| Br 12 | −7.02 | −72.493 | −70.219 | −2.273 |  |
| Br 14 | −6.98 | −72.351 | −70.073 | −2.278 |  |
| Br 13 | −6.97 | −72.348 | −70.080 | −2.268 |  |
| Br 15 | −4.60 | −70.888 | −68.606 | −2.281 |  |
| Br 16 | −4.60 | −70.891 | −68.615 | −2.276 |  |
| Br 17 | −3.59 | −71.078 | −68.798 | −2.281 | yes |
| Br 18 | −3.58 | −71.079 | −68.798 | −2.281 | yes |
| Ba 39 | −3.58 | −93.936 | −91.657 | −2.279 | yes |
| Ba 40 | −3.58 | −93.931 | −91.654 | −2.277 | yes |
| Ba 41 | −1.55 | −93.938 | −91.652 | −2.286 | yes |
| Ba 42 | −1.55 | −93.943 | −91.656 | −2.287 | yes |
| Br 19 | −1.55 | −71.078 | −68.795 | −2.283 | yes |
| Br 20 | −1.54 | −71.080 | −68.798 | −2.282 | yes |
| Br 21 | −0.54 | −70.895 | −68.610 | −2.286 | yes |
| Br 22 | −0.54 | −70.892 | −68.607 | −2.285 | yes |
| Br 23 | 1.83 | −72.364 | −70.079 | −2.284 | yes |
| Br 24 | 1.84 | −72.363 | −70.079 | −2.284 | yes |
| Br 25 | 1.88 | −72.504 | −70.216 | −2.288 | yes |
| Br 26 | 1.89 | −72.504 | −70.216 | −2.287 | yes |
| Ge 3 | 3.20 | −42.770 | −40.484 | −2.286 | yes |
| Ge 4 | 3.21 | −42.771 | −40.487 | −2.285 | yes |
| Br 27 | 4.51 | −72.364 | −70.083 | −2.281 |  |
| Br 28 | 4.52 | −72.367 | −70.087 | −2.280 |  |
| Br 29 | 4.55 | −72.348 | −70.069 | −2.279 |  |
| Br 30 | 4.56 | −72.351 | −70.071 | −2.280 |  |
| Br 31 | 7.04 | −72.359 | −70.074 | −2.285 |  |
| Br 32 | 7.05 | −72.357 | −70.072 | −2.286 |  |
| Br 33 | 7.06 | −72.361 | −70.080 | −2.281 |  |
| Br 34 | 7.07 | −72.354 | −70.076 | −2.279 |  |
| Ge 5 | 8.38 | −42.826 | −40.547 | −2.279 |  |
| Ge 6 | 8.39 | −42.827 | −40.543 | −2.283 |  |
| Br 35 | 9.68 | −72.322 | −70.076 | −2.246 |  |
| Br 37 | 9.70 | −72.328 | −70.082 | −2.246 |  |
| Br 36 | 9.71 | −72.329 | −70.076 | −2.252 |  |
| Br 38 | 9.71 | −72.332 | −70.084 | −2.248 |  |

The 16 inner atoms' mean shift is −2.284 eV, with a scatter of 0.002 about a slope that, if it went on, would drop 0.01 eV from the middle to a side.

So the crystal's valence top lies at −0.737 + (−2.284) = −3.021 eV on the slab's zero. The ionisation energy is 3.788 − (−3.021) = 6.809 eV, as the mean of 6.82 below and 6.80 above. The electron affinity is that less the gap, 6.809 − 2.652 = 4.157 eV.

To test the mesh, the slab's starting geometry is run on 2×2×1 and on 3×3×1. The cores' potentials and the planar averages, on each in turn:

```
 average (electrostatic) potential at core
       1 -42.7504       2 -42.7510       3 -42.7736       4 -42.7754       5 -42.8445
       6 -42.8453       7 -72.2813       8 -72.2731       9 -72.3020      10 -72.2923
      11 -72.4629      12 -72.4624      13 -72.3254      14 -72.3281      15 -70.8643
      16 -70.8660      17 -71.0732      18 -71.0731      19 -71.0799      20 -71.0821
      21 -70.8999      22 -70.8966      23 -72.3659      24 -72.3658      25 -72.5081
      26 -72.5082      27 -72.3700      28 -72.3741      29 -72.3550      30 -72.3583
      31 -72.3588      32 -72.3580      33 -72.3634      34 -72.3611      35 -72.3584
      36 -72.3642      37 -72.3672      38 -72.3646      39 -93.9437      40 -93.9405
      41 -93.9537      42 -93.9596

−16.05 3.780; −14.55 3.782; −13.05 3.793; −11.55 3.733; −10.05 −3.840; −8.55 0.066; −7.05 −5.130; −5.55 2.701; −4.05 −7.151; −2.55 −1.606; −1.05 −7.102; 0.45 2.728; 1.95 −5.210; 3.45 −0.167; 4.95 −3.333; 6.45 −0.925; 7.95 −0.937; 9.45 −5.089; 10.95 3.121; 12.45 3.765; 13.95 3.783; 15.45 3.791

 average (electrostatic) potential at core
       1 -42.7485       2 -42.7490       3 -42.7749       4 -42.7772       5 -42.8479
       6 -42.8486       7 -72.2737       8 -72.2656       9 -72.2945      10 -72.2848
      11 -72.4610      12 -72.4603      13 -72.3235      14 -72.3262      15 -70.8619
      16 -70.8635      17 -71.0768      18 -71.0768      19 -71.0840      20 -71.0862
      21 -70.8995      22 -70.8963      23 -72.3691      24 -72.3690      25 -72.5107
      26 -72.5108      27 -72.3695      28 -72.3736      29 -72.3545      30 -72.3579
      31 -72.3591      32 -72.3583      33 -72.3635      34 -72.3612      35 -72.3601
      36 -72.3660      37 -72.3692      38 -72.3665      39 -93.9410      40 -93.9378
      41 -93.9521      42 -93.9579

−16.05 3.787; −14.55 3.790; −13.05 3.800; −11.55 3.737; −10.05 −3.838; −8.55 0.067; −7.05 −5.128; −5.55 2.704; −4.05 −7.148; −2.55 −1.603; −1.05 −7.100; 0.45 2.730; 1.95 −5.210; 3.45 −0.169; 4.95 −3.336; 6.45 −0.928; 7.95 −0.941; 9.45 −5.093; 10.95 3.117; 12.45 3.759; 13.95 3.775; 15.45 3.783
```

The vacuum level less the inner cores' mean is 3.787 − (−73.575) = 77.362 eV on the first, and 3.785 − (−73.576) = 77.361 on the second.

At each point of the relaxation the driver returned the mean vacuum level and the held cores' mean potential, in eV.

| Point | Vacuum | Cores | Difference |
| --- | --- | --- | --- |
| 1 | 3.786 | −73.575 | 77.361 |
| 2 | 3.788 | −73.570 | 77.358 |

For both energies the error in eV is 0.002 for the inner cores' scatter, 0.009 for the field inside, 0.003 for the last step of the relaxation and 0.001 for the mesh, which combine as √(0.002² + 0.009² + 0.003² + 0.001²) = 0.010. The slab's highest filled level lies 0.00 eV above the crystal's valence top. Within the atoms' spheres it is 97% Br p and 2% Ba p, with under 1% on the 29% of the atoms that lie within 2.5 Å of the outermost. The slab's lowest empty level lies 0.16 eV above the crystal's conduction bottom. Within the atoms' spheres it is 56% Br p, 36% Ge s and 5% Br s, with 67% on the 29% of the atoms that lie within 2.5 Å of the outermost.

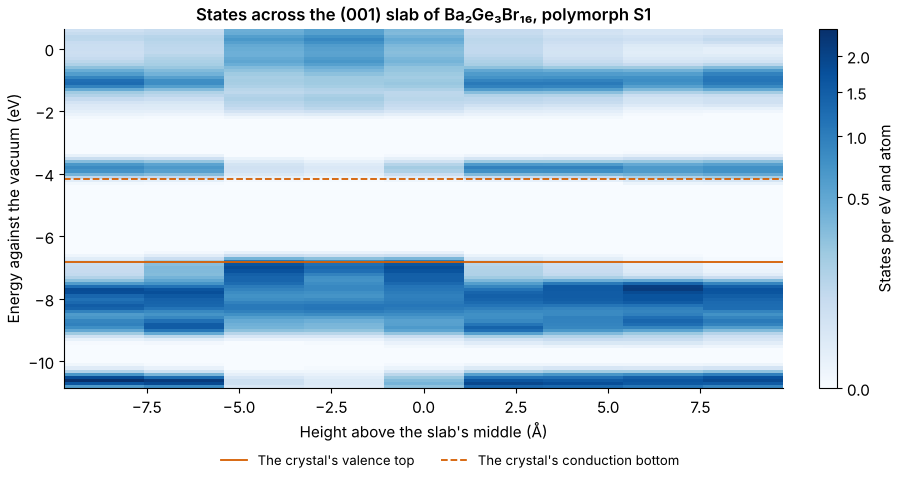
The density of states in slices across the (001) slab in r²SCAN+rVV10, counting only what lies within the atoms' spheres, with each atom shared between its two nearest slices. It comes from a 2×2×1 mesh with each level broadened by a Gaussian of 0.1 eV, so edges are blurred and a wide band can show false dips. The colour scale is stretched at its low end, so that faint states show.

These are the states per eV and atom near the edges, by slices of height in Å. Energies are in eV from the crystal's valence top.

| Energy | −9.7 to −7.6 | −7.6 to −5.4 | −5.4 to −3.2 | −3.2 to −1.1 | −1.1 to 1.1 | 1.1 to 3.2 | 3.2 to 5.4 | 5.4 to 7.6 | 7.6 to 9.7 |
| --- | --- | --- | --- | --- | --- | --- | --- | --- | --- |
| −2.40 | 0.047 | 0.105 | 0.026 | 0.026 | 0.066 | 0.167 | 0.132 | 0.105 | 0.048 |
| −2.20 | 0.490 | 1.092 | 0.269 | 0.251 | 0.522 | 1.211 | 0.678 | 0.527 | 0.316 |
| −2.00 | 0.967 | 1.530 | 0.406 | 0.355 | 0.578 | 1.115 | 0.915 | 1.226 | 0.934 |
| −1.80 | 0.703 | 0.870 | 0.590 | 0.580 | 0.668 | 0.785 | 0.960 | 1.210 | 0.907 |
| −1.60 | 0.943 | 0.859 | 0.963 | 1.019 | 0.947 | 0.850 | 0.839 | 0.910 | 0.927 |
| −1.40 | 1.504 | 1.344 | 1.080 | 1.103 | 1.107 | 1.127 | 1.124 | 1.169 | 1.261 |
| −1.20 | 1.173 | 1.433 | 0.793 | 0.829 | 1.004 | 1.391 | 1.490 | 1.674 | 1.378 |
| −1.00 | 1.791 | 1.771 | 0.824 | 0.769 | 1.030 | 1.373 | 1.527 | 1.847 | 1.664 |
| −0.80 | 1.231 | 1.148 | 1.053 | 0.863 | 1.138 | 0.879 | 1.572 | 2.105 | 1.464 |
| −0.60 | 0.274 | 0.517 | 1.381 | 0.741 | 1.458 | 0.343 | 0.429 | 0.475 | 0.325 |
| −0.40 | 0.084 | 0.313 | 1.452 | 0.942 | 1.484 | 0.144 | 0.085 | 0.028 | 0.009 |
| −0.20 | 0.072 | 0.336 | 1.833 | 1.310 | 1.795 | 0.137 | 0.063 | 0.012 | 0.002 |
| 0.00 | 0.035 | 0.178 | 1.086 | 0.794 | 1.036 | 0.063 | 0.030 | 0.005 | 0.001 |
| 0.20 | 0.001 | 0.009 | 0.059 | 0.044 | 0.055 | 0.003 | 0.001 | 0.000 | 0.000 |
| 0.40 | 0.000 | 0.000 | 0.000 | 0.000 | 0.000 | 0.000 | 0.000 | 0.000 | 0.000 |
| 0.60 | 0.000 | 0.000 | 0.000 | 0.000 | 0.000 | 0.000 | 0.000 | 0.000 | 0.000 |
| 0.80 | 0.000 | 0.000 | 0.000 | 0.000 | 0.000 | 0.000 | 0.000 | 0.000 | 0.000 |
| 1.20 | 0.000 | 0.000 | 0.000 | 0.000 | 0.000 | 0.000 | 0.000 | 0.000 | 0.000 |
| 1.40 | 0.000 | 0.000 | 0.000 | 0.000 | 0.000 | 0.000 | 0.000 | 0.000 | 0.000 |
| 1.60 | 0.000 | 0.000 | 0.000 | 0.000 | 0.000 | 0.000 | 0.000 | 0.000 | 0.000 |
| 1.80 | 0.000 | 0.000 | 0.000 | 0.000 | 0.000 | 0.000 | 0.000 | 0.000 | 0.000 |
| 2.00 | 0.000 | 0.000 | 0.000 | 0.000 | 0.000 | 0.000 | 0.000 | 0.000 | 0.000 |
| 2.20 | 0.000 | 0.000 | 0.000 | 0.000 | 0.000 | 0.000 | 0.000 | 0.000 | 0.000 |
| 2.40 | 0.000 | 0.000 | 0.000 | 0.000 | 0.000 | 0.000 | 0.000 | 0.000 | 0.000 |
| 2.60 | 0.009 | 0.007 | 0.000 | 0.000 | 0.001 | 0.005 | 0.006 | 0.024 | 0.031 |
| 2.80 | 0.389 | 0.305 | 0.021 | 0.008 | 0.067 | 0.333 | 0.343 | 0.401 | 0.488 |
| 3.00 | 0.833 | 0.661 | 0.044 | 0.020 | 0.185 | 0.950 | 0.948 | 0.659 | 0.755 |
| 3.20 | 0.307 | 0.245 | 0.014 | 0.005 | 0.041 | 0.218 | 0.216 | 0.241 | 0.295 |
| 3.40 | 0.005 | 0.004 | 0.000 | 0.000 | 0.000 | 0.001 | 0.002 | 0.006 | 0.008 |
| 3.60 | 0.000 | 0.000 | 0.000 | 0.000 | 0.000 | 0.000 | 0.000 | 0.000 | 0.000 |
| 3.80 | 0.000 | 0.000 | 0.000 | 0.000 | 0.000 | 0.000 | 0.000 | 0.000 | 0.000 |
| 4.00 | 0.000 | 0.000 | 0.000 | 0.000 | 0.000 | 0.000 | 0.000 | 0.000 | 0.000 |
| 4.20 | 0.000 | 0.000 | 0.000 | 0.000 | 0.000 | 0.000 | 0.000 | 0.000 | 0.000 |
| 4.40 | 0.000 | 0.000 | 0.000 | 0.000 | 0.000 | 0.000 | 0.000 | 0.000 | 0.000 |
| 4.60 | 0.000 | 0.000 | 0.001 | 0.001 | 0.001 | 0.000 | 0.000 | 0.000 | 0.000 |
| 4.80 | 0.007 | 0.006 | 0.037 | 0.049 | 0.026 | 0.010 | 0.008 | 0.001 | 0.001 |
| 5.00 | 0.018 | 0.017 | 0.102 | 0.135 | 0.076 | 0.046 | 0.038 | 0.015 | 0.022 |

### The (1 −1 0) face

The slab has 84 atoms in 2 repeats of the crystal, and as cut is 12.5 Å thick. No thicker one was run in DFT.

This is VASP's electrostatic energy of an electron, averaged over planes, on the slab's own zero. Each pair is a height above the slab's middle in Å and the energy in eV.

```
−13.66 2.495; −13.16 2.495; −12.66 2.495; −12.16 2.495; −11.66 2.495; −11.16 2.495; −10.66 2.495; −10.16 2.494; −9.66 2.494; −9.16 2.493; −8.66 2.492; −8.16 2.486; −7.66 2.459; −7.16 2.338; −6.66 1.783; −6.16 0.788; −5.66 −0.248; −5.16 −1.005; −4.66 −2.072; −4.16 −2.150; −3.66 −2.734; −3.16 −4.660; −2.66 −5.012; −2.16 −3.760; −1.66 −2.787; −1.16 −3.181; −0.66 −4.199; −0.16 −5.319; 0.34 −4.253; 0.84 −2.497; 1.34 −2.096; 1.84 −2.211; 2.34 −3.774; 2.84 −5.038; 3.34 −4.410; 3.84 −3.196; 4.34 −3.300; 4.84 −3.070; 5.34 −2.815; 5.84 −1.989; 6.34 0.228; 6.84 1.852; 7.34 2.369; 7.84 2.472; 8.34 2.493; 8.84 2.497; 9.34 2.498; 9.84 2.498; 10.34 2.498; 10.84 2.498; 11.34 2.498; 11.84 2.498; 12.34 2.498; 12.84 2.498; 13.34 2.498; 13.84 2.498
```

The vacuum level, read 1.5 Å from the cell's edge, is 2.495 eV below the slab and 2.498 above it. It changes by 0.000 eV over the next 0.7 Å inward.

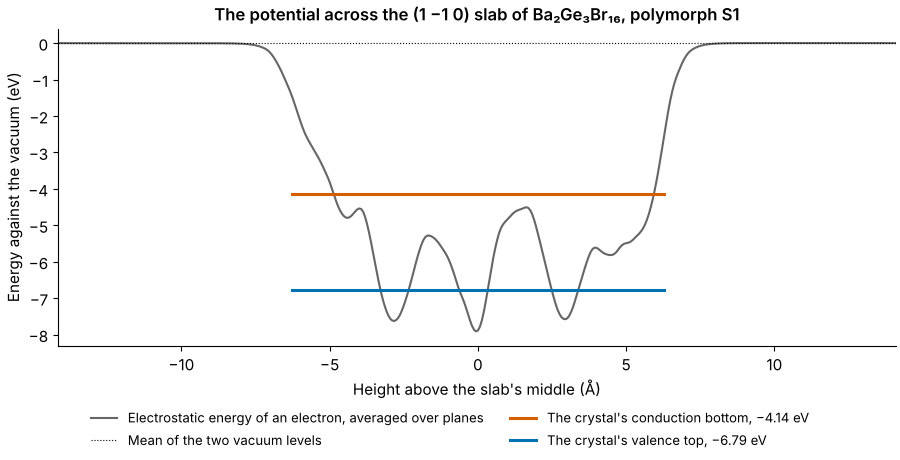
The potential across the (1 −1 0) slab in r²SCAN+rVV10, with the crystal's band edges placed on it.

VASP printed the potential at each atom's core, and the levels at the k-points of the slab's highest filled one and its lowest empty one:

```
 average (electrostatic) potential at core
       1 -44.0424       2 -44.0795       3 -43.9309       4 -44.1578       5 -44.0942
       6 -44.1093       7 -44.1361       8 -43.8957       9 -44.1065      10 -44.0254
      11 -44.0794      12 -44.0999      13 -71.7058      14 -73.6216      15 -73.6313
      16 -73.8060      17 -73.8070      18 -71.7231      19 -71.9524      20 -72.1348
      21 -73.6641      22 -73.5790      23 -73.4889      24 -73.6800      25 -73.6234
      26 -73.6264      27 -73.6578      28 -73.6243      29 -73.6004      30 -73.6147
      31 -73.6189      32 -73.6438      33 -72.4614      34 -72.3782      35 -72.2362
      36 -73.6807      37 -73.8084      38 -72.1588      39 -73.6769      40 -73.5309
      41 -73.6408      42 -73.6303      43 -73.6254      44 -73.6214      45 -73.5276
      46 -73.6637      47 -72.1763      48 -73.8163      49 -73.6767      50 -72.2213
      51 -72.3737      52 -72.4665      53 -73.6284      54 -73.6606      55 -73.6109
      56 -73.6203      57 -73.6816      58 -73.6091      59 -73.6401      60 -73.5559
      61 -73.4868      62 -73.5899      63 -73.6092      64 -73.6714      65 -72.1360
      66 -71.9793      67 -71.7217      68 -73.8056      69 -73.7914      70 -73.6162
      71 -73.6513      72 -73.5965      73 -73.5961      74 -73.5897      75 -73.5893
      76 -71.7357      77 -95.5045      78 -95.5626      79 -95.2181      80 -95.1535
      81 -95.1436      82 -95.2335      83 -95.5748      84 -95.5294

 k-point     1 :       0.0000    0.0000    0.0000
  band No.  band energies     occupation 
    346      -4.1484      2.00000
    347      -3.9431      2.00000
    348      -3.9319      2.00000
    349      -1.5139      0.00000
    350      -1.4623      0.00000
    351      -1.4295      0.00000
```

The potential at each atom's core, in eV, is compared with that at the same site of the crystal. The atoms marked as inner give the shift between the two zeros, and the others show how far the face's influence reaches.

| Atom | Height (Å) | In the slab | In the crystal | Shift | Inner |
| --- | --- | --- | --- | --- | --- |
| Br 13 | −6.17 | −71.706 | −68.607 | −3.099 |  |
| Br 14 | −5.80 | −73.622 | −70.069 | −3.553 |  |
| Br 15 | −5.44 | −73.631 | −70.087 | −3.544 |  |
| Br 16 | −5.38 | −73.806 | −70.216 | −3.590 |  |
| Ba 77 | −4.83 | −95.504 | −91.652 | −3.853 |  |
| Br 17 | −4.75 | −73.807 | −70.216 | −3.591 |  |
| Br 19 | −4.36 | −71.952 | −68.795 | −3.157 |  |
| Ba 78 | −4.29 | −95.563 | −91.656 | −3.907 |  |
| Br 18 | −4.12 | −71.723 | −68.606 | −3.117 |  |
| Ge 1 | −4.09 | −44.042 | −40.487 | −3.556 |  |
| Br 20 | −4.08 | −72.135 | −68.798 | −3.337 |  |
| Ge 2 | −4.01 | −44.080 | −40.484 | −3.596 |  |
| Br 22 | −3.13 | −73.579 | −70.100 | −3.479 |  |
| Br 21 | −3.11 | −73.664 | −70.073 | −3.591 |  |
| Br 24 | −3.05 | −73.680 | −70.059 | −3.621 |  |
| Br 25 | −3.00 | −73.623 | −70.071 | −3.552 |  |
| Br 23 | −2.97 | −73.489 | −70.080 | −3.409 |  |
| Br 27 | −2.93 | −73.658 | −70.082 | −3.576 |  |
| Br 26 | −2.92 | −73.626 | −70.076 | −3.550 |  |
| Br 28 | −2.82 | −73.624 | −70.083 | −3.541 |  |
| Br 29 | −2.72 | −73.600 | −70.079 | −3.521 |  |
| Br 30 | −2.69 | −73.615 | −70.072 | −3.543 |  |
| Br 31 | −2.66 | −73.619 | −70.074 | −3.545 |  |
| Br 32 | −2.62 | −73.644 | −70.079 | −3.565 |  |
| Ge 3 | −1.78 | −43.931 | −40.514 | −3.417 | yes |
| Ge 4 | −1.76 | −44.158 | −40.498 | −3.660 | yes |
| Br 33 | −1.73 | −72.461 | −68.798 | −3.663 | yes |
| Br 34 | −1.66 | −72.378 | −68.798 | −3.581 | yes |
| Br 35 | −1.65 | −72.236 | −68.610 | −3.626 | yes |
| Ba 79 | −1.55 | −95.218 | −91.654 | −3.564 | yes |
| Ge 5 | −1.47 | −44.094 | −40.543 | −3.551 | yes |
| Ge 6 | −1.47 | −44.109 | −40.547 | −3.562 | yes |
| Ba 80 | −0.92 | −95.153 | −91.657 | −3.497 | yes |
| Br 36 | −0.54 | −73.681 | −70.219 | −3.461 | yes |
| Br 37 | −0.49 | −73.808 | −70.213 | −3.595 | yes |
| Br 38 | −0.42 | −72.159 | −68.607 | −3.552 | yes |
| Br 39 | −0.34 | −73.677 | −70.080 | −3.597 | yes |
| Br 40 | −0.30 | −73.531 | −70.062 | −3.469 | yes |
| Br 41 | −0.19 | −73.641 | −70.084 | −3.557 | yes |
| Br 42 | −0.16 | −73.630 | −70.076 | −3.554 | yes |
| Br 43 | −0.12 | −73.625 | −70.080 | −3.545 | yes |
| Br 44 | −0.10 | −73.621 | −70.076 | −3.546 | yes |
| Br 45 | 0.33 | −73.528 | −70.069 | −3.459 | yes |
| Br 46 | 0.37 | −73.664 | −70.087 | −3.576 | yes |
| Br 47 | 0.42 | −72.176 | −68.615 | −3.561 | yes |
| Br 48 | 0.43 | −73.816 | −70.216 | −3.600 | yes |
| Br 49 | 0.48 | −73.677 | −70.216 | −3.460 | yes |
| Ba 81 | 0.92 | −95.144 | −91.652 | −3.492 | yes |
| Ba 82 | 1.55 | −95.234 | −91.656 | −3.577 | yes |
| Br 50 | 1.65 | −72.221 | −68.606 | −3.615 | yes |
| Br 51 | 1.66 | −72.374 | −68.795 | −3.578 | yes |
| Br 52 | 1.72 | −72.466 | −68.798 | −3.669 | yes |
| Ge 7 | 1.73 | −44.136 | −40.487 | −3.649 | yes |
| Ge 8 | 1.75 | −43.896 | −40.484 | −3.412 | yes |
| Br 53 | 2.56 | −73.628 | −70.073 | −3.556 |  |
| Br 55 | 2.60 | −73.611 | −70.080 | −3.531 |  |
| Br 54 | 2.62 | −73.661 | −70.100 | −3.560 |  |
| Br 56 | 2.70 | −73.620 | −70.059 | −3.561 |  |
| Br 58 | 2.84 | −73.609 | −70.076 | −3.533 |  |
| Br 57 | 2.93 | −73.682 | −70.071 | −3.610 |  |
| Br 61 | 2.98 | −73.487 | −70.079 | −3.408 |  |
| Br 59 | 2.99 | −73.640 | −70.082 | −3.558 |  |
| Br 60 | 3.03 | −73.556 | −70.083 | −3.473 |  |
| Br 64 | 3.13 | −73.671 | −70.079 | −3.592 |  |
| Br 62 | 3.14 | −73.590 | −70.072 | −3.518 |  |
| Br 63 | 3.17 | −73.609 | −70.074 | −3.535 |  |
| Ge 9 | 3.85 | −44.106 | −40.514 | −3.593 |  |
| Ge 10 | 3.93 | −44.025 | −40.498 | −3.527 |  |
| Br 65 | 4.07 | −72.136 | −68.798 | −3.338 |  |
| Br 67 | 4.13 | −71.722 | −68.610 | −3.112 |  |
| Ba 83 | 4.29 | −95.575 | −91.654 | −3.921 |  |
| Ge 11 | 4.30 | −44.079 | −40.543 | −3.536 |  |
| Br 66 | 4.37 | −71.979 | −68.798 | −3.182 |  |
| Ge 12 | 4.40 | −44.100 | −40.547 | −3.553 |  |
| Br 68 | 4.54 | −73.806 | −70.219 | −3.586 |  |
| Ba 84 | 4.82 | −95.529 | −91.657 | −3.873 |  |
| Br 69 | 5.22 | −73.791 | −70.213 | −3.578 |  |
| Br 70 | 5.33 | −73.616 | −70.080 | −3.536 |  |
| Br 72 | 5.55 | −73.597 | −70.084 | −3.513 |  |
| Br 71 | 5.67 | −73.651 | −70.062 | −3.590 |  |
| Br 75 | 5.71 | −73.589 | −70.076 | −3.514 |  |
| Br 74 | 5.73 | −73.590 | −70.080 | −3.509 |  |
| Br 73 | 5.73 | −73.596 | −70.076 | −3.520 |  |
| Br 76 | 6.20 | −71.736 | −68.615 | −3.120 |  |

The 30 inner atoms' mean shift is −3.555 eV, with a scatter of 0.069 about a slope that, if it went on, would drop 0.00 eV from the middle to a side.

So the crystal's valence top lies at −0.737 + (−3.555) = −4.292 eV on the slab's zero. The ionisation energy is 2.497 − (−4.292) = 6.788 eV, as the mean of 6.79 below and 6.79 above. The electron affinity is that less the gap, 6.788 − 2.652 = 4.136 eV.

At each point of the relaxation the driver returned the mean vacuum level and the held cores' mean potential, in eV.

| Point | Vacuum | Cores | Difference |
| --- | --- | --- | --- |
| 1 | 2.501 | −70.254 | 72.755 |
| 2 | 2.497 | −70.248 | 72.745 |

For both energies the error in eV is 0.069 for the inner cores' scatter, 0.004 for the field inside, 0.010 for the last step of the relaxation and 0.001 for the mesh, which combine as √(0.069² + 0.004² + 0.010² + 0.001²) = 0.070, with the mesh's taken from (001). The slab's highest filled level lies 0.36 eV above the crystal's valence top. Within the atoms' spheres it is 96% Br p, with 89% on the 36% of the atoms that lie within 2.5 Å of the outermost. The slab's lowest empty level lies 0.13 eV above the crystal's conduction bottom. Within the atoms' spheres it is 57% Br p, 34% Ge s and 6% Br s, with 28% on the 36% of the atoms that lie within 2.5 Å of the outermost.

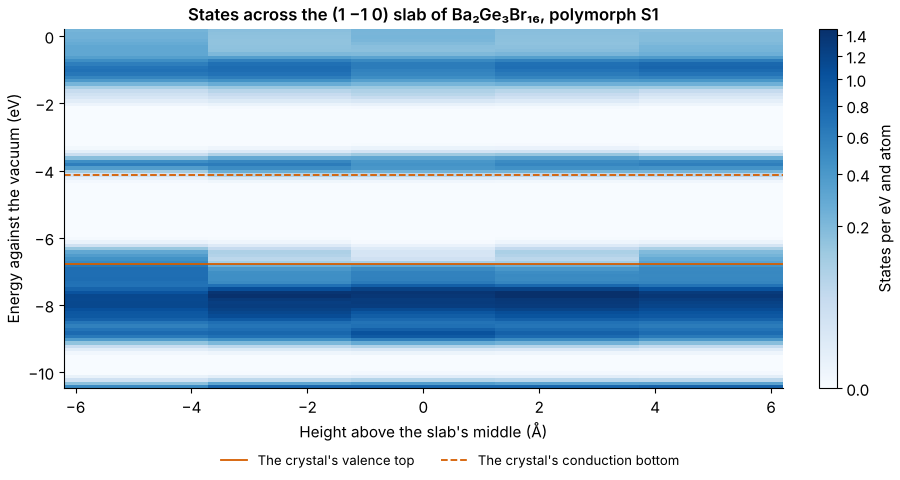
The density of states in slices across the (1 −1 0) slab in r²SCAN+rVV10, counting only what lies within the atoms' spheres, with each atom shared between its two nearest slices. It comes from a 2×1×1 mesh with each level broadened by a Gaussian of 0.1 eV, so edges are blurred and a wide band can show false dips. The colour scale is stretched at its low end, so that faint states show.

These are the states per eV and atom near the edges, by slices of height in Å. Energies are in eV from the crystal's valence top.

| Energy | −6.2 to −3.7 | −3.7 to −1.2 | −1.2 to 1.2 | 1.2 to 3.7 | 3.7 to 6.2 |
| --- | --- | --- | --- | --- | --- |
| −2.44 | 0.038 | 0.060 | 0.086 | 0.073 | 0.050 |
| −2.24 | 0.377 | 0.453 | 0.593 | 0.502 | 0.392 |
| −2.04 | 0.770 | 0.807 | 1.031 | 0.863 | 0.751 |
| −1.84 | 0.580 | 0.670 | 0.714 | 0.674 | 0.618 |
| −1.64 | 0.865 | 0.936 | 0.788 | 0.873 | 0.848 |
| −1.44 | 0.970 | 1.161 | 0.979 | 1.072 | 1.010 |
| −1.24 | 1.147 | 1.272 | 1.278 | 1.309 | 1.188 |
| −1.04 | 1.140 | 1.320 | 1.284 | 1.347 | 1.279 |
| −0.84 | 1.020 | 1.378 | 1.389 | 1.462 | 1.301 |
| −0.64 | 0.702 | 0.707 | 0.882 | 0.797 | 0.693 |
| −0.44 | 0.742 | 0.468 | 0.576 | 0.499 | 0.518 |
| −0.24 | 0.732 | 0.459 | 0.565 | 0.486 | 0.523 |
| −0.04 | 0.643 | 0.251 | 0.302 | 0.255 | 0.426 |
| 0.16 | 0.447 | 0.061 | 0.026 | 0.063 | 0.282 |
| 0.36 | 0.296 | 0.092 | 0.018 | 0.095 | 0.197 |
| 0.56 | 0.026 | 0.009 | 0.002 | 0.009 | 0.018 |
| 0.76 | 0.000 | 0.000 | 0.000 | 0.000 | 0.000 |
| 0.96 | 0.000 | 0.000 | 0.000 | 0.000 | 0.000 |
| 1.16 | 0.000 | 0.000 | 0.000 | 0.000 | 0.000 |
| 1.36 | 0.000 | 0.000 | 0.000 | 0.000 | 0.000 |
| 1.56 | 0.000 | 0.000 | 0.000 | 0.000 | 0.000 |
| 1.76 | 0.000 | 0.000 | 0.000 | 0.000 | 0.000 |
| 1.96 | 0.000 | 0.000 | 0.000 | 0.000 | 0.000 |
| 2.16 | 0.000 | 0.000 | 0.000 | 0.000 | 0.000 |
| 2.36 | 0.000 | 0.000 | 0.000 | 0.000 | 0.000 |
| 2.56 | 0.002 | 0.010 | 0.008 | 0.006 | 0.008 |
| 2.76 | 0.115 | 0.259 | 0.235 | 0.226 | 0.224 |
| 2.96 | 0.603 | 0.620 | 0.443 | 0.541 | 0.594 |
| 3.16 | 0.177 | 0.288 | 0.305 | 0.346 | 0.272 |
| 3.36 | 0.004 | 0.012 | 0.021 | 0.026 | 0.010 |
| 3.56 | 0.000 | 0.000 | 0.000 | 0.000 | 0.000 |
| 3.76 | 0.000 | 0.000 | 0.000 | 0.000 | 0.000 |
| 3.96 | 0.000 | 0.000 | 0.000 | 0.000 | 0.000 |
| 4.16 | 0.000 | 0.000 | 0.000 | 0.000 | 0.000 |
| 4.36 | 0.000 | 0.000 | 0.000 | 0.000 | 0.000 |
| 4.56 | 0.000 | 0.000 | 0.000 | 0.000 | 0.000 |
| 4.76 | 0.001 | 0.002 | 0.002 | 0.001 | 0.001 |
| 4.96 | 0.016 | 0.027 | 0.042 | 0.027 | 0.011 |

### The (1 1 −1) face

The slab has 84 atoms in 2 repeats of the crystal, and as cut is 13.2 Å thick. No thicker one was run in DFT.

This is VASP's electrostatic energy of an electron, averaged over planes, on the slab's own zero. Each pair is a height above the slab's middle in Å and the energy in eV.

```
−14.01 2.439; −13.51 2.439; −13.01 2.439; −12.51 2.439; −12.01 2.439; −11.51 2.439; −11.01 2.439; −10.51 2.439; −10.01 2.439; −9.51 2.439; −9.01 2.437; −8.51 2.428; −8.01 2.379; −7.51 2.135; −7.01 0.984; −6.51 0.049; −6.01 0.094; −5.51 0.469; −5.01 0.122; −4.51 −2.304; −4.01 −5.649; −3.51 −6.687; −3.01 −3.875; −2.51 −1.384; −2.01 −1.320; −1.51 −3.670; −1.01 −6.532; −0.51 −5.789; −0.01 −3.073; 0.49 −0.936; 0.99 −1.274; 1.49 −4.028; 1.99 −6.528; 2.49 −6.043; 2.99 −2.679; 3.49 −0.978; 3.99 −1.682; 4.49 −4.058; 4.99 −4.371; 5.49 −2.301; 5.99 0.093; 6.49 1.313; 6.99 1.805; 7.49 2.271; 7.99 2.395; 8.49 2.423; 8.99 2.429; 9.49 2.431; 9.99 2.432; 10.49 2.432; 10.99 2.432; 11.49 2.432; 11.99 2.432; 12.49 2.432; 12.99 2.432; 13.49 2.432; 13.99 2.432
```

The vacuum level, read 1.5 Å from the cell's edge, is 2.439 eV below the slab and 2.432 above it. It changes by 0.000 eV over the next 0.7 Å inward.

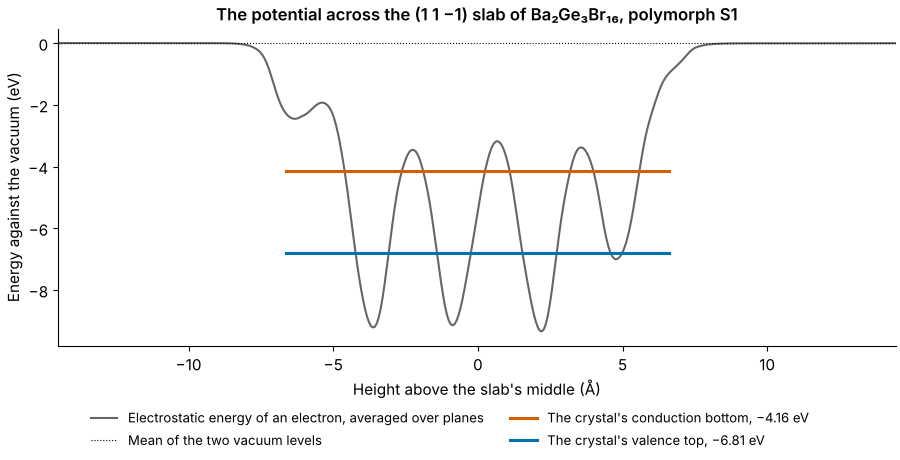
The potential across the (1 1 −1) slab in r²SCAN+rVV10, with the crystal's band edges placed on it.

VASP printed the potential at each atom's core, and the levels at the k-points of the slab's highest filled one and its lowest empty one:

```
 average (electrostatic) potential at core
       1 -44.1686       2 -44.1716       3 -44.0960       4 -44.1792       5 -43.9862
       6 -44.2531       7 -44.1743       8 -44.2049       9 -44.2224      10 -43.9711
      11 -44.1770      12 -44.1573      13 -73.6755      14 -73.6671      15 -73.6755
      16 -73.6635      17 -71.7620      18 -73.8947      19 -73.8799      20 -73.6791
      21 -73.6852      22 -73.7348      23 -73.7189      24 -71.7563      25 -73.6844
      26 -73.6802      27 -72.1808      28 -71.9936      29 -73.6198      30 -73.7635
      31 -73.7698      32 -73.5691      33 -73.7102      34 -73.7091      35 -73.6858
      36 -73.7505      37 -72.4730      38 -72.5364      39 -73.6861      40 -73.7173
      41 -72.3131      42 -73.7572      43 -73.5750      44 -73.7391      45 -73.6971
      46 -73.7593      47 -73.9111      48 -72.2299      49 -72.2335      50 -73.9047
      51 -73.7340      52 -73.7195      53 -73.7161      54 -73.5747      55 -73.7413
      56 -72.3294      57 -73.7039      58 -73.7349      59 -72.5452      60 -72.4661
      61 -73.7097      62 -73.7106      63 -73.7405      64 -73.6982      65 -73.5729
      66 -73.7560      67 -73.7189      68 -73.5966      69 -72.0410      70 -72.2113
      71 -71.7953      72 -73.7405      73 -73.7096      74 -73.9017      75 -73.9054
      76 -71.7861      77 -95.5951      78 -95.6050      79 -95.3027      80 -95.2264
      81 -95.2235      82 -95.2972      83 -95.6312      84 -95.6059

 k-point     1 :       0.0000    0.0000    0.0000
  band No.  band energies     occupation 
    346      -4.1941      2.00000
    347      -4.0079      2.00000
    348      -3.9589      2.00000
    349      -1.6399      0.00000
    350      -1.5381      0.00000
    351      -1.5027      0.00000
```

The potential at each atom's core, in eV, is compared with that at the same site of the crystal. The atoms marked as inner give the shift between the two zeros, and the others show how far the face's influence reaches.

| Atom | Height (Å) | In the slab | In the crystal | Shift | Inner |
| --- | --- | --- | --- | --- | --- |
| Br 14 | −6.61 | −73.667 | −70.072 | −3.596 |  |
| Br 13 | −6.55 | −73.675 | −70.074 | −3.602 |  |
| Br 15 | −6.36 | −73.675 | −70.084 | −3.591 |  |
| Br 16 | −6.31 | −73.663 | −70.076 | −3.587 |  |
| Br 17 | −5.25 | −71.762 | −68.610 | −3.152 |  |
| Ge 2 | −5.16 | −44.172 | −40.543 | −3.628 |  |
| Ge 1 | −5.10 | −44.169 | −40.547 | −3.622 |  |
| Br 22 | −4.14 | −73.735 | −70.071 | −3.664 |  |
| Br 18 | −4.09 | −73.895 | −70.216 | −3.678 |  |
| Ba 77 | −4.06 | −95.595 | −91.656 | −3.939 |  |
| Br 20 | −3.99 | −73.679 | −70.076 | −3.604 |  |
| Br 21 | −3.95 | −73.685 | −70.080 | −3.605 |  |
| Br 23 | −3.86 | −73.719 | −70.083 | −3.636 |  |
| Br 19 | −3.76 | −73.880 | −70.216 | −3.663 |  |
| Br 24 | −3.76 | −71.756 | −68.615 | −3.141 |  |
| Br 26 | −3.71 | −73.680 | −70.076 | −3.604 |  |
| Br 25 | −3.66 | −73.684 | −70.082 | −3.602 |  |
| Br 27 | −3.56 | −72.181 | −68.798 | −3.383 |  |
| Br 28 | −3.56 | −71.994 | −68.798 | −3.195 |  |
| Ba 78 | −3.48 | −95.605 | −91.652 | −3.953 |  |
| Br 29 | −3.26 | −73.620 | −70.080 | −3.540 |  |
| Br 30 | −3.19 | −73.763 | −70.062 | −3.702 |  |
| Br 31 | −3.05 | −73.770 | −70.080 | −3.690 |  |
| Br 32 | −2.93 | −73.569 | −70.073 | −3.496 |  |
| Ge 3 | −2.66 | −44.096 | −40.484 | −3.612 |  |
| Ge 4 | −2.65 | −44.179 | −40.487 | −3.693 |  |
| Ge 5 | −1.85 | −43.986 | −40.498 | −3.488 | yes |
| Ge 6 | −1.82 | −44.253 | −40.514 | −3.739 | yes |
| Br 33 | −1.56 | −73.710 | −70.079 | −3.631 | yes |
| Br 34 | −1.43 | −73.709 | −70.079 | −3.630 | yes |
| Br 35 | −1.31 | −73.686 | −70.069 | −3.617 | yes |
| Br 36 | −1.20 | −73.751 | −70.087 | −3.663 | yes |
| Br 37 | −1.15 | −72.473 | −68.798 | −3.675 | yes |
| Ba 79 | −1.03 | −95.303 | −91.657 | −3.646 | yes |
| Br 38 | −0.93 | −72.536 | −68.795 | −3.741 | yes |
| Br 39 | −0.79 | −73.686 | −70.074 | −3.612 | yes |
| Br 40 | −0.79 | −73.717 | −70.072 | −3.646 | yes |
| Br 41 | −0.72 | −72.313 | −68.607 | −3.706 | yes |
| Br 42 | −0.67 | −73.757 | −70.100 | −3.657 | yes |
| Br 43 | −0.64 | −73.575 | −70.059 | −3.516 | yes |
| Br 44 | −0.51 | −73.739 | −70.084 | −3.655 | yes |
| Br 45 | −0.51 | −73.697 | −70.076 | −3.621 | yes |
| Ba 80 | −0.40 | −95.226 | −91.654 | −3.573 | yes |
| Br 46 | −0.37 | −73.759 | −70.213 | −3.546 | yes |
| Br 47 | −0.32 | −73.911 | −70.219 | −3.692 | yes |
| Br 48 | 0.50 | −72.230 | −68.610 | −3.620 | yes |
| Ge 7 | 0.67 | −44.174 | −40.547 | −3.628 | yes |
| Ge 8 | 0.67 | −44.205 | −40.543 | −3.662 | yes |
| Br 49 | 0.79 | −72.234 | −68.606 | −3.627 | yes |
| Br 50 | 1.69 | −73.905 | −70.216 | −3.688 | yes |
| Ba 81 | 1.70 | −95.224 | −91.656 | −3.567 | yes |
| Br 51 | 1.74 | −73.734 | −70.216 | −3.517 | yes |
| Br 52 | 1.89 | −73.719 | −70.076 | −3.644 | yes |
| Br 53 | 1.91 | −73.716 | −70.080 | −3.636 | yes |
| Br 54 | 1.94 | −73.575 | −70.071 | −3.503 | yes |
| Br 55 | 1.97 | −73.741 | −70.083 | −3.658 | yes |
| Br 56 | 2.02 | −72.329 | −68.615 | −3.714 | yes |
| Br 57 | 2.05 | −73.704 | −70.082 | −3.622 | yes |
| Br 58 | 2.07 | −73.735 | −70.076 | −3.658 | yes |
| Br 59 | 2.23 | −72.545 | −68.798 | −3.747 | yes |
| Ba 82 | 2.33 | −95.297 | −91.652 | −3.645 | yes |
| Br 60 | 2.45 | −72.466 | −68.798 | −3.668 | yes |
| Br 61 | 2.55 | −73.710 | −70.080 | −3.630 | yes |
| Br 62 | 2.61 | −73.711 | −70.062 | −3.649 |  |
| Br 63 | 2.68 | −73.740 | −70.080 | −3.661 |  |
| Br 64 | 2.84 | −73.698 | −70.073 | −3.626 |  |
| Ge 9 | 3.15 | −44.222 | −40.484 | −3.738 |  |
| Ge 10 | 3.17 | −43.971 | −40.487 | −3.484 |  |
| Ge 12 | 3.92 | −44.157 | −40.514 | −3.643 |  |
| Ge 11 | 3.96 | −44.177 | −40.498 | −3.679 |  |
| Br 65 | 4.21 | −73.573 | −70.079 | −3.494 |  |
| Br 66 | 4.35 | −73.756 | −70.079 | −3.677 |  |
| Br 67 | 4.55 | −73.719 | −70.069 | −3.650 |  |
| Br 68 | 4.63 | −73.597 | −70.087 | −3.509 |  |
| Ba 83 | 4.78 | −95.631 | −91.657 | −3.975 |  |
| Br 70 | 4.86 | −72.211 | −68.795 | −3.416 |  |
| Br 69 | 4.87 | −72.041 | −68.798 | −3.243 |  |
| Br 74 | 4.88 | −73.902 | −70.213 | −3.689 |  |
| Br 71 | 5.05 | −71.795 | −68.607 | −3.188 |  |
| Br 72 | 5.07 | −73.740 | −70.100 | −3.640 |  |
| Ba 84 | 5.37 | −95.606 | −91.654 | −3.952 |  |
| Br 75 | 5.43 | −73.905 | −70.219 | −3.686 |  |
| Br 73 | 5.61 | −73.710 | −70.059 | −3.650 |  |
| Br 76 | 6.57 | −71.786 | −68.606 | −3.180 |  |

The 37 inner atoms' mean shift is −3.635 eV, with a scatter of 0.062 about a slope that, if it went on, would drop 0.01 eV from the middle to a side.

So the crystal's valence top lies at −0.737 + (−3.635) = −4.372 eV on the slab's zero. The ionisation energy is 2.436 − (−4.372) = 6.808 eV, as the mean of 6.81 below and 6.80 above. The electron affinity is that less the gap, 6.808 − 2.652 = 4.155 eV.

At each point of the relaxation the driver returned the mean vacuum level and the held cores' mean potential, in eV.

| Point | Vacuum | Cores | Difference |
| --- | --- | --- | --- |
| 1 | 2.438 | −72.572 | 75.010 |
| 2 | 2.435 | −72.568 | 75.003 |

For both energies the error in eV is 0.062 for the inner cores' scatter, 0.008 for the field inside, 0.007 for the last step of the relaxation and 0.001 for the mesh, which combine as √(0.062² + 0.008² + 0.007² + 0.001²) = 0.063, with the mesh's taken from (001). The slab's highest filled level lies 0.41 eV above the crystal's valence top. Within the atoms' spheres it is 96% Br p, with 1% on the 26% of the atoms that lie within 2.5 Å of the outermost. The slab's lowest empty level lies 0.08 eV above the crystal's conduction bottom. Within the atoms' spheres it is 56% Br p, 34% Ge s and 6% Br s, with 14% on the 26% of the atoms that lie within 2.5 Å of the outermost.

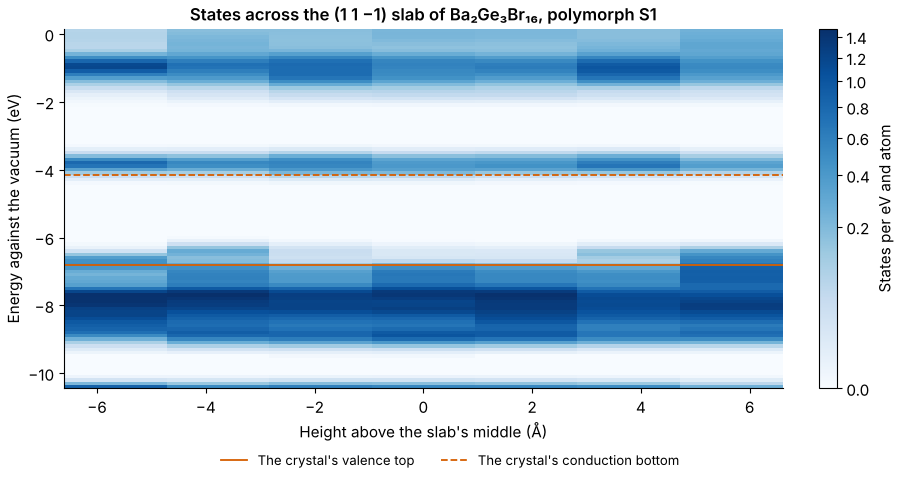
The density of states in slices across the (1 1 −1) slab in r²SCAN+rVV10, counting only what lies within the atoms' spheres, with each atom shared between its two nearest slices. It comes from a 2×1×1 mesh with each level broadened by a Gaussian of 0.1 eV, so edges are blurred and a wide band can show false dips. The colour scale is stretched at its low end, so that faint states show.

These are the states per eV and atom near the edges, by slices of height in Å. Energies are in eV from the crystal's valence top.

| Energy | −6.6 to −4.7 | −4.7 to −2.8 | −2.8 to −0.9 | −0.9 to 0.9 | 0.9 to 2.8 | 2.8 to 4.7 | 4.7 to 6.6 |
| --- | --- | --- | --- | --- | --- | --- | --- |
| −2.39 | 0.032 | 0.094 | 0.120 | 0.147 | 0.118 | 0.077 | 0.067 |
| −2.19 | 0.248 | 0.542 | 0.618 | 0.770 | 0.686 | 0.500 | 0.498 |
| −1.99 | 0.722 | 0.903 | 0.820 | 0.952 | 0.938 | 0.670 | 0.785 |
| −1.79 | 0.893 | 0.753 | 0.649 | 0.679 | 0.845 | 0.594 | 0.639 |
| −1.59 | 1.104 | 0.863 | 0.806 | 0.823 | 1.106 | 0.854 | 0.918 |
| −1.39 | 1.216 | 1.063 | 1.089 | 1.147 | 1.243 | 1.034 | 1.130 |
| −1.19 | 1.406 | 1.288 | 1.229 | 1.218 | 1.319 | 1.135 | 1.294 |
| −0.99 | 1.445 | 1.397 | 1.268 | 1.287 | 1.415 | 1.151 | 1.176 |
| −0.79 | 1.193 | 1.348 | 1.136 | 1.327 | 1.313 | 0.935 | 0.925 |
| −0.59 | 0.353 | 0.617 | 0.512 | 0.787 | 0.667 | 0.518 | 0.790 |
| −0.39 | 0.282 | 0.584 | 0.391 | 0.649 | 0.525 | 0.490 | 0.899 |
| −0.19 | 0.270 | 0.545 | 0.349 | 0.638 | 0.497 | 0.421 | 0.895 |
| 0.01 | 0.484 | 0.302 | 0.121 | 0.216 | 0.168 | 0.152 | 0.679 |
| 0.21 | 0.367 | 0.177 | 0.031 | 0.017 | 0.017 | 0.117 | 0.533 |
| 0.41 | 0.025 | 0.279 | 0.041 | 0.013 | 0.012 | 0.142 | 0.292 |
| 0.61 | 0.000 | 0.029 | 0.004 | 0.001 | 0.000 | 0.006 | 0.012 |
| 0.81 | 0.000 | 0.000 | 0.000 | 0.000 | 0.000 | 0.000 | 0.000 |
| 1.21 | 0.000 | 0.000 | 0.000 | 0.000 | 0.000 | 0.000 | 0.000 |
| 1.41 | 0.000 | 0.000 | 0.000 | 0.000 | 0.000 | 0.000 | 0.000 |
| 1.61 | 0.000 | 0.000 | 0.000 | 0.000 | 0.000 | 0.000 | 0.000 |
| 1.81 | 0.000 | 0.000 | 0.000 | 0.000 | 0.000 | 0.000 | 0.000 |
| 2.01 | 0.000 | 0.000 | 0.000 | 0.000 | 0.000 | 0.000 | 0.000 |
| 2.21 | 0.000 | 0.000 | 0.000 | 0.000 | 0.000 | 0.000 | 0.000 |
| 2.41 | 0.000 | 0.000 | 0.001 | 0.000 | 0.000 | 0.000 | 0.000 |
| 2.61 | 0.032 | 0.029 | 0.069 | 0.061 | 0.033 | 0.027 | 0.016 |
| 2.81 | 0.338 | 0.272 | 0.403 | 0.355 | 0.336 | 0.429 | 0.232 |
| 3.01 | 0.796 | 0.528 | 0.561 | 0.395 | 0.420 | 0.611 | 0.331 |
| 3.21 | 0.183 | 0.161 | 0.264 | 0.167 | 0.189 | 0.258 | 0.105 |
| 3.41 | 0.004 | 0.005 | 0.010 | 0.006 | 0.006 | 0.009 | 0.003 |
| 3.61 | 0.000 | 0.000 | 0.000 | 0.000 | 0.000 | 0.000 | 0.000 |
| 3.81 | 0.000 | 0.000 | 0.000 | 0.000 | 0.000 | 0.000 | 0.000 |
| 4.01 | 0.000 | 0.000 | 0.000 | 0.000 | 0.000 | 0.000 | 0.000 |
| 4.21 | 0.000 | 0.000 | 0.000 | 0.000 | 0.000 | 0.000 | 0.000 |
| 4.41 | 0.000 | 0.000 | 0.000 | 0.000 | 0.000 | 0.000 | 0.000 |
| 4.61 | 0.000 | 0.000 | 0.000 | 0.000 | 0.000 | 0.000 | 0.000 |
| 4.81 | 0.000 | 0.002 | 0.005 | 0.005 | 0.005 | 0.004 | 0.003 |
| 5.01 | 0.004 | 0.017 | 0.043 | 0.052 | 0.048 | 0.031 | 0.022 |

### The hybrid's correction

A semilocal functional usually puts a crystal's filled levels too high and its gap too narrow. The effect of the hybrid HSE06 is found on a thin slab of 42 atoms cut on (001) and relaxed in PET-MAD, and on the crystal. Each is run in both functionals at one geometry, cutoff (500 eV) and mesh, so that those errors cancel. The slab gives the move of the valence top against the vacuum, and the crystal the change of the gap.

The thin slab in r²SCAN+rVV10, with its cycles, its levels at the two edges and its planar average:

```
       N       E                     dE             d eps       ncg     rms          rms(c)
DAV:   1    -0.655304125369E+03   -0.65530E+03   -0.91065E+00   570   0.106E+01    0.287E+00
DAV:   2    -0.655165186718E+03    0.13894E+00   -0.17774E+00   690   0.451E+00    0.237E+00
DAV:   3    -0.654999747414E+03    0.16544E+00   -0.16009E-01   765   0.167E+00    0.183E+00
DAV:   4    -0.654865975649E+03    0.13377E+00   -0.28236E-01   660   0.147E+00    0.641E-01
DAV:   5    -0.654863451671E+03    0.25240E-02   -0.10290E-01   705   0.820E-01    0.379E-01
DAV:   6    -0.654859551914E+03    0.38998E-02   -0.89862E-03   705   0.388E-01    0.267E-01
DAV:   7    -0.654856407214E+03    0.31447E-02   -0.46698E-03   645   0.262E-01    0.846E-02
DAV:   8    -0.654856100526E+03    0.30669E-03   -0.31982E-03   690   0.133E-01    0.711E-02
DAV:   9    -0.654855850406E+03    0.25012E-03   -0.43425E-04   645   0.707E-02    0.491E-02
DAV:  10    -0.654855539465E+03    0.31094E-03   -0.48580E-04   510   0.103E-01    0.269E-02
DAV:  11    -0.654855616201E+03   -0.76736E-04   -0.78016E-04   585   0.658E-02    0.336E-02
DAV:  12    -0.654855747693E+03   -0.13149E-03   -0.29135E-04   555   0.414E-02    0.294E-02
DAV:  13    -0.654855919063E+03   -0.17137E-03   -0.56346E-05   465   0.311E-02    0.200E-02
DAV:  14    -0.654856098122E+03   -0.17906E-03   -0.11777E-04   450   0.335E-02    0.796E-03
DAV:  15    -0.654856168759E+03   -0.70637E-04   -0.67780E-05   510   0.226E-02    0.702E-03
DAV:  16    -0.654856219293E+03   -0.50534E-04   -0.58224E-06   330   0.148E-02    0.531E-03
DAV:  17    -0.654856374840E+03   -0.15555E-03   -0.19622E-05   375   0.197E-02    0.374E-03
DAV:  18    -0.654856452875E+03   -0.78035E-04   -0.20581E-05   450   0.163E-02    0.323E-03
DAV:  19    -0.654856509548E+03   -0.56673E-04   -0.10357E-05   315   0.124E-02    0.252E-03
DAV:  20    -0.654856577578E+03   -0.68030E-04   -0.10969E-05   360   0.143E-02    0.168E-03
DAV:  21    -0.654856608281E+03   -0.30703E-04   -0.91415E-06   375   0.118E-02    0.183E-03
DAV:  22    -0.654856628131E+03   -0.19849E-04   -0.39421E-06   315   0.125E-02    0.142E-03
DAV:  23    -0.654856633630E+03   -0.54987E-05   -0.19877E-06   330   0.821E-03
   1 F= -.65485663E+03 E0= -.65485663E+03  d E =-.568562E-28

 k-point     1 :       0.0000    0.0000    0.0000
  band No.  band energies     occupation 
    172      -3.1508      2.00000
    173      -3.0865      2.00000
    174      -3.0691      2.00000
    175      -0.1966      0.00000
    176      -0.1944      0.00000
    177      -0.1009      0.00000

−17.05 3.847; −16.55 3.847; −16.05 3.847; −15.55 3.847; −15.05 3.847; −14.55 3.847; −14.05 3.847; −13.55 3.847; −13.05 3.847; −12.55 3.844; −12.05 3.831; −11.55 3.763; −11.05 3.409; −10.55 1.570; −10.05 −3.818; −9.55 −5.154; −9.05 −2.664; −8.55 0.084; −8.05 −0.323; −7.55 −3.660; −7.05 −5.114; −6.55 −2.500; −6.05 2.426; −5.55 2.674; −5.05 −0.412; −4.55 −3.209; −4.05 −7.200; −3.55 −7.879; −3.05 −4.970; −2.55 −1.659; −2.05 −5.318; −1.55 −7.952; −1.05 −7.151; −0.55 −3.024; −0.05 −0.110; 0.45 2.699; 0.95 2.022; 1.45 −3.322; 1.95 −5.206; 2.45 −3.156; 2.95 −0.162; 3.45 −0.168; 3.95 −3.299; 4.45 −5.268; 4.95 −3.322; 5.45 1.991; 5.95 2.644; 6.45 −0.912; 6.95 −4.938; 7.45 −4.538; 7.95 −0.930; 8.45 0.242; 8.95 −1.747; 9.45 −5.080; 9.95 −4.688; 10.45 0.309; 10.95 3.115; 11.45 3.629; 11.95 3.726; 12.45 3.745; 12.95 3.748; 13.45 3.749; 13.95 3.749; 14.45 3.749; 14.95 3.750; 15.45 3.750; 15.95 3.750; 16.45 3.750; 16.95 3.750
```

The crystal in r²SCAN+rVV10:

```
       N       E                     dE             d eps       ncg     rms          rms(c)
DAV:   1    -0.657305304018E+03   -0.65731E+03   -0.71679E+00  1860   0.103E+01    0.173E+00
DAV:   2    -0.657278964352E+03    0.26340E-01   -0.54773E-01  2805   0.347E+00    0.106E+00
DAV:   3    -0.657262055899E+03    0.16908E-01   -0.98793E-02  2625   0.122E+00    0.445E-01
DAV:   4    -0.657263240634E+03   -0.11847E-02   -0.20061E-02  2955   0.414E-01    0.272E-01
DAV:   5    -0.657262888289E+03    0.35235E-03   -0.15332E-03  2805   0.151E-01    0.754E-02
DAV:   6    -0.657262821153E+03    0.67136E-04   -0.55961E-04  2880   0.825E-02    0.314E-02
DAV:   7    -0.657262792924E+03    0.28229E-04   -0.68965E-05  2085   0.303E-02    0.187E-02
DAV:   8    -0.657262766386E+03    0.26538E-04   -0.33034E-05  1635   0.251E-02    0.898E-03
DAV:   9    -0.657262769556E+03   -0.31706E-05   -0.16698E-05  1305   0.181E-02
   1 F= -.65726277E+03 E0= -.65726277E+03  d E =-.103352E-16

 k-point     1 :       0.0000    0.0000    0.0000
  band No.  band energies     occupation 
    172      -0.8249      2.00000
    173      -0.7555      2.00000
    174      -0.7370      2.00000
    175       1.9174      0.00000
    176       2.0487      0.00000
    177       2.0862      0.00000
```

The thin slab in HSE06, with its cycles, its levels at the two edges and its planar average:

```
       N       E                     dE             d eps       ncg     rms          rms(c)
DAV:   1    -0.167875828413E+03   -0.16788E+03   -0.88195E+00   750   0.138E+01    0.416E+00
DAV:   2    -0.167975597932E+03   -0.99770E-01   -0.86141E-01   690   0.300E+00    0.294E+00
DAV:   3    -0.167917441343E+03    0.58157E-01   -0.10940E-01   780   0.170E+00    0.184E+00
DAV:   4    -0.167901804617E+03    0.15637E-01   -0.84478E-02   630   0.112E+00    0.476E-01
DAV:   5    -0.167902907621E+03   -0.11030E-02   -0.15167E-02   720   0.414E-01    0.229E-01
DAV:   6    -0.167901983995E+03    0.92363E-03   -0.24728E-03   630   0.177E-01    0.122E-01
DAV:   7    -0.167902093610E+03   -0.10962E-03   -0.80057E-04   750   0.921E-02    0.580E-02
DAV:   8    -0.167902107321E+03   -0.13711E-04   -0.75509E-05   660   0.293E-02    0.333E-02
DAV:   9    -0.167902110187E+03   -0.28658E-05   -0.25579E-05   480   0.316E-02
   1 F= -.16790211E+03 E0= -.16790211E+03  d E =-.752451E-19

 k-point     1 :       0.0000    0.0000    0.0000
  band No.  band energies     occupation 
    172      -3.5794      2.00000
    173      -3.5095      2.00000
    174      -3.5024      2.00000
    175       0.1577      0.00000
    176       0.1652      0.00000
    177       0.2580      0.00000

−17.05 3.863; −16.55 3.863; −16.05 3.863; −15.55 3.863; −15.05 3.863; −14.55 3.863; −14.05 3.863; −13.55 3.862; −13.05 3.861; −12.55 3.857; −12.05 3.843; −11.55 3.771; −11.05 3.412; −10.55 1.568; −10.05 −3.830; −9.55 −5.174; −9.05 −2.683; −8.55 0.064; −8.05 −0.343; −7.55 −3.681; −7.05 −5.141; −6.55 −2.523; −6.05 2.407; −5.55 2.664; −5.05 −0.407; −4.55 −3.181; −4.05 −7.144; −3.55 −7.816; −3.05 −4.898; −2.55 −1.589; −2.05 −5.246; −1.55 −7.889; −1.05 −7.097; −0.55 −3.000; −0.05 −0.107; 0.45 2.686; 0.95 2.000; 1.45 −3.349; 1.95 −5.237; 2.45 −3.182; 2.95 −0.190; 3.45 −0.198; 3.95 −3.333; 4.45 −5.312; 4.95 −3.365; 5.45 1.948; 5.95 2.599; 6.45 −0.954; 6.95 −4.981; 7.45 −4.573; 7.95 −0.958; 8.45 0.217; 8.95 −1.769; 9.45 −5.103; 9.95 −4.705; 10.45 0.303; 10.95 3.115; 11.45 3.633; 11.95 3.734; 12.45 3.755; 12.95 3.759; 13.45 3.760; 13.95 3.760; 14.45 3.761; 14.95 3.761; 15.45 3.761; 15.95 3.761; 16.45 3.761; 16.95 3.761
```

The crystal in HSE06:

```
       N       E                     dE             d eps       ncg     rms          rms(c)
DAV:   1    -0.168456989472E+03   -0.16846E+03   -0.88557E+00  2910   0.148E+01    0.417E+00
DAV:   2    -0.168563524651E+03   -0.10654E+00   -0.91157E-01  2595   0.331E+00    0.295E+00
DAV:   3    -0.168507655881E+03    0.55869E-01   -0.10508E-01  2970   0.180E+00    0.194E+00
DAV:   4    -0.168488785400E+03    0.18870E-01   -0.86312E-02  2355   0.121E+00    0.476E-01
DAV:   5    -0.168491296819E+03   -0.25114E-02   -0.19759E-02  2835   0.491E-01    0.273E-01
DAV:   6    -0.168489920425E+03    0.13764E-02   -0.21913E-03  2355   0.174E-01    0.142E-01
DAV:   7    -0.168490012299E+03   -0.91874E-04   -0.13070E-03  2910   0.870E-02    0.716E-02
DAV:   8    -0.168490030231E+03   -0.17933E-04   -0.12237E-04  2175   0.326E-02    0.524E-02
DAV:   9    -0.168490027887E+03    0.23442E-05   -0.29268E-05  1980   0.397E-02
   1 F= -.16849003E+03 E0= -.16849003E+03  d E =-.630937E-22

 k-point     1 :       0.0000    0.0000    0.0000
  band No.  band energies     occupation 
    172      -1.2181      2.00000
    173      -1.1552      2.00000
    174      -1.1364      2.00000
    175       2.2715      0.00000
    176       2.4247      0.00000
    177       2.4588      0.00000
```

| eV | r²SCAN+rVV10 | HSE06 |
| --- | --- | --- |
| Slab (1×1×1): vacuum level | 3.798 | 3.812 |
| Slab: highest filled level | −3.069 | −3.502 |
| Slab: their difference | 6.867 | 7.314 |
| Crystal (2×2×1): highest filled level | −0.737 | −1.136 |
| Crystal: lowest empty level | 1.917 | 2.272 |
| Crystal: gap on that mesh | 2.654 | 3.408 |

HSE06 changes the ionisation energy by 7.314 − 6.867 = +0.447 eV, and the gap by +0.754 eV, to 3.41. The electron affinity therefore changes by −0.307 eV. These changes are applied to every face, which assumes that the thin slab's levels respond as the crystal's do. As a test, the thin slab's own gap goes from 2.872 to 3.660 eV, a change that differs from the crystal's by 0.034 eV. That is taken as the error of the shift, though it tests the gap and not the valence top alone.

### The alignment

| Face | Ionisation energy, r²SCAN+rVV10 (eV) | Electron affinity (eV) | Ionisation energy, shifted by HSE06 (eV) | Electron affinity (eV) |
| --- | --- | --- | --- | --- |
| (001) | 6.81 | 4.16 | 7.26 | 3.85 |
| (1 −1 0) | 6.79 | 4.14 | 7.24 | 3.83 |
| (1 1 −1) | 6.81 | 4.16 | 7.25 | 3.85 |

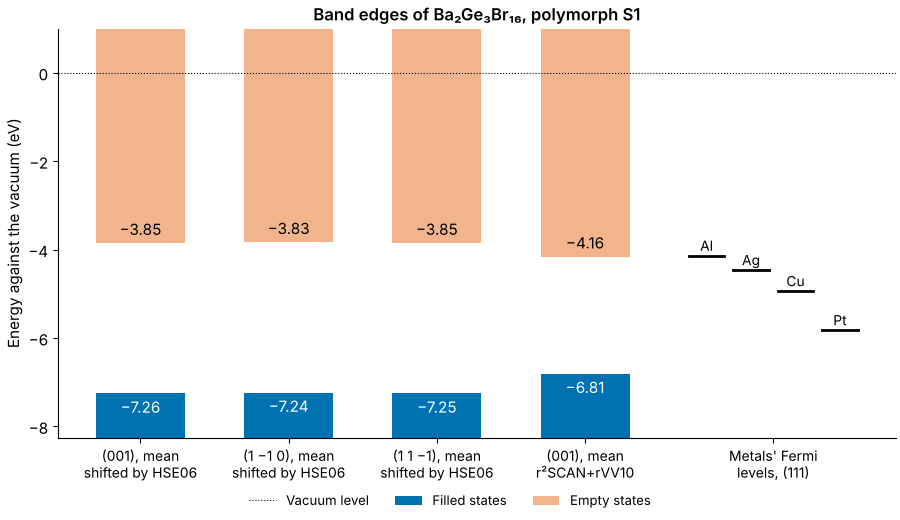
The band edges against the vacuum, face by face, beside the Fermi levels of metals as calculated in r²SCAN+rVV10. A mean is that of a slab's two unlike sides.

In r²SCAN+rVV10 the (001) slab has no state as much as 0.15 eV inside the crystal's gap, on its k-mesh.

By the Schottky–Mott rule a metal of work function Φ has a barrier of Φ less the affinity for electrons, and of the ionisation energy less Φ for holes. A negative barrier means that carriers spill in. Real interfaces have states of their own, which draw the barriers toward a common value. The metals' work functions come from (111) slabs, calculated in r²SCAN+rVV10 by the same method. For each, the Fermi level and the planar average were:

```
Al, 9 layers, 20×20×1 mesh

 E-fermi :   4.0038     XC(G=0):  -7.6679     alpha+bet : -9.9940

−14.64 8.146; −13.14 8.146; −11.64 8.032; −10.14 3.371; −8.64 −3.695; −7.14 −11.490; −5.64 3.044; −4.14 −6.661; −2.64 −9.401; −1.14 3.188; 0.36 −9.142; 1.86 −6.858; 3.36 3.047; 4.86 −11.383; 6.36 −4.547; 7.86 2.814; 9.36 −13.411; 10.86 7.278; 12.36 8.130; 13.86 8.147; 15.36 8.145
```

So Al has 8.146 − (4.004) = 4.14 eV.

```
Ag, 9 layers, 20×20×1 mesh

 E-fermi :   3.0705     XC(G=0):  -8.9833     alpha+bet : -6.3007

−15.12 7.538; −13.62 7.537; −12.12 7.489; −10.62 5.384; −9.12 −10.134; −7.62 −4.396; −6.12 2.654; −4.62 −13.264; −3.12 0.235; −1.62 −0.237; −0.12 −13.071; 1.38 2.918; 2.88 −5.026; 4.38 −9.917; 5.88 3.656; 7.38 −9.875; 8.88 −4.741; 10.38 3.585; 11.88 7.450; 13.38 7.536; 14.88 7.538
```

So Ag has 7.538 − (3.070) = 4.47 eV.

```
Cu, 10 layers, 22×22×1 mesh

 E-fermi :   1.7365     XC(G=0):  -9.4817     alpha+bet : -7.3724

−14.81 6.679; −13.31 6.674; −11.81 6.627; −10.31 4.255; −8.81 −5.879; −7.31 −8.695; −5.81 −1.137; −4.31 0.255; −2.81 −7.567; −1.31 −7.301; 0.19 0.661; 1.69 −1.623; 3.19 −9.003; 4.69 −5.147; 6.19 1.355; 7.69 −3.765; 9.19 −9.046; 10.69 5.743; 12.19 6.656; 13.69 6.675; 15.19 6.680
```

So Cu has 6.679 − (1.736) = 4.94 eV.

```
Pt, 9 layers, 20×20×1 mesh

 E-fermi :   4.3449     XC(G=0): -10.1580     alpha+bet : -9.2344

−14.69 10.172; −13.19 10.170; −11.69 10.127; −10.19 6.765; −8.69 −10.223; −7.19 −10.721; −5.69 3.965; −4.19 −12.144; −2.69 −10.215; −1.19 3.995; 0.31 −12.902; 1.81 −9.117; 3.31 3.831; 4.81 −13.684; 6.31 −8.427; 7.81 4.113; 9.31 −14.334; 10.81 9.616; 12.31 10.164; 13.81 10.171; 15.31 10.172
```

So Pt has 10.172 − (4.345) = 5.83 eV.

The barriers are those on (001), as the mean of its two sides, in the HSE06-shifted levels, whose ionisation energy is 7.26 eV and affinity 3.85 eV. Another face's differ as its edges do.

| Metal | Φ on (111) (eV) | Barrier for electrons (eV) | Barrier for holes (eV) |
| --- | --- | --- | --- |
| Al | 4.14 | 0.29 | 3.11 |
| Ag | 4.47 | 0.62 | 2.79 |
| Cu | 4.94 | 1.09 | 2.31 |
| Pt | 5.83 | 1.98 | 1.43 |

### Result

On (001), the lowest of the faces that give band edges in DFT, the ionisation energy is 7.26 ± 0.04 eV and the electron affinity 3.85 ± 0.04 eV in the HSE06-shifted levels, with a gap of 3.41 eV. These are the means of its two unlike sides. The error in eV is 0.002 for the inner cores' scatter, 0.009 for the field inside, 0.003 for the last step of the relaxation, 0.001 for the mesh and 0.034 for the hybrid's shift, which combine as √(0.002² + 0.009² + 0.003² + 0.001² + 0.034²) = 0.035, and leaves out the functional's own. In r²SCAN+rVV10 they are 6.81 and 4.16 eV, which shows how much the functional matters. In the HSE06-shifted levels they are 7.24 and 3.83 eV on (1 −1 0) and 7.25 and 3.85 eV on (1 1 −1).

By the Schottky–Mott rule, which ignores the interface's own states, the barrier for electrons from Al is 0.29 eV, and that for holes from Pt is 1.43 eV. Water's redox levels weren't simulated, so nothing is claimed about splitting it.

### Limits

The faces are clean and in vacuum. Water, adsorbates or another termination add dipoles, which would move these levels. Spin–orbit coupling is left out, and would move an edge that lies on a heavy element.

